# Simulated properties of Cs15Na3Nb2V2AsPO24, polymorph F3

The nominal charges in Cs15Na3Nb2V2AsPO24 are Cs +1, Na +1, Nb +5, V +5, As +5, P +5 and O -2. A structure search gave the polymorphs and their orderings their names. “The learned potential” is the interatomic potential of that search. Our DFT code, like VASP, is a plane-wave DFT code. These logs supplement a report on the compound, whose other calculations supply the inputs that aren't derived here.

F3-5, an ordering of polymorph F3, as relaxed in r²SCAN+rVV10 with no U, in fractional coordinates:
P1; a 8.841, b 10.668, c 12.353, α 75.7, β 89.8, γ 65.6
Cs 0.894 0.225 0.850
Cs 0.551 0.908 0.681
Cs 0.330 0.871 0.932
Cs 0.955 0.578 0.791
Cs 0.750 0.548 0.515
Cs 0.558 0.896 0.165
Cs 0.295 0.528 0.016
Cs 0.929 0.539 0.222
Cs 0.695 0.212 0.163
Cs 0.414 0.231 0.836
Cs 0.221 0.553 0.512
Cs 0.651 0.219 0.554
Cs 0.312 0.919 0.418
Cs 0.094 0.830 0.184
Cs 0.069 0.898 0.681
Na 0.710 0.573 0.993
Na 0.350 0.240 0.360
Na 0.955 0.208 0.386
Nb 0.157 0.228 0.112
Nb 0.809 0.898 0.419
V 0.815 0.904 0.927
V 0.514 0.528 0.271
As 0.468 0.563 0.736
P 0.149 0.226 0.622
O 0.577 0.412 0.695
O 0.753 0.013 0.793
O 0.027 0.807 0.942
O 0.586 0.028 0.383
O 0.432 0.707 0.626
O 0.080 0.365 0.660
O 0.712 0.794 0.954
O 0.576 0.567 0.847
O 0.158 0.068 0.079
O 0.537 0.593 0.133
O 0.707 0.402 0.338
O 0.282 0.565 0.771
O 0.980 0.393 0.027
O 0.766 0.007 0.020
O 0.373 0.454 0.280
O 0.360 0.230 0.080
O 0.861 0.766 0.336
O 0.290 0.224 0.545
O 0.221 0.097 0.728
O 0.138 0.223 0.263
O 0.941 0.998 0.385
O 0.446 0.666 0.333
O 0.006 0.215 0.558
O 0.855 0.799 0.569
Cs has 4 to 9 O at 2.83–3.59 Å (uncounted ones from 3.46); Na has 4 O at 2.19–2.35 Å; Nb has 4 O at 1.84–1.87 Å; V has 4 O at 1.70–1.73 Å; As has 4 O at 1.70 Å; P has 4 O at 1.55–1.56 Å.
By those neighbours, the Cs polyhedra share corners, edges and faces with one another and form a three-dimensional network; the Na polyhedra share corners with one another and form isolated groups; no two Nb share an anion; no two V share an anion; no two As share an anion; no two P share an anion. All the bonds between cations and anions together form a three-dimensional network.

F3-1, one ordering of polymorph F3, as relaxed in r²SCAN+rVV10 with no U, in fractional coordinates:
P1; a 8.875, b 10.630, c 12.339, α 104.1, β 90.0, γ 114.4
Cs 0.116 0.232 0.149
Cs 0.443 0.893 0.309
Cs 0.674 0.869 0.060
Cs 0.032 0.580 0.206
Cs 0.257 0.551 0.482
Cs 0.444 0.898 0.833
Cs 0.698 0.524 0.986
Cs 0.077 0.541 0.782
Cs 0.302 0.210 0.837
Cs 0.578 0.233 0.162
Cs 0.772 0.560 0.487
Cs 0.350 0.217 0.443
Cs 0.684 0.921 0.576
Cs 0.907 0.825 0.811
Cs 0.926 0.892 0.316
Na 0.296 0.573 0.015
Na 0.648 0.244 0.648
Na 0.049 0.206 0.618
Nb 0.847 0.227 0.889
Nb 0.190 0.898 0.581
V 0.185 0.901 0.071
V 0.485 0.530 0.731
As 0.849 0.226 0.378
P 0.531 0.563 0.265
O 0.433 0.426 0.303
O 0.243 0.011 0.205
O 0.973 0.800 0.055
O 0.410 0.031 0.623
O 0.568 0.696 0.365
O 0.921 0.381 0.338
O 0.290 0.793 0.048
O 0.429 0.567 0.164
O 0.849 0.067 0.920
O 0.459 0.591 0.869
O 0.296 0.401 0.663
O 0.699 0.564 0.229
O 0.024 0.392 0.975
O 0.233 0.004 0.978
O 0.629 0.459 0.723
O 0.644 0.228 0.921
O 0.141 0.762 0.661
O 0.695 0.219 0.462
O 0.772 0.088 0.259
O 0.864 0.225 0.738
O 0.052 0.991 0.617
O 0.551 0.669 0.670
O 0.007 0.212 0.443
O 0.149 0.804 0.430
Cs has 4 to 9 O at 2.78–3.49 Å (uncounted ones from 3.47); Na has 4 O at 2.21–2.33 Å; Nb has 4 O at 1.84–1.87 Å; V has 4 O at 1.71–1.73 Å; As has 4 O at 1.70 Å; P has 4 O at 1.55–1.56 Å.
By those neighbours, the Cs polyhedra share corners, edges and faces with one another and form a three-dimensional network; the Na polyhedra share corners with one another and form isolated groups; no two Nb share an anion; no two V share an anion; no two As share an anion; no two P share an anion. All the bonds between cations and anions together form a three-dimensional network.

F3-36, an ordering of polymorph F3, as relaxed in r²SCAN+rVV10 with no U, in fractional coordinates:
P1; a 8.978, b 10.563, c 12.209, α 103.3, β 91.1, γ 114.4
Cs 0.118 0.242 0.161
Cs 0.411 0.865 0.312
Cs 0.655 0.855 0.076
Cs 0.011 0.569 0.206
Cs 0.259 0.556 0.472
Cs 0.448 0.911 0.826
Cs 0.714 0.512 0.970
Cs 0.030 0.521 0.758
Cs 0.296 0.209 0.817
Cs 0.592 0.230 0.158
Cs 0.782 0.573 0.495
Cs 0.368 0.218 0.448
Cs 0.688 0.934 0.568
Cs 0.912 0.881 0.811
Cs 0.930 0.893 0.324
Na 0.279 0.560 0.011
Na 0.633 0.232 0.666
Na 0.042 0.207 0.603
Nb 0.182 0.907 0.067
Nb 0.483 0.539 0.728
V 0.861 0.222 0.892
V 0.184 0.894 0.574
As 0.866 0.232 0.399
P 0.528 0.560 0.263
O 0.451 0.422 0.306
O 0.247 0.017 0.216
O 0.954 0.809 0.043
O 0.392 0.010 0.599
O 0.580 0.694 0.366
O 0.898 0.373 0.344
O 0.280 0.781 0.041
O 0.400 0.560 0.176
O 0.815 0.096 0.968
O 0.462 0.590 0.881
O 0.277 0.409 0.652
O 0.684 0.564 0.209
O 0.001 0.390 0.974
O 0.250 0.032 0.974
O 0.628 0.453 0.709
O 0.681 0.229 0.850
O 0.136 0.788 0.667
O 0.808 0.259 0.532
O 0.724 0.080 0.308
O 0.942 0.172 0.773
O 0.070 0.992 0.589
O 0.560 0.698 0.671
O 0.045 0.215 0.414
O 0.132 0.783 0.439
Cs has 4 to 9 O at 2.80–3.55 Å (uncounted ones from 3.53); Na has 4 or 5 O at 2.24–2.56 Å; Nb has 4 O at 1.84–1.86 Å; V has 4 O at 1.71–1.73 Å; As has 4 O at 1.69–1.71 Å; P has 4 O at 1.55–1.56 Å.
By those neighbours, the Cs polyhedra share corners, edges and faces with one another and form a three-dimensional network; the Na polyhedra share corners with one another and form isolated groups; no two Nb share an anion; no two V share an anion; no two As share an anion; no two P share an anion. All the bonds between cations and anions together form a three-dimensional network.

F3-92, an ordering of polymorph F3, as partly relaxed in r²SCAN+rVV10 with no U, in fractional coordinates:
P1; a 8.998, b 10.594, c 12.276, α 75.2, β 89.3, γ 65.0
Cs 0.129 0.772 0.154
Cs 0.447 0.120 0.335
Cs 0.221 0.143 0.068
Cs 0.544 0.428 0.210
Cs 0.297 0.441 0.480
Cs 0.474 0.081 0.823
Cs 0.778 0.473 0.966
Cs 0.483 0.481 0.758
Cs 0.919 0.782 0.827
Cs 0.634 0.766 0.153
Cs 0.789 0.428 0.500
Cs 0.849 0.787 0.449
Cs 0.239 0.062 0.585
Cs 0.970 0.113 0.816
Cs 0.961 0.109 0.319
Na 0.287 0.452 0.002
Na 0.598 0.769 0.665
Na 0.165 0.794 0.607
Nb 0.727 0.095 0.064
Nb 0.050 0.464 0.733
V 0.036 0.442 0.260
V 0.714 0.105 0.576
As 0.361 0.772 0.395
P 0.359 0.776 0.888
O 0.965 0.599 0.299
O 0.725 0.006 0.214
O 0.894 0.155 0.056
O 0.618 0.991 0.605
O 0.110 0.298 0.380
O 0.475 0.621 0.354
O 0.526 0.253 0.003
O 0.198 0.430 0.178
O 0.292 0.896 0.950
O 0.110 0.426 0.886
O 0.130 0.591 0.654
O 0.874 0.437 0.193
O 0.383 0.628 0.969
O 0.778 0.958 0.984
O 0.822 0.548 0.705
O 0.525 0.765 0.844
O 0.658 0.215 0.665
O 0.445 0.768 0.521
O 0.341 0.918 0.288
O 0.235 0.814 0.783
O 0.924 0.005 0.595
O 0.139 0.297 0.686
O 0.169 0.784 0.417
O 0.656 0.214 0.440
Cs has 5 to 10 O at 2.81–3.63 Å (uncounted ones from 3.53); Na has 4 or 5 O at 2.23–2.65 Å; Nb has 4 O at 1.84–1.86 Å; V has 4 O at 1.71–1.73 Å; As has 4 O at 1.69–1.71 Å; P has 4 O at 1.55–1.56 Å.
By those neighbours, the Cs polyhedra share corners, edges and faces with one another and form a three-dimensional network; the Na polyhedra share corners with one another and form isolated groups; no two Nb share an anion; no two V share an anion; no two As share an anion; no two P share an anion. All the bonds between cations and anions together form a three-dimensional network.

A calculation below may use another cell or other axes, or relax the structure again.

## Thermal expansion and heat capacity of polymorph F3

The phonons here are calculated in the learned interatomic potential that was used for the structure search.

A harmonic crystal doesn't expand. A real one does because its frequencies change with strain, so that straining it can lower the phonons' free energy at the cost of some elastic energy. Two routes are taken. The first expands to first order about the static structure, which gives every direction. The second finds the least of the free energy over several volumes, which also gives the bulk modulus against temperature, but it keeps the static shape of the cell at each volume. Neither includes the change of frequency that the phonons' own amplitudes bring.

Polymorph F3 is an ensemble of orderings. The values are for ordering F3-5 (P1, 48 atoms), ordering F3-1 (P1, 48 atoms), ordering F3-36 (P1, 48 atoms) and ordering F3-92 (P1, 48 atoms), which stand for 38%, 28%, 27% and 7% of its weight at 300 K, each for itself and for any uncalculated orderings that are assigned to it. Its values are their averages with those weights, scaled to add up to one, at every temperature, and a spread is their weighted standard deviation. Each is a periodic ordering, so disorder within a crystal isn't included.

### Ordering F3-5

The ordering (P1, 48 atoms) was taken from DFT and relaxed again in the learned potential, since phonons need a structure at rest in the forces that are used. Its volume went from 21.292 to 21.281 Å³ per atom, a change of −0.1%, and the furthest that an atom moved within the cell was 0.130 Å. The conventional cell is then a = 8.839, b = 10.681 and c = 12.343 Å, with α = 75.6°, β = 89.7° and γ = 65.6°.

The force constants come from moving each of the 48 atoms of the primitive cell by ±0.02 Å along three axes, in a supercell of 2016 atoms whose shortest repeat is 36.6 Å. On a mesh of 8×8×6 wave vectors, which avoids Γ, the frequencies reach 31.10 THz and average 8.28 THz. The lowest is 0.04 THz, so none is imaginary.

The mesh's modes are spread as follows, per atom of the crystal. Each mode is divided among the elements by their shares of its kinetic energy.

| Frequency (THz) | All | O | Na | P | V | As | Nb | Cs |
| --- | --- | --- | --- | --- | --- | --- | --- | --- |
| 0.00 to 1.04 | 0.1155 | 0.0165 | 0.0014 | 0.0005 | 0.0018 | 0.0025 | 0.0029 | 0.0898 |
| 1.04 to 2.07 | 0.5615 | 0.0506 | 0.0046 | 0.0018 | 0.0057 | 0.0054 | 0.0127 | 0.4807 |
| 2.07 to 3.11 | 0.4512 | 0.1188 | 0.0099 | 0.0025 | 0.0108 | 0.0058 | 0.0236 | 0.2798 |
| 3.11 to 4.15 | 0.3592 | 0.2209 | 0.0129 | 0.0056 | 0.0212 | 0.0127 | 0.0235 | 0.0624 |
| 4.15 to 5.18 | 0.2002 | 0.1318 | 0.0086 | 0.0076 | 0.0124 | 0.0069 | 0.0117 | 0.0213 |
| 5.18 to 6.22 | 0.0614 | 0.0122 | 0.0452 | 0.0008 | 0.0012 | 0.0001 | 0.0009 | 0.0010 |
| 6.22 to 7.26 | 0.0844 | 0.0154 | 0.0644 | 0.0004 | 0.0009 | 0.0001 | 0.0021 | 0.0010 |
| 7.26 to 8.29 | 0.0417 | 0.0087 | 0.0308 | 0.0007 | 0.0001 | 0.0006 | 0.0005 | 0.0003 |
| 8.29 to 9.33 | 0.1388 | 0.1229 | 0.0029 | 0.0001 | 0.0004 | 0.0002 | 0.0120 | 0.0004 |
| 9.33 to 10.37 | 0.1737 | 0.1615 | 0.0026 | 0.0001 | 0.0012 | 0.0005 | 0.0075 | 0.0004 |
| 10.37 to 11.40 | 0.1458 | 0.1154 | 0.0030 | 0.0000 | 0.0256 | 0.0005 | 0.0012 | 0.0002 |
| 11.40 to 12.44 | 0.0984 | 0.0833 | 0.0007 | 0.0001 | 0.0002 | 0.0140 | 0.0000 | 0.0001 |
| 12.44 to 13.48 | 0.0058 | 0.0050 | 0.0001 | 0.0000 | 0.0000 | 0.0006 | 0.0000 | 0.0000 |
| 16.59 to 17.62 | 0.0625 | 0.0479 | 0.0002 | 0.0144 | 0.0000 | 0.0000 | 0.0000 | 0.0000 |
| 20.73 to 21.77 | 0.0316 | 0.0248 | 0.0000 | 0.0000 | 0.0001 | 0.0000 | 0.0066 | 0.0000 |
| 21.77 to 22.81 | 0.0934 | 0.0730 | 0.0000 | 0.0000 | 0.0017 | 0.0001 | 0.0185 | 0.0000 |
| 22.81 to 23.84 | 0.0208 | 0.0140 | 0.0000 | 0.0000 | 0.0066 | 0.0001 | 0.0001 | 0.0000 |
| 23.84 to 24.88 | 0.2083 | 0.1715 | 0.0001 | 0.0001 | 0.0275 | 0.0084 | 0.0007 | 0.0000 |
| 24.88 to 25.92 | 0.0625 | 0.0504 | 0.0001 | 0.0001 | 0.0075 | 0.0041 | 0.0004 | 0.0000 |
| 26.95 to 27.99 | 0.0208 | 0.0207 | 0.0000 | 0.0001 | 0.0000 | 0.0000 | 0.0000 | 0.0000 |
| 29.03 to 30.06 | 0.0187 | 0.0103 | 0.0000 | 0.0083 | 0.0000 | 0.0000 | 0.0000 | 0.0000 |
| 30.06 to 31.10 | 0.0438 | 0.0245 | 0.0000 | 0.0193 | 0.0000 | 0.0000 | 0.0000 | 0.0000 |

#### Heat capacity and entropy

With x = hν/kT, a mode adds k·x²eˣ/(eˣ − 1)² to the heat capacity, k[x/(eˣ − 1) − ln(1 − e⁻ˣ)] to the entropy, and hν/2 + kT ln(1 − e⁻ˣ) to the free energy. These are averaged over the mesh, and given per atom. The mean square frequency is 136.89 THz², which corresponds to a Debye temperature of (h/k)·√(5⟨ν²⟩/3) = 725 K.

| T (K) | Free energy (meV) | Energy (meV) | Entropy (k) | Cv (k) | Cv (J/(g K)) |
| --- | --- | --- | --- | --- | --- |
| 0 | 51.35 | 51.35 | 0.0000 | 0.0000 | 0.0000 |
| 30 | 51.09 | 51.93 | 0.3266 | 0.6141 | 0.0863 |
| 40 | 50.72 | 52.57 | 0.5384 | 0.8617 | 0.1211 |
| 50 | 50.16 | 53.41 | 0.7529 | 1.0609 | 0.1491 |
| 75 | 47.99 | 56.10 | 1.2552 | 1.4143 | 0.1987 |
| 100 | 44.80 | 59.42 | 1.6970 | 1.6563 | 0.2327 |
| 125 | 40.71 | 63.19 | 2.0870 | 1.8374 | 0.2582 |
| 150 | 35.84 | 67.31 | 2.4350 | 1.9794 | 0.2781 |
| 200 | 24.01 | 76.33 | 3.0354 | 2.1932 | 0.3082 |
| 250 | 9.81 | 86.13 | 3.5426 | 2.3514 | 0.3304 |
| 300 | −6.42 | 96.54 | 3.9826 | 2.4732 | 0.3475 |
| 350 | −24.43 | 107.41 | 4.3713 | 2.5679 | 0.3608 |
| 400 | −44.03 | 118.64 | 4.7192 | 2.6418 | 0.3712 |
| 450 | −65.05 | 130.15 | 5.0338 | 2.6998 | 0.3794 |
| 500 | −87.37 | 141.88 | 5.3207 | 2.7458 | 0.3858 |
| 600 | −135.46 | 165.85 | 5.8277 | 2.8123 | 0.3952 |
| 700 | −187.61 | 190.29 | 6.2647 | 2.8566 | 0.4014 |
| 800 | −243.28 | 215.05 | 6.6483 | 2.8873 | 0.4057 |
| 900 | −302.07 | 240.03 | 6.9897 | 2.9093 | 0.4088 |
| 1000 | −363.65 | 265.17 | 7.2971 | 2.9256 | 0.4111 |

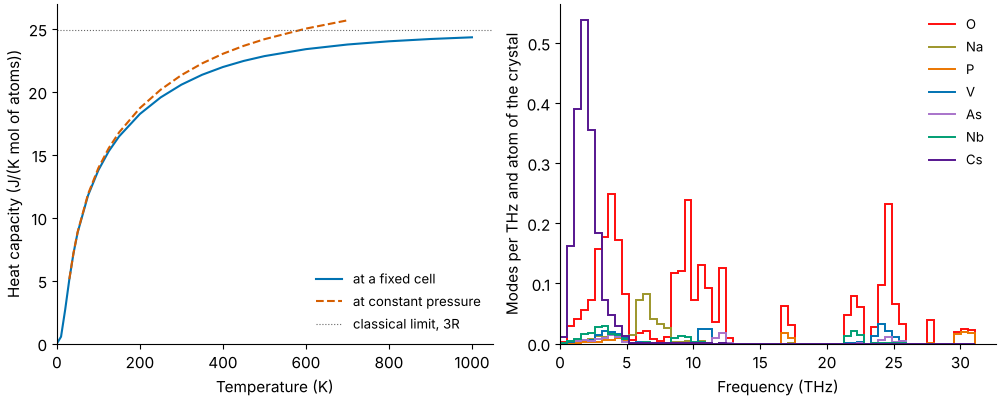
The lattice's heat capacity in ordering F3-5 (left), and the density of the phonons from which it comes, divided among the elements by their shares of each mode's kinetic energy (right). The curve at constant pressure ends before the strain from warming passes 1.7% in the mean or 3% in one direction.

#### Stiffness

The cell was strained by ±0.6% in each of the six Voigt directions, with shears as engineering strains, and its atoms were relaxed each time. x, y and z are the Cartesian axes in which the conventional cell's unit vectors are a = (1.000, 0.001, 0.000), b = (0.413, 0.911, −0.001), c = (0.004, 0.271, 0.962). Stresses are in GPa, and positive in tension.

| Strain | xx | yy | zz | yz | xz | xy | Energy (meV/atom) | Largest shift (Å) |
| --- | --- | --- | --- | --- | --- | --- | --- | --- |
| +xx | 0.259 | 0.163 | 0.173 | −0.001 | 0.001 | 0.000 | 0.106 | 0.030 |
| −xx | −0.275 | −0.171 | −0.178 | 0.002 | −0.001 | 0.000 | 0.110 | 0.029 |
| +yy | 0.163 | 0.324 | 0.145 | −0.024 | 0.003 | −0.015 | 0.132 | 0.019 |
| −yy | −0.171 | −0.337 | −0.152 | 0.024 | −0.003 | 0.017 | 0.135 | 0.020 |
| +zz | 0.172 | 0.143 | 0.319 | 0.005 | −0.001 | 0.013 | 0.129 | 0.074 |
| −zz | −0.180 | −0.153 | −0.318 | −0.002 | 0.005 | −0.016 | 0.128 | 0.090 |
| +yz | −0.002 | −0.026 | 0.004 | 0.075 | 0.002 | 0.006 | 0.032 | 0.019 |
| −yz | 0.001 | 0.022 | −0.003 | −0.075 | −0.001 | −0.007 | 0.031 | 0.024 |
| +xz | 0.001 | 0.002 | −0.003 | 0.001 | 0.110 | −0.004 | 0.045 | 0.021 |
| −xz | −0.001 | −0.003 | 0.002 | −0.001 | −0.109 | 0.004 | 0.045 | 0.022 |
| +xy | −0.001 | −0.017 | 0.015 | 0.007 | −0.004 | 0.098 | 0.040 | 0.050 |
| −xy | −0.001 | 0.015 | −0.016 | −0.006 | 0.005 | −0.096 | 0.039 | 0.057 |

Each column of the stiffness is the difference between two such stresses over 0.012. So C₁₁ = (0.259 − (−0.275))/0.012 = 44.6 GPa. Making the matrix symmetric and giving it the relaxed structure's symmetry changes no entry by more than 0.1 GPa.

| C (GPa) | xx | yy | zz | yz | xz | xy |
| --- | --- | --- | --- | --- | --- | --- |
| xx | 44.6 | 27.8 | 29.3 | −0.3 | 0.2 | 0.0 |
| yy | 27.8 | 55.2 | 24.7 | −4.0 | 0.5 | −2.7 |
| zz | 29.3 | 24.7 | 53.1 | 0.6 | −0.4 | 2.5 |
| yz | −0.3 | −4.0 | 0.6 | 12.5 | 0.2 | 1.1 |
| xz | 0.2 | 0.5 | −0.4 | 0.2 | 18.3 | −0.7 |
| xy | 0.0 | −2.7 | 2.5 | 1.1 | −0.7 | 16.2 |

Its least eigenvalue is 11.7 GPa, so it resists every strain. Its inverse is the compliance S, and one over the sum of S's upper left nine entries is the static bulk modulus under even pressure, 34.9 GPa.

#### Grüneisen parameters

The force constants were calculated again in each of the twelve strained cells. A mode with eigenvector e and angular frequency ω then has γᵢ = −⟨e|∂D/∂εᵢ|e⟩/(2ω²) = −∂ln ω/∂εᵢ, where D is the dynamical matrix, and its volume parameter is the mean of γ along x, y and z. The optical modes at Γ are these. Modes within 0.005 THz share their mean. No separate long-range electric term is added to the phonons, so the splitting of longitudinal from transverse optical modes is missing at Γ and rough near it.

| Mode | THz | Mostly | γ xx | γ yy | γ zz | γ volume |
| --- | --- | --- | --- | --- | --- | --- |
| 4 | 0.57 | Cs 69% | 3.35 | 4.41 | 8.03 | 5.26 |
| 5 | 0.79 | Cs 77% | 2.17 | 5.86 | 13.29 | 7.11 |
| 6 | 0.89 | Cs 85% | −0.15 | 1.94 | 1.93 | 1.24 |
| 7 | 1.04 | Cs 87% | 2.78 | 0.66 | 2.22 | 1.89 |
| 8 | 1.05 | Cs 91% | 2.90 | 1.57 | 1.56 | 2.01 |
| 9 | 1.20 | Cs 90% | 0.81 | 2.72 | 1.38 | 1.64 |
| 10 | 1.24 | Cs 86% | 0.61 | 2.57 | 0.48 | 1.22 |
| 11 | 1.29 | Cs 85% | 2.62 | 4.17 | 4.90 | 3.90 |
| 12 | 1.34 | Cs 81% | 0.31 | 2.06 | 2.43 | 1.60 |
| 13 | 1.37 | Cs 90% | 2.49 | 2.22 | 2.27 | 2.32 |
| 14 | 1.43 | Cs 88% | 2.37 | 2.21 | 2.97 | 2.52 |
| 15 | 1.44 | Cs 84% | 2.00 | 2.12 | 2.77 | 2.30 |
| 16 | 1.52 | Cs 89% | 2.97 | 0.82 | 5.43 | 3.07 |
| 17 | 1.54 | Cs 89% | 1.84 | 2.07 | 2.32 | 2.08 |
| 18 | 1.57 | Cs 91% | 2.66 | 1.62 | 3.13 | 2.47 |
| 19 | 1.59 | Cs 86% | 1.77 | 2.48 | 2.63 | 2.29 |
| 20 | 1.66 | Cs 83% | 1.72 | 2.71 | 2.17 | 2.20 |
| 21 | 1.68 | Cs 90% | 3.10 | 2.58 | 4.25 | 3.31 |
| 22 | 1.72 | Cs 80% | 1.50 | 1.88 | 2.59 | 1.99 |
| 23 | 1.76 | Cs 89% | 1.78 | 2.98 | 1.97 | 2.24 |
| 24 | 1.81 | Cs 87% | 1.89 | 2.64 | 3.55 | 2.70 |
| 25 | 1.83 | Cs 87% | 1.74 | 1.70 | 2.96 | 2.14 |
| 26 | 1.86 | Cs 82% | 1.32 | 1.83 | 2.47 | 1.88 |
| 27 | 1.88 | Cs 83% | 1.56 | 1.56 | 1.74 | 1.62 |
| 28 | 1.92 | Cs 92% | 1.54 | 2.66 | 1.76 | 1.99 |
| 29 | 1.93 | Cs 78% | 1.83 | 1.64 | 2.49 | 1.99 |
| 30 | 1.96 | Cs 78% | 1.68 | 1.44 | 2.10 | 1.74 |
| 31 | 2.00 | Cs 85% | 1.15 | 1.21 | 1.41 | 1.25 |
| 32 | 2.03 | Cs 75% | 1.92 | 0.84 | 2.12 | 1.63 |
| 33 | 2.07 | Cs 88% | 2.17 | 2.18 | 1.82 | 2.06 |
| 34 | 2.11 | Cs 81% | 1.45 | 1.74 | 1.30 | 1.50 |
| 35 | 2.13 | Cs 87% | 1.46 | 1.82 | 0.84 | 1.37 |
| 36 | 2.17 | Cs 84% | 1.73 | 1.49 | 1.89 | 1.70 |
| 37 | 2.21 | Cs 82% | 1.32 | 1.46 | 2.35 | 1.71 |
| 38 | 2.26 | Cs 79% | 1.16 | 1.44 | 1.30 | 1.30 |
| 39 | 2.32 | Cs 81% | 1.55 | 1.55 | 1.54 | 1.55 |
| 40 | 2.38 | Cs 81% | 2.10 | 1.71 | 2.01 | 1.94 |
| 41 | 2.43 | Cs 75% | 2.15 | 1.21 | 1.75 | 1.70 |
| 42 | 2.44 | Cs 59% | 2.21 | 2.48 | 1.59 | 2.10 |
| 43 | 2.52 | Cs 57% | 1.48 | 2.05 | 2.49 | 2.01 |
| 44 | 2.56 | Cs 73% | 1.58 | 1.88 | 2.00 | 1.82 |
| 45 | 2.62 | Cs 56% | 2.57 | 1.87 | 2.97 | 2.47 |
| 46 | 2.66 | Cs 45% | 2.24 | 1.96 | 2.07 | 2.09 |
| 47 | 2.73 | Cs 70% | 1.69 | 2.14 | 2.53 | 2.12 |
| 48 | 2.76 | Cs 53% | 2.11 | 1.93 | 2.66 | 2.23 |
| 49 | 2.80 | O 45% | 3.25 | 1.47 | 3.21 | 2.65 |
| 50 | 2.84 | O 46% | 2.55 | 2.23 | 2.87 | 2.55 |
| 51 | 2.92 | Cs 51% | 2.78 | 2.47 | 3.18 | 2.81 |
| 52 | 2.94 | O 48% | 2.49 | 1.98 | 3.36 | 2.61 |
| 53 | 2.99 | Cs 47% | 2.17 | 2.63 | 1.60 | 2.13 |
| 54 | 3.02 | Cs 38% | 2.32 | 1.94 | 3.20 | 2.48 |
| 55 | 3.06 | Cs 35% | 1.66 | 2.15 | 2.46 | 2.09 |
| 56 | 3.17 | O 45% | 2.99 | 2.15 | 2.81 | 2.65 |
| 57 | 3.24 | O 50% | 2.78 | 1.58 | 1.64 | 2.00 |
| 58 | 3.26 | O 43% | 4.75 | 1.24 | 1.87 | 2.62 |
| 59 | 3.32 | O 63% | 2.83 | 1.46 | 1.94 | 2.07 |
| 60 | 3.44 | O 63% | 1.97 | 1.01 | 2.30 | 1.76 |
| 61 | 3.47 | O 63% | 1.40 | 1.63 | 2.89 | 1.97 |
| 62 | 3.56 | O 57% | 1.83 | 2.26 | 1.49 | 1.86 |
| 63 | 3.61 | O 55% | 1.88 | 2.43 | 1.73 | 2.01 |
| 64 | 3.65 | O 68% | 2.25 | 1.64 | 1.95 | 1.95 |
| 65 | 3.68 | O 67% | 1.98 | 1.87 | 1.07 | 1.64 |
| 66 | 3.75 | O 61% | 1.41 | 1.30 | 1.90 | 1.54 |
| 67 | 3.80 | O 73% | 1.17 | 2.78 | 1.17 | 1.71 |
| 68 | 3.83 | O 63% | 1.15 | 1.32 | 1.81 | 1.43 |
| 69 | 3.91 | O 68% | 1.48 | 1.51 | 1.24 | 1.41 |
| 70 | 3.96 | O 78% | 1.54 | 1.40 | 2.21 | 1.71 |
| 71 | 4.05 | O 76% | 1.73 | 1.71 | 1.91 | 1.78 |
| 72 | 4.09 | O 57% | 1.51 | 1.62 | 1.44 | 1.52 |
| 73 | 4.22 | O 69% | 1.60 | 1.92 | 1.91 | 1.81 |
| 74 | 4.24 | O 64% | 1.43 | 1.86 | 1.94 | 1.74 |
| 75 | 4.33 | O 68% | 1.44 | 1.44 | 2.23 | 1.70 |
| 76 | 4.40 | O 67% | 1.73 | 1.57 | 1.88 | 1.73 |
| 77 | 4.46 | O 72% | 1.84 | 1.82 | 2.13 | 1.93 |
| 78 | 4.55 | O 64% | 1.26 | 1.38 | 1.84 | 1.49 |
| 79 | 4.60 | O 68% | 1.62 | 1.33 | 1.51 | 1.49 |
| 80 | 4.78 | O 69% | 2.01 | 1.75 | 1.87 | 1.88 |
| 81 | 4.86 | O 73% | 0.92 | 3.04 | 1.29 | 1.75 |
| 82 | 5.64 | Na 65% | 0.91 | 0.99 | 2.79 | 1.57 |
| 83 | 6.00 | Na 78% | 2.09 | 2.84 | 0.06 | 1.66 |
| 84 | 6.10 | Na 82% | 2.60 | 2.92 | 1.74 | 2.42 |
| 85 | 6.48 | Na 71% | 1.49 | 1.00 | 2.26 | 1.58 |
| 86 | 6.66 | Na 73% | 1.63 | 1.46 | 1.95 | 1.68 |
| 87 | 6.68 | Na 82% | 1.54 | 1.36 | 1.61 | 1.50 |
| 88 | 6.95 | Na 82% | 1.00 | 1.93 | 1.57 | 1.50 |
| 89 | 7.45 | Na 84% | 0.36 | 1.34 | 1.54 | 1.08 |
| 90 | 7.79 | Na 67% | 1.48 | 0.91 | 1.98 | 1.45 |
| 91 | 8.40 | O 89% | 0.28 | 0.16 | 0.13 | 0.19 |
| 92 | 8.53 | O 97% | 0.20 | 0.36 | 0.30 | 0.29 |
| 93 | 8.65 | O 83% | −0.02 | 0.23 | 0.05 | 0.08 |
| 94 | 8.83 | O 94% | 0.57 | 0.23 | 0.24 | 0.35 |
| 95 | 9.08 | O 89% | 0.37 | 0.46 | 0.33 | 0.38 |
| 96 | 9.24 | O 86% | 0.34 | 0.37 | 0.12 | 0.28 |
| 97 | 9.34 | O 86% | 0.40 | 0.24 | 0.11 | 0.25 |
| 98 | 9.36 | O 89% | 0.33 | 0.43 | 0.34 | 0.37 |
| 99 | 9.45 | O 92% | 0.44 | 0.31 | 0.28 | 0.34 |
| 100 | 9.54 | O 92% | 0.43 | 0.40 | 0.36 | 0.40 |
| 101 | 9.60 | O 94% | 0.39 | 0.15 | 0.44 | 0.33 |
| 102 | 9.73 | O 92% | 0.59 | 0.22 | 0.31 | 0.37 |
| 103 | 9.79 | O 94% | 0.29 | 0.32 | 0.37 | 0.33 |
| 104 | 9.86 | O 97% | 0.38 | 0.32 | 0.38 | 0.36 |
| 105 | 10.06 | O 92% | 0.30 | 0.48 | 0.28 | 0.35 |
| 106 | 10.50 | O 84% | 0.80 | 0.06 | 2.06 | 0.97 |
| 107 | 10.58 | O 79% | 0.02 | 0.05 | 0.22 | 0.10 |
| 108 | 10.73 | O 79% | 0.16 | 0.02 | 0.22 | 0.13 |
| 109 | 10.83 | O 79% | 0.25 | 0.04 | 0.26 | 0.18 |
| 110 | 10.97 | O 79% | 0.20 | 0.11 | 0.31 | 0.21 |
| 111 | 11.19 | O 75% | 0.47 | 0.45 | 0.39 | 0.44 |
| 112 | 11.36 | O 78% | 0.26 | 0.33 | 0.15 | 0.24 |
| 113 | 11.79 | O 77% | 0.17 | 0.17 | 0.14 | 0.16 |
| 114 | 11.87 | O 79% | 0.06 | 0.16 | 0.08 | 0.10 |
| 115 | 12.11 | O 85% | 0.19 | 0.15 | 0.43 | 0.26 |
| 116 | 12.24 | O 92% | 0.32 | 0.30 | 0.24 | 0.29 |
| 117 | 12.46 | O 89% | 0.37 | 0.24 | 0.33 | 0.32 |
| 118 | 16.69 | O 77% | 0.13 | 0.11 | 0.15 | 0.13 |
| 119 | 16.80 | O 77% | 0.23 | 0.11 | 0.12 | 0.15 |
| 120 | 17.17 | O 76% | 0.12 | 0.14 | 0.33 | 0.20 |
| 121 | 21.62 | O 79% | 0.37 | 0.44 | 0.47 | 0.43 |
| 122 | 21.85 | O 79% | 0.43 | 0.44 | 0.28 | 0.38 |
| 123 | 21.87 | O 78% | 0.35 | 0.53 | 0.33 | 0.40 |
| 124 | 22.04 | O 78% | 0.41 | 0.38 | 0.48 | 0.43 |
| 125 | 22.25 | O 79% | 0.31 | 0.45 | 0.24 | 0.33 |
| 126 | 22.49 | O 78% | 0.40 | 0.28 | 0.54 | 0.40 |
| 127 | 23.46 | O 67% | 0.42 | 0.36 | 0.20 | 0.33 |
| 128 | 23.90 | O 68% | 0.30 | 0.34 | 0.38 | 0.34 |
| 129 | 23.98 | O 70% | 0.19 | 0.31 | 0.18 | 0.23 |
| 130 | 24.05 | O 72% | 0.31 | 0.37 | 0.35 | 0.34 |
| 131 | 24.30 | O 71% | 0.28 | 0.45 | 0.36 | 0.36 |
| 132 | 24.42 | O 75% | 0.32 | 0.40 | 0.35 | 0.36 |
| 133 | 24.57 | O 81% | 0.41 | 0.37 | 0.24 | 0.34 |
| 134 | 24.64 | O 77% | 0.31 | 0.51 | 0.34 | 0.39 |
| 135 | 24.73 | O 90% | 0.23 | 0.45 | 0.34 | 0.34 |
| 136 | 24.75 | O 97% | 0.36 | 0.38 | 0.33 | 0.36 |
| 137 | 24.80 | O 98% | 0.27 | 0.35 | 0.31 | 0.31 |
| 138 | 24.84 | O 95% | 0.31 | 0.35 | 0.37 | 0.34 |
| 139 | 25.02 | O 88% | 0.18 | 0.50 | 0.22 | 0.30 |
| 140 | 25.48 | O 80% | 0.17 | 0.33 | 0.29 | 0.26 |
| 141 | 27.74 | O 99% | 0.27 | 0.18 | 0.37 | 0.27 |
| 142 | 29.96 | O 55% | 0.25 | 0.19 | 0.40 | 0.28 |
| 143 | 30.22 | O 56% | 0.26 | 0.24 | 0.32 | 0.27 |
| 144 | 30.84 | O 56% | 0.30 | 0.20 | 0.33 | 0.28 |

Over the whole mesh, with the branches numbered by frequency at each wave vector:

| Branch | Range (THz) | Mean γ | Its standard deviation | Heat capacity at 300 K (k) | Mostly |
| --- | --- | --- | --- | --- | --- |
| 1 | 0.04 to 0.65 | 5.34 | 2.29 | 0.994 | Cs 69% |
| 2 | 0.16 to 0.88 | 2.71 | 1.02 | 0.999 | Cs 76% |
| 3 | 0.34 to 0.95 | 2.83 | 1.07 | 0.999 | Cs 78% |
| 4 | 0.59 to 0.99 | 2.77 | 0.95 | 0.998 | Cs 80% |
| 5 | 0.78 to 1.05 | 2.53 | 1.03 | 0.998 | Cs 82% |
| 6 | 0.90 to 1.10 | 2.09 | 0.60 | 0.998 | Cs 83% |
| 7 | 1.01 to 1.16 | 2.17 | 0.44 | 0.997 | Cs 84% |
| 8 | 1.06 to 1.20 | 2.08 | 0.43 | 0.997 | Cs 85% |
| 9 | 1.12 to 1.26 | 2.15 | 0.44 | 0.997 | Cs 86% |
| 10 | 1.16 to 1.29 | 2.24 | 0.45 | 0.997 | Cs 86% |
| 11 | 1.25 to 1.34 | 2.57 | 0.42 | 0.996 | Cs 86% |
| 12 | 1.29 to 1.38 | 2.60 | 0.41 | 0.996 | Cs 86% |
| 13 | 1.34 to 1.45 | 2.58 | 0.37 | 0.996 | Cs 86% |
| 14 | 1.39 to 1.47 | 2.47 | 0.27 | 0.996 | Cs 85% |
| 15 | 1.44 to 1.51 | 2.45 | 0.30 | 0.995 | Cs 86% |
| 16 | 1.47 to 1.54 | 2.39 | 0.26 | 0.995 | Cs 86% |
| 17 | 1.51 to 1.58 | 2.42 | 0.22 | 0.995 | Cs 87% |
| 18 | 1.54 to 1.61 | 2.44 | 0.25 | 0.995 | Cs 88% |
| 19 | 1.57 to 1.64 | 2.34 | 0.25 | 0.995 | Cs 88% |
| 20 | 1.60 to 1.69 | 2.25 | 0.22 | 0.994 | Cs 87% |
| 21 | 1.64 to 1.72 | 2.19 | 0.24 | 0.994 | Cs 87% |
| 22 | 1.68 to 1.75 | 2.22 | 0.20 | 0.994 | Cs 87% |
| 23 | 1.71 to 1.78 | 2.14 | 0.19 | 0.994 | Cs 86% |
| 24 | 1.74 to 1.82 | 2.06 | 0.19 | 0.993 | Cs 86% |
| 25 | 1.77 to 1.86 | 2.04 | 0.19 | 0.993 | Cs 85% |
| 26 | 1.81 to 1.91 | 2.01 | 0.18 | 0.993 | Cs 84% |
| 27 | 1.84 to 1.93 | 2.00 | 0.22 | 0.992 | Cs 84% |
| 28 | 1.87 to 1.96 | 1.93 | 0.18 | 0.992 | Cs 84% |
| 29 | 1.91 to 2.00 | 1.96 | 0.20 | 0.992 | Cs 84% |
| 30 | 1.95 to 2.02 | 1.93 | 0.21 | 0.992 | Cs 85% |
| 31 | 1.97 to 2.07 | 1.86 | 0.19 | 0.991 | Cs 85% |
| 32 | 2.00 to 2.09 | 1.83 | 0.19 | 0.991 | Cs 84% |
| 33 | 2.04 to 2.12 | 1.74 | 0.18 | 0.991 | Cs 83% |
| 34 | 2.06 to 2.15 | 1.77 | 0.17 | 0.991 | Cs 83% |
| 35 | 2.09 to 2.19 | 1.74 | 0.16 | 0.990 | Cs 83% |
| 36 | 2.13 to 2.23 | 1.76 | 0.16 | 0.990 | Cs 83% |
| 37 | 2.16 to 2.28 | 1.81 | 0.21 | 0.990 | Cs 82% |
| 38 | 2.20 to 2.32 | 1.81 | 0.16 | 0.989 | Cs 82% |
| 39 | 2.26 to 2.37 | 1.72 | 0.14 | 0.989 | Cs 80% |
| 40 | 2.29 to 2.41 | 1.76 | 0.17 | 0.988 | Cs 78% |
| 41 | 2.35 to 2.46 | 1.87 | 0.16 | 0.988 | Cs 74% |
| 42 | 2.40 to 2.53 | 1.91 | 0.13 | 0.987 | Cs 70% |
| 43 | 2.44 to 2.57 | 2.02 | 0.18 | 0.987 | Cs 65% |
| 44 | 2.52 to 2.62 | 2.14 | 0.21 | 0.986 | Cs 59% |
| 45 | 2.55 to 2.67 | 2.14 | 0.22 | 0.985 | Cs 57% |
| 46 | 2.59 to 2.74 | 2.12 | 0.18 | 0.985 | Cs 56% |
| 47 | 2.65 to 2.77 | 2.23 | 0.19 | 0.984 | Cs 55% |
| 48 | 2.72 to 2.83 | 2.22 | 0.21 | 0.984 | Cs 51% |
| 49 | 2.75 to 2.86 | 2.24 | 0.19 | 0.983 | Cs 51% |
| 50 | 2.78 to 2.92 | 2.30 | 0.23 | 0.983 | Cs 43% |
| 51 | 2.83 to 2.97 | 2.32 | 0.25 | 0.982 | O 43% |
| 52 | 2.87 to 3.02 | 2.39 | 0.20 | 0.982 | O 44% |
| 53 | 2.96 to 3.06 | 2.43 | 0.19 | 0.981 | O 47% |
| 54 | 3.03 to 3.14 | 2.25 | 0.21 | 0.980 | O 47% |
| 55 | 3.07 to 3.17 | 2.22 | 0.18 | 0.979 | O 46% |
| 56 | 3.13 to 3.24 | 2.26 | 0.17 | 0.979 | O 47% |
| 57 | 3.21 to 3.30 | 2.17 | 0.22 | 0.978 | O 45% |
| 58 | 3.27 to 3.38 | 1.92 | 0.24 | 0.977 | O 53% |
| 59 | 3.32 to 3.47 | 1.97 | 0.15 | 0.976 | O 54% |
| 60 | 3.39 to 3.53 | 1.84 | 0.16 | 0.975 | O 59% |
| 61 | 3.45 to 3.58 | 1.84 | 0.14 | 0.974 | O 60% |
| 62 | 3.54 to 3.63 | 1.86 | 0.13 | 0.973 | O 64% |
| 63 | 3.60 to 3.70 | 1.85 | 0.15 | 0.972 | O 65% |
| 64 | 3.65 to 3.76 | 1.77 | 0.14 | 0.971 | O 66% |
| 65 | 3.69 to 3.80 | 1.72 | 0.11 | 0.971 | O 69% |
| 66 | 3.75 to 3.85 | 1.64 | 0.09 | 0.970 | O 70% |
| 67 | 3.78 to 3.90 | 1.71 | 0.14 | 0.969 | O 66% |
| 68 | 3.83 to 3.97 | 1.66 | 0.11 | 0.968 | O 67% |
| 69 | 3.89 to 4.04 | 1.68 | 0.12 | 0.967 | O 69% |
| 70 | 3.97 to 4.10 | 1.68 | 0.13 | 0.966 | O 71% |
| 71 | 4.03 to 4.15 | 1.60 | 0.11 | 0.965 | O 69% |
| 72 | 4.09 to 4.20 | 1.56 | 0.13 | 0.964 | O 68% |
| 73 | 4.18 to 4.29 | 1.75 | 0.09 | 0.963 | O 67% |
| 74 | 4.23 to 4.36 | 1.78 | 0.09 | 0.962 | O 66% |
| 75 | 4.31 to 4.42 | 1.71 | 0.10 | 0.960 | O 65% |
| 76 | 4.38 to 4.53 | 1.69 | 0.09 | 0.959 | O 66% |
| 77 | 4.46 to 4.65 | 1.61 | 0.09 | 0.957 | O 67% |
| 78 | 4.54 to 4.73 | 1.63 | 0.09 | 0.955 | O 64% |
| 79 | 4.60 to 4.82 | 1.60 | 0.08 | 0.954 | O 62% |
| 80 | 4.76 to 4.92 | 1.80 | 0.05 | 0.952 | O 66% |
| 81 | 4.83 to 5.03 | 1.70 | 0.08 | 0.950 | O 66% |
| 82 | 5.64 to 5.81 | 1.52 | 0.04 | 0.934 | Na 65% |
| 83 | 6.00 to 6.08 | 1.70 | 0.07 | 0.926 | Na 77% |
| 84 | 6.10 to 6.26 | 2.28 | 0.13 | 0.923 | Na 79% |
| 85 | 6.46 to 6.57 | 1.61 | 0.05 | 0.914 | Na 76% |
| 86 | 6.61 to 6.70 | 1.53 | 0.05 | 0.911 | Na 74% |
| 87 | 6.67 to 6.82 | 1.51 | 0.03 | 0.909 | Na 75% |
| 88 | 6.93 to 7.07 | 1.47 | 0.01 | 0.902 | Na 80% |
| 89 | 7.44 to 7.59 | 1.05 | 0.01 | 0.889 | Na 82% |
| 90 | 7.78 to 7.93 | 1.41 | 0.02 | 0.879 | Na 66% |
| 91 | 8.35 to 8.42 | 0.21 | 0.01 | 0.863 | O 88% |
| 92 | 8.52 to 8.63 | 0.25 | 0.02 | 0.857 | O 96% |
| 93 | 8.63 to 8.77 | 0.15 | 0.04 | 0.853 | O 85% |
| 94 | 8.78 to 8.90 | 0.33 | 0.03 | 0.849 | O 91% |
| 95 | 8.99 to 9.14 | 0.38 | 0.04 | 0.842 | O 90% |
| 96 | 9.15 to 9.32 | 0.23 | 0.03 | 0.837 | O 84% |
| 97 | 9.27 to 9.37 | 0.34 | 0.03 | 0.834 | O 86% |
| 98 | 9.37 to 9.46 | 0.33 | 0.04 | 0.830 | O 93% |
| 99 | 9.45 to 9.52 | 0.38 | 0.03 | 0.828 | O 93% |
| 100 | 9.50 to 9.58 | 0.37 | 0.03 | 0.827 | O 92% |
| 101 | 9.56 to 9.65 | 0.36 | 0.04 | 0.825 | O 93% |
| 102 | 9.60 to 9.75 | 0.36 | 0.03 | 0.822 | O 92% |
| 103 | 9.67 to 9.81 | 0.37 | 0.03 | 0.819 | O 95% |
| 104 | 9.81 to 9.93 | 0.33 | 0.02 | 0.815 | O 95% |
| 105 | 9.96 to 10.09 | 0.34 | 0.01 | 0.811 | O 93% |
| 106 | 10.48 to 10.57 | 0.82 | 0.11 | 0.794 | O 83% |
| 107 | 10.58 to 10.69 | 0.17 | 0.07 | 0.791 | O 79% |
| 108 | 10.66 to 10.76 | 0.15 | 0.03 | 0.788 | O 80% |
| 109 | 10.76 to 10.88 | 0.22 | 0.02 | 0.784 | O 80% |
| 110 | 10.88 to 10.98 | 0.22 | 0.02 | 0.780 | O 79% |
| 111 | 11.19 to 11.23 | 0.44 | 0.01 | 0.770 | O 75% |
| 112 | 11.36 to 11.39 | 0.25 | 0.01 | 0.764 | O 78% |
| 113 | 11.77 to 11.92 | 0.13 | 0.03 | 0.748 | O 77% |
| 114 | 11.88 to 12.04 | 0.16 | 0.04 | 0.743 | O 80% |
| 115 | 12.05 to 12.21 | 0.26 | 0.01 | 0.737 | O 90% |
| 116 | 12.19 to 12.29 | 0.30 | 0.02 | 0.733 | O 89% |
| 117 | 12.34 to 12.50 | 0.29 | 0.02 | 0.727 | O 87% |
| 118 | 16.68 to 16.74 | 0.13 | 0.00 | 0.569 | O 77% |
| 119 | 16.78 to 16.86 | 0.15 | 0.00 | 0.566 | O 77% |
| 120 | 17.17 to 17.22 | 0.20 | 0.00 | 0.552 | O 76% |
| 121 | 21.56 to 21.71 | 0.44 | 0.01 | 0.402 | O 79% |
| 122 | 21.67 to 21.88 | 0.40 | 0.01 | 0.397 | O 78% |
| 123 | 21.87 to 22.15 | 0.39 | 0.01 | 0.390 | O 78% |
| 124 | 22.07 to 22.33 | 0.37 | 0.02 | 0.384 | O 78% |
| 125 | 22.25 to 22.51 | 0.39 | 0.03 | 0.377 | O 78% |
| 126 | 22.43 to 22.77 | 0.39 | 0.02 | 0.373 | O 78% |
| 127 | 23.45 to 23.70 | 0.34 | 0.02 | 0.345 | O 67% |
| 128 | 23.87 to 24.00 | 0.34 | 0.02 | 0.333 | O 70% |
| 129 | 23.99 to 24.20 | 0.26 | 0.03 | 0.329 | O 71% |
| 130 | 24.07 to 24.34 | 0.32 | 0.03 | 0.325 | O 73% |
| 131 | 24.29 to 24.42 | 0.35 | 0.02 | 0.321 | O 75% |
| 132 | 24.43 to 24.56 | 0.36 | 0.01 | 0.318 | O 77% |
| 133 | 24.57 to 24.70 | 0.34 | 0.02 | 0.314 | O 86% |
| 134 | 24.64 to 24.76 | 0.35 | 0.02 | 0.312 | O 89% |
| 135 | 24.72 to 24.81 | 0.35 | 0.01 | 0.310 | O 95% |
| 136 | 24.76 to 24.84 | 0.33 | 0.01 | 0.309 | O 96% |
| 137 | 24.80 to 24.89 | 0.34 | 0.01 | 0.308 | O 92% |
| 138 | 24.84 to 25.10 | 0.36 | 0.03 | 0.306 | O 86% |
| 139 | 25.03 to 25.42 | 0.32 | 0.03 | 0.298 | O 78% |
| 140 | 25.46 to 25.66 | 0.27 | 0.01 | 0.290 | O 78% |
| 141 | 27.73 to 27.75 | 0.27 | 0.00 | 0.238 | O 99% |
| 142 | 29.93 to 30.15 | 0.28 | 0.00 | 0.193 | O 55% |
| 143 | 30.23 to 30.50 | 0.28 | 0.00 | 0.186 | O 56% |
| 144 | 30.85 to 31.10 | 0.28 | 0.00 | 0.176 | O 56% |

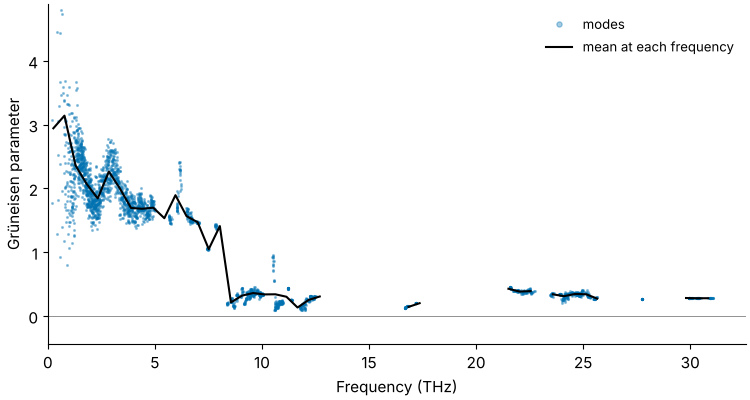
The volume Grüneisen parameters of 2,500 modes of ordering F3-5 picked at random from the mesh, of which 23 lie outside the plot. A positive one softens as the crystal swells. Modes with a negative one hold 0.0% of the heat capacity at 300 K.

#### Expansion to first order

Warming at a fixed cell builds up a thermal pressure, positive in compression, whose slope with temperature is Σ c·γᵢ/V over the modes, where c is a mode's heat capacity. Letting the cell yield turns that into α = S·Σ c·γ/V. At 300 K, Cv = 2.4732 k per atom and V = 21.281 Å³ per atom, so Cv/V = 1.6045 MPa/K.

| Direction | γ, weighted by heat capacity | Thermal pressure's slope (MPa/K) | α (10⁻⁶/K) |
| --- | --- | --- | --- |
| xx | 1.534 | 2.461 | 23.34 |
| yy | 1.487 | 2.386 | 17.60 |
| zz | 1.735 | 2.784 | 32.03 |
| yz | 0.092 | 0.147 | 18.15 |
| xz | −0.082 | −0.132 | −8.10 |
| xy | −0.159 | −0.256 | −19.30 |

The first three add up to a volume coefficient of 73.0×10⁻⁶/K, and the shears are engineering strains. The tensor's principal values are 9.2, 23.4, 40.4×10⁻⁶/K. Zero-point motion alone swells the static cell by 0.73% in volume. The heat capacity at constant pressure adds T·V·α·C·α, which is 0.0912 k per atom at 300 K.

| T (K) | γ = αBV/Cv | α along a (10⁻⁶/K) | along b | along c | α volume | Volume over the static one (%) | Cp (J/(K mol of atoms)) |
| --- | --- | --- | --- | --- | --- | --- | --- |
| 30 | 2.308 | 6.72 | 2.72 | 15.39 | 26.33 | 0.763 | 5.117 |
| 40 | 2.229 | 10.02 | 4.11 | 19.89 | 35.68 | 0.794 | 7.190 |
| 50 | 2.175 | 12.64 | 5.27 | 23.16 | 42.88 | 0.834 | 8.866 |
| 75 | 2.068 | 16.81 | 7.34 | 28.09 | 54.34 | 0.957 | 11.867 |
| 100 | 1.970 | 19.06 | 8.59 | 30.69 | 60.64 | 1.101 | 13.948 |
| 125 | 1.887 | 20.41 | 9.38 | 32.25 | 64.44 | 1.258 | 15.526 |
| 150 | 1.820 | 21.28 | 9.90 | 33.26 | 66.92 | 1.422 | 16.779 |
| 200 | 1.717 | 22.33 | 10.57 | 34.47 | 69.96 | 1.765 | 18.702 |
| 250 | 1.642 | 22.93 | 11.00 | 35.18 | 71.76 | 2.120 | 20.163 |
| 300 | 1.588 | 23.32 | 11.31 | 35.65 | 72.97 | 2.482 | 21.322 |
| 350 | 1.547 | 23.60 | 11.55 | 35.97 | 73.82 | 2.849 | 22.256 |
| 400 | 1.517 | 23.79 | 11.73 | 36.21 | 74.46 | 3.220 | 23.016 |
| 450 | 1.494 | 23.94 | 11.88 | 36.38 | 74.94 | 3.593 | 23.645 |
| 500 | 1.476 | 24.05 | 11.99 | 36.52 | 75.31 | 3.969 | 24.173 |
| 600 | 1.451 | 24.21 | 12.15 | 36.71 | 75.83 | 4.725 | 25.016 |
| 700 | 1.435 | 24.31 | 12.25 | 36.84 | 76.17 | 5.485 | 25.672 |

Under 30 K the mesh is too coarse for the few modes that count. By 800 K the strain from warming has passed 1.7% in the mean or 3% in one direction, and a theory of first order gives no value.

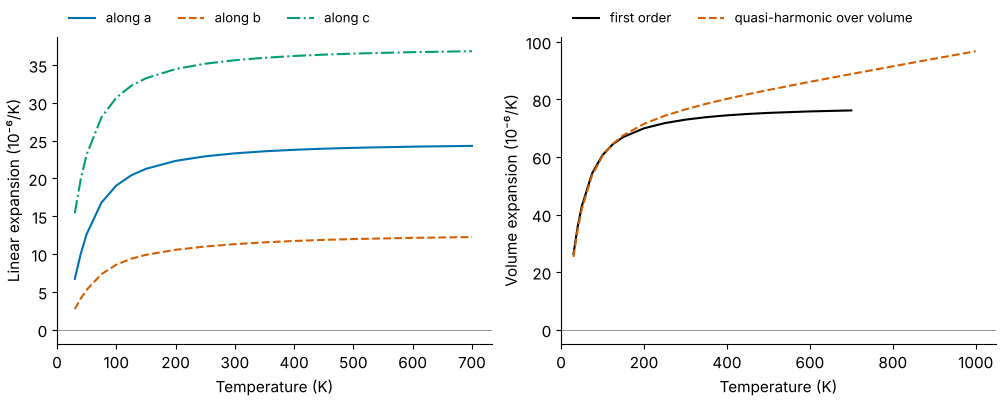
The coefficients of thermal expansion of ordering F3-5, along the conventional cell's axes to first order (left) and of its volume (right). The first-order curves end before the strain from warming passes 1.7% in the mean or 3% in one direction. The quasi-harmonic curve ends where its least free energy leaves the volumes in the fit, or at 1,000 K.

#### The quasi-harmonic approximation over volume

At each of these volumes the cell's shape and the atoms were relaxed in the static potential, and the phonons were calculated again. Energies are in meV per atom, the static one being measured from the static minimum.

| Change (%) | Volume (Å³/atom) | Static energy | Static pressure (GPa) | Lowest mode (THz) | Mean (THz) | Phonons' free energy at 0 K | 300 K | 600 K | 900 K | In the fit |
| --- | --- | --- | --- | --- | --- | --- | --- | --- | --- | --- |
| −3.5 | 20.537 | 3.07 | 1.372 | 0.03 | 8.477 | 52.59 | −2.55 | −128.13 | −291.20 | yes |
| −2.0 | 20.856 | 0.97 | 0.746 | 0.03 | 8.390 | 52.05 | −4.18 | −131.22 | −295.78 | yes |
| −1.0 | 21.069 | 0.24 | 0.361 | 0.03 | 8.333 | 51.70 | −5.30 | −133.34 | −298.92 | yes |
| 0.0 | 21.281 | 0.00 | 0.000 | 0.01i | 8.278 | 51.35 | −6.42 | −135.47 | −302.07 | yes |
| 1.0 | 21.494 | 0.23 | −0.338 | 0.03 | 8.225 | 51.02 | −7.53 | −137.57 | −305.19 | yes |
| 2.0 | 21.707 | 0.89 | −0.653 | 0.02i | 8.173 | 50.70 | −8.64 | −139.69 | −308.35 | yes |
| 3.5 | 22.026 | 2.63 | −1.085 | 0.01 | 8.098 | 50.23 | −10.34 | −142.94 | −313.18 | yes |
| 5.0 | 22.346 | 5.18 | −1.470 | 0.04i | 8.028 | 49.80 | −11.90 | −145.92 | −317.60 | yes |
| 7.0 | 22.771 | 9.70 | −1.920 | 0.03i | 7.939 | 49.25 | −13.91 | −149.76 | −323.31 | yes |
| 9.5 | 23.303 | 16.88 | −2.389 | 0.05i | 7.842 | 48.65 | −16.25 | −154.26 | −329.99 | yes |

Modes that are imaginary or under 0.1 THz are left out of the sums, and take their entropy with them. So the fit uses the longest run of volumes round the static one in which a real lowest mode keeps a third of its frequency, the share that is left out changes by under 0.05%, the cell relaxed, and the results lie on smooth curves.

The static energy is fitted by a third-order Birch–Murnaghan curve, which gives the calculated pressures within 0.02 GPa, and the phonons' free energy by a parabola, which misses it at 300 K by at most 0.082 meV per atom. Their sum F is least at the equilibrium volume. There B = V·∂²F/∂V², α = (∂s/∂V)/B with s the entropy, and Cp = Cv + T·V·B·α².

| T (K) | Volume (Å³/atom) | B (GPa) | α volume (10⁻⁶/K) | The same to first order | Cp (J/(K mol of atoms)) |
| --- | --- | --- | --- | --- | --- |
| 0 | 21.4344 | 34.2 | 0.0 | 0.0 | 0.000 |
| 50 | 21.4551 | 34.0 | 41.9 | 42.9 | 8.975 |
| 75 | 21.4814 | 33.7 | 53.7 | 54.3 | 11.956 |
| 100 | 21.5118 | 33.4 | 60.4 | 60.6 | 14.019 |
| 125 | 21.5457 | 33.2 | 64.6 | 64.4 | 15.582 |
| 150 | 21.5810 | 32.9 | 67.5 | 66.9 | 16.824 |
| 200 | 21.6564 | 32.3 | 71.5 | 70.0 | 18.734 |
| 250 | 21.7359 | 31.7 | 74.3 | 71.8 | 20.190 |
| 300 | 21.8175 | 31.2 | 76.5 | 73.0 | 21.347 |
| 350 | 21.9026 | 30.6 | 78.5 | 73.8 | 22.282 |
| 400 | 21.9898 | 30.0 | 80.2 | 74.5 | 23.047 |
| 450 | 22.0790 | 29.4 | 81.8 | 74.9 | 23.683 |
| 500 | 22.1703 | 28.9 | 83.3 | 75.3 | 24.222 |
| 600 | 22.3584 | 27.8 | 86.1 | 75.8 | 25.095 |
| 700 | 22.5548 | 26.7 | 88.8 | 76.2 | 25.796 |
| 800 | 22.7596 | 25.6 | 91.5 | none | 26.396 |
| 900 | 22.9719 | 24.5 | 94.1 | none | 26.934 |
| 1000 | 23.1919 | 23.5 | 96.7 | none | 27.435 |

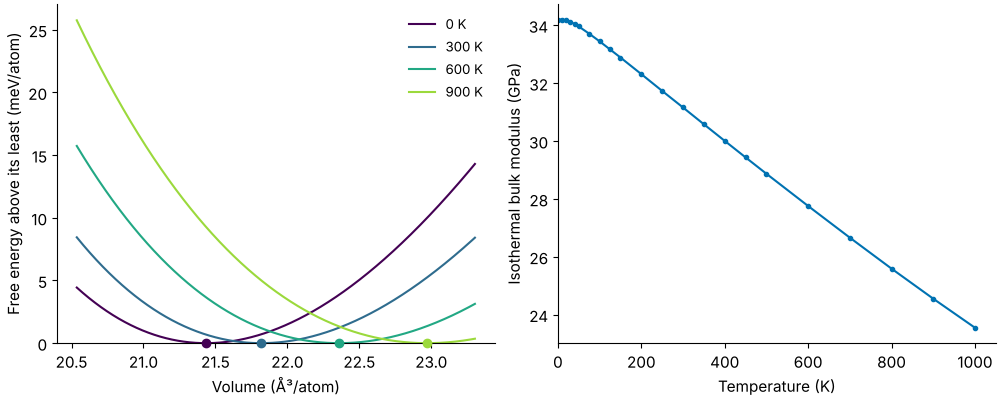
The fitted quasi-harmonic free energy of ordering F3-5 against volume, each curve measured from its own lowest value, with a dot on each minimum that lies inside the range (left). The bulk modulus is the curvature at the minimum (right).

#### Error bars

The first-order calculation was repeated with a supercell of 816 atoms, a mesh of 6×6×4 and strains of ±1.0%. Its lowest mode is 0.16 THz. At 300 K the two runs give the following.

| Run | α along a (10⁻⁶/K) | along b | along c | α volume | γ = αBV/Cv | Static B (GPa) | Cp (J/(K mol of atoms)) | Entropy (J/(K mol of atoms)) |
| --- | --- | --- | --- | --- | --- | --- | --- | --- |
| Main | 23.32 | 11.31 | 35.65 | 72.97 | 1.59 | 34.92 | 21.32 | 33.11 |
| Repeated | 17.43 | 12.92 | 41.21 | 73.69 | 1.60 | 34.91 | 21.35 | 33.13 |

The fit over volume was repeated without an outer volume.

| Fit | B (GPa) | α volume (10⁻⁶/K) |
| --- | --- | --- |
| All volumes | 31.16 | 76.53 |
| Without the smallest | 31.53 | 76.37 |
| Without the largest | 30.69 | 78.46 |

The potential was tested against r²SCAN+rVV10 in a cell of 48 atoms of ordering F3-5, at rest and with every atom moved at random by about 0.06 Å along each axis, one way and then the opposite way. The part of the forces that changes sign is harmonic, and the part that keeps its sign is anharmonic.

| Part | DFT's rms force (eV/Å) | The potential's over DFT's, by least squares | Rms miss |
| --- | --- | --- | --- |
| Harmonic | 1.8512 | 1.01 | 2% |
| Anharmonic | 0.6293 | 1.00 | 1% |

Scaling each set of constants to match DFT gives a further row. The expansion goes as the cubic constants over the square of the harmonic ones, γ as their plain ratio, B as the harmonic ones, and the entropy as −1.5R times their logarithm.

| Value | Source | Arithmetic | Change |
| --- | --- | --- | --- |
| Volume expansion, first order (10⁻⁶/K) | supercell, mesh and strain | 73.69 − 72.97 | 0.72 |
| Volume expansion, first order (10⁻⁶/K) | the two theories | 76.53 − 72.97 | 3.56 |
| Volume expansion, first order (10⁻⁶/K) | the overall force ratio to DFT | 72.97 × (1.01²/1.00 − 1) | 1.47 |
| Volume expansion, quasi-harmonic over volume (10⁻⁶/K) | the two theories | 72.97 − 76.53 | −3.56 |
| Volume expansion, quasi-harmonic over volume (10⁻⁶/K) | the fit's range | 78.46 − 76.53 | 1.93 |
| Volume expansion, quasi-harmonic over volume (10⁻⁶/K) | the overall force ratio to DFT | 76.53 × (1.01²/1.00 − 1) | 1.54 |
| Grüneisen parameter, αBV/Cv | supercell, mesh and strain | 1.60 − 1.59 | 0.01 |
| Grüneisen parameter, αBV/Cv | the two theories | 3.56 × 0.0218, which is BV/Cv in 10⁶ K | 0.08 |
| Grüneisen parameter, αBV/Cv | the overall force ratio to DFT | 1.59 × (1.01/1.00 − 1) | 0.02 |
| Cp (J/(K mol of atoms)) | supercell, mesh and strain | 21.35 − 21.32 | 0.03 |
| Cp (J/(K mol of atoms)) | the expansion's bar | 2 × 3.92/72.97 × 0.76, which is Cp − Cv | 0.08 |
| Vibrational entropy (J/(K mol of atoms)) | supercell, mesh and strain | 33.13 − 33.11 | 0.02 |
| Vibrational entropy (J/(K mol of atoms)) | the overall force ratio to DFT | 1.5R × ln 1.01 | 0.12 |
| Static bulk modulus (GPa) | supercell, mesh and strain | 34.91 − 34.92 | −0.01 |
| Static bulk modulus (GPa) | the overall force ratio to DFT | 34.92 × (1/1.01 − 1) | −0.35 |
| Bulk modulus, quasi-harmonic over volume (GPa) | the fit's range | 30.69 − 31.16 | −0.47 |
| Bulk modulus, quasi-harmonic over volume (GPa) | the overall force ratio to DFT | 31.16 × (1/1.01 − 1) | −0.31 |

A value's bar is the root of the sum of the squares of its changes, and at least one in the last place that is printed.

### Ordering F3-1

The ordering (P1, 48 atoms) was taken from DFT and relaxed again in the learned potential, since phonons need a structure at rest in the forces that are used. Its volume went from 21.288 to 21.288 Å³ per atom, a change of 0.0%, and the furthest that an atom moved within the cell was 0.049 Å. The conventional cell is then a = 8.869, b = 10.627 and c = 12.349 Å, with α = 104.1°, β = 90.1° and γ = 114.3°.

The force constants come from moving each of the 48 atoms of the primitive cell by ±0.02 Å along three axes, in a supercell of 288 atoms whose shortest repeat is 18.9 Å. On a mesh of 8×8×6 wave vectors, which avoids Γ, the frequencies reach 30.78 THz and average 8.28 THz. As interpolated, the lowest is imaginary, at 0.26i THz, and the 0.03% of the modes that are imaginary or under 0.1 THz are left out of every sum.

The softest interpolated modes were calculated again in supercells that hold their wave vectors, which are given in the conventional cell's reciprocal axes.

| q | Atoms in the supercell | Lowest mode as interpolated (THz) | Calculated directly (THz) |
| --- | --- | --- | --- |
| (−3/17, 1/17, 1/17) | 816 | 0.26i | 0.36 |
| (1/6, 0, 0) | 288 | 0.22i | 0.35 |

The mesh's modes are spread as follows, per atom of the crystal. Each mode is divided among the elements by their shares of its kinetic energy.

| Frequency (THz) | All | O | Na | P | V | As | Nb | Cs |
| --- | --- | --- | --- | --- | --- | --- | --- | --- |
| 0.00 to 1.03 | 0.1024 | 0.0115 | 0.0015 | 0.0007 | 0.0020 | 0.0016 | 0.0033 | 0.0819 |
| 1.03 to 2.05 | 0.5592 | 0.0510 | 0.0045 | 0.0022 | 0.0053 | 0.0046 | 0.0126 | 0.4792 |
| 2.05 to 3.08 | 0.4506 | 0.1165 | 0.0095 | 0.0028 | 0.0104 | 0.0074 | 0.0228 | 0.2813 |
| 3.08 to 4.10 | 0.3563 | 0.2113 | 0.0130 | 0.0033 | 0.0214 | 0.0141 | 0.0241 | 0.0691 |
| 4.10 to 5.13 | 0.2182 | 0.1491 | 0.0075 | 0.0098 | 0.0127 | 0.0051 | 0.0117 | 0.0223 |
| 5.13 to 6.16 | 0.0430 | 0.0076 | 0.0326 | 0.0001 | 0.0008 | 0.0005 | 0.0007 | 0.0007 |
| 6.16 to 7.18 | 0.1029 | 0.0186 | 0.0788 | 0.0001 | 0.0013 | 0.0005 | 0.0023 | 0.0012 |
| 7.18 to 8.21 | 0.0417 | 0.0095 | 0.0300 | 0.0006 | 0.0001 | 0.0007 | 0.0004 | 0.0003 |
| 8.21 to 9.23 | 0.1176 | 0.1054 | 0.0018 | 0.0000 | 0.0003 | 0.0002 | 0.0096 | 0.0003 |
| 9.23 to 10.26 | 0.1949 | 0.1790 | 0.0041 | 0.0001 | 0.0011 | 0.0004 | 0.0097 | 0.0004 |
| 10.26 to 11.29 | 0.1250 | 0.0992 | 0.0028 | 0.0000 | 0.0213 | 0.0003 | 0.0013 | 0.0002 |
| 11.29 to 12.31 | 0.1042 | 0.0889 | 0.0004 | 0.0001 | 0.0046 | 0.0099 | 0.0001 | 0.0002 |
| 12.31 to 13.34 | 0.0208 | 0.0157 | 0.0007 | 0.0000 | 0.0000 | 0.0043 | 0.0000 | 0.0000 |
| 16.42 to 17.44 | 0.0625 | 0.0476 | 0.0002 | 0.0147 | 0.0000 | 0.0000 | 0.0000 | 0.0000 |
| 20.52 to 21.55 | 0.0103 | 0.0081 | 0.0000 | 0.0000 | 0.0000 | 0.0000 | 0.0021 | 0.0000 |
| 21.55 to 22.57 | 0.1090 | 0.0853 | 0.0000 | 0.0000 | 0.0014 | 0.0002 | 0.0221 | 0.0000 |
| 22.57 to 23.60 | 0.0265 | 0.0184 | 0.0000 | 0.0000 | 0.0067 | 0.0001 | 0.0012 | 0.0000 |
| 23.60 to 24.62 | 0.1312 | 0.0996 | 0.0000 | 0.0001 | 0.0244 | 0.0066 | 0.0004 | 0.0000 |
| 24.62 to 25.65 | 0.1396 | 0.1221 | 0.0001 | 0.0001 | 0.0108 | 0.0059 | 0.0006 | 0.0000 |
| 27.70 to 28.73 | 0.0208 | 0.0208 | 0.0000 | 0.0000 | 0.0000 | 0.0000 | 0.0000 | 0.0000 |
| 29.75 to 30.78 | 0.0625 | 0.0348 | 0.0000 | 0.0276 | 0.0001 | 0.0000 | 0.0000 | 0.0000 |

#### Heat capacity and entropy

With x = hν/kT, a mode adds k·x²eˣ/(eˣ − 1)² to the heat capacity, k[x/(eˣ − 1) − ln(1 − e⁻ˣ)] to the entropy, and hν/2 + kT ln(1 − e⁻ˣ) to the free energy. These are averaged over the mesh, and given per atom. The mean square frequency is 136.74 THz², which corresponds to a Debye temperature of (h/k)·√(5⟨ν²⟩/3) = 725 K.

| T (K) | Free energy (meV) | Energy (meV) | Entropy (k) | Cv (k) | Cv (J/(g K)) |
| --- | --- | --- | --- | --- | --- |
| 0 | 51.36 | 51.36 | 0.0000 | 0.0000 | 0.0000 |
| 30 | 51.11 | 51.93 | 0.3187 | 0.6092 | 0.0856 |
| 40 | 50.75 | 52.57 | 0.5292 | 0.8576 | 0.1205 |
| 50 | 50.20 | 53.40 | 0.7429 | 1.0574 | 0.1486 |
| 75 | 48.05 | 56.09 | 1.2440 | 1.4121 | 0.1984 |
| 100 | 44.88 | 59.40 | 1.6853 | 1.6546 | 0.2325 |
| 125 | 40.82 | 63.17 | 2.0749 | 1.8359 | 0.2580 |
| 150 | 35.97 | 67.29 | 2.4227 | 1.9781 | 0.2780 |
| 200 | 24.20 | 76.30 | 3.0228 | 2.1923 | 0.3081 |
| 250 | 10.05 | 86.10 | 3.5299 | 2.3507 | 0.3303 |
| 300 | −6.12 | 96.50 | 3.9697 | 2.4726 | 0.3475 |
| 350 | −24.08 | 107.37 | 4.3583 | 2.5673 | 0.3608 |
| 400 | −43.62 | 118.60 | 4.7061 | 2.6412 | 0.3711 |
| 450 | −64.59 | 130.11 | 5.0207 | 2.6993 | 0.3793 |
| 500 | −86.85 | 141.84 | 5.3076 | 2.7452 | 0.3858 |
| 600 | −134.82 | 165.80 | 5.8144 | 2.8117 | 0.3951 |
| 700 | −186.86 | 190.23 | 6.2513 | 2.8560 | 0.4013 |
| 800 | −242.41 | 214.99 | 6.6348 | 2.8867 | 0.4056 |
| 900 | −301.08 | 239.96 | 6.9762 | 2.9086 | 0.4087 |
| 1000 | −362.55 | 265.10 | 7.2835 | 2.9249 | 0.4110 |

#### Stiffness

The cell was strained by ±0.6% in each of the six Voigt directions, with shears as engineering strains, and its atoms were relaxed each time. x, y and z are the Cartesian axes in which the conventional cell's unit vectors are a = (1.000, 0.000, 0.000), b = (−0.412, 0.911, 0.000), c = (−0.001, −0.268, 0.963). Stresses are in GPa, and positive in tension.

| Strain | xx | yy | zz | yz | xz | xy | Energy (meV/atom) | Largest shift (Å) |
| --- | --- | --- | --- | --- | --- | --- | --- | --- |
| +xx | 0.262 | 0.161 | 0.176 | 0.003 | −0.002 | 0.006 | 0.107 | 0.030 |
| −xx | −0.276 | −0.167 | −0.183 | −0.003 | 0.003 | −0.007 | 0.111 | 0.030 |
| +yy | 0.159 | 0.319 | 0.139 | 0.024 | 0.000 | 0.009 | 0.130 | 0.021 |
| −yy | −0.168 | −0.335 | −0.147 | −0.023 | 0.000 | −0.009 | 0.134 | 0.021 |
| +zz | 0.175 | 0.140 | 0.335 | −0.008 | −0.001 | −0.001 | 0.136 | 0.016 |
| −zz | −0.183 | −0.146 | −0.346 | 0.007 | 0.002 | 0.001 | 0.139 | 0.016 |
| +yz | 0.002 | 0.022 | −0.009 | 0.078 | −0.002 | 0.001 | 0.033 | 0.017 |
| −yz | −0.004 | −0.025 | 0.007 | −0.077 | 0.002 | −0.001 | 0.032 | 0.019 |
| +xz | −0.003 | 0.000 | −0.003 | −0.002 | 0.110 | 0.007 | 0.045 | 0.022 |
| −xz | 0.002 | 0.000 | 0.000 | 0.002 | −0.110 | −0.007 | 0.045 | 0.023 |
| +xy | 0.006 | 0.008 | −0.001 | 0.000 | 0.007 | 0.110 | 0.045 | 0.011 |
| −xy | −0.007 | −0.011 | 0.001 | −0.001 | −0.007 | −0.110 | 0.045 | 0.011 |

Each column of the stiffness is the difference between two such stresses over 0.012. So C₁₁ = (0.262 − (−0.276))/0.012 = 44.8 GPa. Making the matrix symmetric and giving it the relaxed structure's symmetry changes no entry by more than 0.1 GPa.

| C (GPa) | xx | yy | zz | yz | xz | xy |
| --- | --- | --- | --- | --- | --- | --- |
| xx | 44.8 | 27.3 | 29.9 | 0.5 | −0.4 | 1.1 |
| yy | 27.3 | 54.5 | 23.8 | 3.9 | 0.0 | 1.5 |
| zz | 29.9 | 23.8 | 56.7 | −1.3 | −0.3 | −0.2 |
| yz | 0.5 | 3.9 | −1.3 | 12.9 | −0.3 | 0.1 |
| xz | −0.4 | 0.0 | −0.3 | −0.3 | 18.3 | 1.2 |
| xy | 1.1 | 1.5 | −0.2 | 0.1 | 1.2 | 18.3 |

Its least eigenvalue is 12.1 GPa, so it resists every strain. Its inverse is the compliance S, and one over the sum of S's upper left nine entries is the static bulk modulus under even pressure, 35.0 GPa.

#### Grüneisen parameters

The force constants were calculated again in each of the twelve strained cells. A mode with eigenvector e and angular frequency ω then has γᵢ = −⟨e|∂D/∂εᵢ|e⟩/(2ω²) = −∂ln ω/∂εᵢ, where D is the dynamical matrix, and its volume parameter is the mean of γ along x, y and z. The optical modes at Γ are these. Modes within 0.005 THz share their mean. No separate long-range electric term is added to the phonons, so the splitting of longitudinal from transverse optical modes is missing at Γ and rough near it.

| Mode | THz | Mostly | γ xx | γ yy | γ zz | γ volume |
| --- | --- | --- | --- | --- | --- | --- |
| 4 | 0.78 | Cs 87% | −0.41 | 4.99 | 0.65 | 1.74 |
| 5 | 0.94 | Cs 87% | 1.65 | 1.66 | 2.33 | 1.88 |
| 6 | 0.99 | Cs 82% | 0.57 | 2.66 | 1.04 | 1.43 |
| 7 | 1.03 | Cs 85% | 2.47 | 1.81 | 0.40 | 1.56 |
| 8 | 1.16 | Cs 83% | 1.61 | 1.99 | 0.85 | 1.49 |
| 9 | 1.21 | Cs 89% | 1.90 | 4.16 | 1.53 | 2.53 |
| 10 | 1.25 | Cs 85% | 1.76 | 3.97 | 2.20 | 2.64 |
| 11 | 1.32 | Cs 85% | 1.33 | 2.33 | 1.97 | 1.87 |
| 12 | 1.34 | Cs 89% | 1.57 | 2.18 | 2.06 | 1.93 |
| 13 | 1.39 | Cs 87% | 1.50 | 2.11 | 2.33 | 1.98 |
| 14 | 1.40 | Cs 88% | 1.52 | 1.47 | 1.95 | 1.65 |
| 15 | 1.47 | Cs 92% | 2.23 | 1.84 | 3.70 | 2.59 |
| 16 | 1.53 | Cs 84% | 2.01 | 2.83 | 1.12 | 1.99 |
| 17 | 1.55 | Cs 87% | 1.34 | 2.03 | 1.82 | 1.73 |
| 18 | 1.58 | Cs 91% | 2.13 | 1.89 | 2.38 | 2.13 |
| 19 | 1.61 | Cs 93% | 1.88 | 2.47 | 2.73 | 2.36 |
| 20 | 1.67 | Cs 81% | 1.82 | 3.01 | 1.89 | 2.24 |
| 21 | 1.69 | Cs 93% | 2.04 | 3.22 | 2.36 | 2.54 |
| 22 | 1.74 | Cs 90% | 1.94 | 2.20 | 2.56 | 2.23 |
| 23 | 1.76 | Cs 90% | 1.65 | 2.31 | 1.88 | 1.95 |
| 24 | 1.82 | Cs 93% | 1.75 | 1.89 | 2.26 | 1.97 |
| 25 | 1.86 | Cs 77% | 1.40 | 2.18 | 1.97 | 1.85 |
| 26 | 1.88 | Cs 86% | 1.39 | 1.80 | 2.07 | 1.75 |
| 27 | 1.90 | Cs 88% | 1.48 | 1.65 | 2.02 | 1.72 |
| 28 | 1.92 | Cs 73% | 0.62 | 1.34 | 0.93 | 0.96 |
| 29 | 1.93 | Cs 83% | 1.79 | 2.02 | 1.58 | 1.80 |
| 30 | 1.96 | Cs 87% | 1.56 | 2.48 | 1.67 | 1.90 |
| 31 | 2.02 | Cs 85% | 1.29 | 1.52 | 1.77 | 1.52 |
| 32 | 2.03 | Cs 77% | 1.59 | 1.11 | 1.18 | 1.29 |
| 33 | 2.07 | Cs 79% | 1.73 | 1.75 | 1.45 | 1.64 |
| 34 | 2.08 | Cs 81% | 0.66 | 0.99 | 1.36 | 1.00 |
| 35 | 2.14 | Cs 81% | 1.60 | 1.63 | 1.43 | 1.56 |
| 36 | 2.17 | Cs 81% | 1.44 | 1.79 | 1.78 | 1.67 |
| 37 | 2.19 | Cs 81% | 1.43 | 1.80 | 1.55 | 1.60 |
| 38 | 2.30 | Cs 83% | 1.26 | 1.60 | 1.70 | 1.52 |
| 39 | 2.37 | Cs 80% | 1.46 | 2.00 | 1.87 | 1.77 |
| 40 | 2.40 | Cs 82% | 1.54 | 1.95 | 1.73 | 1.74 |
| 41 | 2.42 | Cs 69% | 2.11 | 1.23 | 1.89 | 1.74 |
| 42 | 2.50 | Cs 63% | 2.04 | 2.15 | 1.69 | 1.96 |
| 43 | 2.55 | Cs 60% | 1.83 | 2.55 | 1.71 | 2.03 |
| 44 | 2.58 | Cs 72% | 1.62 | 1.96 | 2.05 | 1.87 |
| 45 | 2.62 | Cs 60% | 1.21 | 2.49 | 1.81 | 1.84 |
| 46 | 2.67 | Cs 54% | 1.55 | 2.98 | 2.12 | 2.22 |
| 47 | 2.76 | O 43% | 2.19 | 2.28 | 1.95 | 2.14 |
| 48 | 2.82 | O 48% | 2.50 | 2.37 | 2.06 | 2.31 |
| 49 | 2.87 | O 50% | 1.48 | 1.63 | 3.06 | 2.06 |
| 50 | 2.90 | Cs 46% | 2.96 | 2.01 | 1.75 | 2.24 |
| 51 | 2.92 | Cs 49% | 2.03 | 2.18 | 2.49 | 2.24 |
| 52 | 3.00 | Cs 45% | 2.56 | 2.46 | 1.96 | 2.32 |
| 53 | 3.04 | O 45% | 2.80 | 1.81 | 1.96 | 2.19 |
| 54 | 3.05 | O 60% | 2.22 | 2.24 | 2.75 | 2.40 |
| 55 | 3.10 | O 37% | 1.85 | 2.12 | 2.30 | 2.09 |
| 56 | 3.13 | O 52% | 4.88 | 1.10 | 2.27 | 2.75 |
| 57 | 3.16 | O 41% | 2.78 | 2.09 | 1.81 | 2.23 |
| 58 | 3.25 | O 45% | 4.16 | 1.63 | 1.99 | 2.59 |
| 59 | 3.27 | O 51% | 2.18 | 1.65 | 2.43 | 2.09 |
| 60 | 3.34 | O 62% | 1.63 | 1.22 | 2.17 | 1.67 |
| 61 | 3.42 | O 54% | 1.38 | 1.78 | 2.21 | 1.79 |
| 62 | 3.48 | O 61% | 1.91 | 1.74 | 2.42 | 2.02 |
| 63 | 3.56 | O 70% | 1.55 | 1.92 | 1.57 | 1.68 |
| 64 | 3.67 | O 55% | 2.52 | 1.41 | 2.01 | 1.98 |
| 65 | 3.72 | O 65% | 1.10 | 1.64 | 1.83 | 1.52 |
| 66 | 3.80 | O 60% | 1.50 | 1.73 | 1.41 | 1.55 |
| 67 | 3.81 | O 64% | 1.59 | 1.43 | 1.44 | 1.49 |
| 68 | 3.88 | O 72% | 1.13 | 1.65 | 1.95 | 1.57 |
| 69 | 3.93 | O 65% | 2.24 | 1.96 | 1.49 | 1.90 |
| 70 | 4.01 | O 74% | 1.61 | 1.57 | 2.14 | 1.77 |
| 71 | 4.11 | O 59% | 1.53 | 1.49 | 1.81 | 1.61 |
| 72 | 4.13 | O 56% | 1.64 | 2.15 | 1.33 | 1.71 |
| 73 | 4.18 | O 59% | 1.46 | 1.96 | 1.52 | 1.65 |
| 74 | 4.19 | O 71% | 1.68 | 2.05 | 1.66 | 1.80 |
| 75 | 4.29 | O 81% | 1.32 | 2.59 | 0.99 | 1.64 |
| 76 | 4.39 | O 73% | 1.39 | 2.00 | 1.79 | 1.72 |
| 77 | 4.47 | O 68% | 1.53 | 1.34 | 1.86 | 1.58 |
| 78 | 4.59 | O 68% | 1.42 | 1.76 | 1.48 | 1.55 |
| 79 | 4.72 | O 79% | 1.87 | 1.40 | 1.86 | 1.71 |
| 80 | 4.84 | O 75% | 1.51 | 2.09 | 1.74 | 1.78 |
| 81 | 4.99 | O 68% | 1.13 | 2.07 | 1.96 | 1.72 |
| 82 | 5.58 | Na 74% | 1.03 | 0.84 | 2.22 | 1.36 |
| 83 | 6.02 | Na 81% | 1.94 | 2.56 | 0.41 | 1.64 |
| 84 | 6.13 | Na 81% | 2.38 | 3.03 | 1.65 | 2.35 |
| 85 | 6.40 | Na 71% | 1.44 | 1.14 | 2.48 | 1.68 |
| 86 | 6.57 | Na 75% | 1.53 | 1.09 | 2.55 | 1.73 |
| 87 | 6.62 | Na 79% | 1.37 | 1.47 | 1.36 | 1.40 |
| 88 | 6.92 | Na 81% | 0.92 | 1.96 | 1.37 | 1.42 |
| 89 | 7.38 | Na 82% | 0.56 | 1.12 | 2.72 | 1.47 |
| 90 | 7.58 | Na 64% | 1.29 | 0.77 | 1.60 | 1.22 |
| 91 | 8.44 | O 89% | 0.26 | 0.21 | 0.04 | 0.17 |
| 92 | 8.57 | O 97% | 0.26 | 0.28 | 0.35 | 0.29 |
| 93 | 8.66 | O 84% | −0.06 | 0.17 | 0.16 | 0.09 |
| 94 | 8.83 | O 94% | 0.46 | 0.33 | 0.35 | 0.38 |
| 95 | 9.09 | O 88% | 0.38 | 0.42 | 0.33 | 0.38 |
| 96 | 9.26 | O 84% | 0.33 | 0.10 | 0.22 | 0.22 |
| 97 | 9.31 | O 88% | 0.25 | 0.48 | 0.21 | 0.31 |
| 98 | 9.42 | O 88% | 0.48 | 0.46 | 0.27 | 0.40 |
| 99 | 9.57 | O 88% | 0.45 | 0.39 | 0.28 | 0.37 |
| 100 | 9.58 | O 98% | 0.42 | 0.28 | 0.38 | 0.36 |
| 101 | 9.65 | O 93% | 0.20 | 0.42 | 0.38 | 0.33 |
| 102 | 9.71 | O 94% | 0.52 | 0.17 | 0.26 | 0.32 |
| 103 | 9.90 | O 93% | 0.36 | 0.44 | 0.49 | 0.43 |
| 104 | 10.00 | O 94% | 0.30 | 0.49 | 0.29 | 0.36 |
| 105 | 10.08 | O 91% | 0.74 | 0.35 | 0.38 | 0.49 |
| 106 | 10.49 | O 84% | 0.78 | 0.12 | 1.64 | 0.85 |
| 107 | 10.55 | O 79% | 0.00 | 0.03 | 0.20 | 0.08 |
| 108 | 10.74 | O 79% | 0.09 | 0.05 | 0.20 | 0.11 |
| 109 | 10.85 | O 80% | 0.32 | 0.08 | 0.24 | 0.21 |
| 110 | 10.98 | O 78% | 0.22 | 0.19 | 0.36 | 0.26 |
| 111 | 11.20 | O 76% | 0.38 | 0.41 | 0.31 | 0.37 |
| 112 | 11.30 | O 76% | 0.30 | 0.34 | 0.19 | 0.28 |
| 113 | 11.79 | O 77% | 0.05 | 0.18 | 0.19 | 0.14 |
| 114 | 11.95 | O 85% | 0.23 | 0.16 | 0.08 | 0.16 |
| 115 | 12.05 | O 92% | 0.36 | 0.34 | 0.16 | 0.29 |
| 116 | 12.25 | O 93% | 0.32 | 0.17 | 0.17 | 0.22 |
| 117 | 12.54 | O 77% | 0.24 | 0.29 | 0.44 | 0.32 |
| 118 | 16.70 | O 77% | 0.12 | 0.17 | 0.10 | 0.13 |
| 119 | 16.80 | O 77% | 0.12 | 0.12 | 0.16 | 0.13 |
| 120 | 17.12 | O 74% | 0.15 | 0.18 | 0.27 | 0.20 |
| 121 | 21.56 | O 79% | 0.39 | 0.46 | 0.47 | 0.44 |
| 122 | 21.75 | O 79% | 0.47 | 0.35 | 0.27 | 0.36 |
| 123 | 21.91 | O 79% | 0.31 | 0.54 | 0.35 | 0.40 |
| 124 | 22.01 | O 78% | 0.45 | 0.35 | 0.45 | 0.41 |
| 125 | 22.30 | O 78% | 0.27 | 0.45 | 0.29 | 0.34 |
| 126 | 22.36 | O 78% | 0.41 | 0.29 | 0.52 | 0.41 |
| 127 | 23.42 | O 67% | 0.39 | 0.30 | 0.42 | 0.37 |
| 128 | 23.92 | O 69% | 0.34 | 0.33 | 0.40 | 0.36 |
| 129 | 24.02 | O 71% | 0.23 | 0.24 | 0.25 | 0.24 |
| 130 | 24.17 | O 73% | 0.31 | 0.30 | 0.41 | 0.34 |
| 131 | 24.33 | O 67% | 0.28 | 0.38 | 0.40 | 0.35 |
| 132 | 24.44 | O 87% | 0.35 | 0.18 | 0.46 | 0.33 |
| 133 | 24.49 | O 77% | 0.28 | 0.40 | 0.40 | 0.36 |
| 134 | 24.53 | O 74% | 0.32 | 0.38 | 0.41 | 0.37 |
| 135 | 24.70 | O 97% | 0.35 | 0.37 | 0.33 | 0.35 |
| 136 | 24.76 | O 94% | 0.33 | 0.36 | 0.35 | 0.35 |
| 137 | 24.82 | O 97% | 0.28 | 0.37 | 0.30 | 0.31 |
| 138 | 24.85 | O 87% | 0.30 | 0.32 | 0.40 | 0.34 |
| 139 | 24.89 | O 90% | 0.26 | 0.44 | 0.39 | 0.37 |
| 140 | 25.26 | O 80% | 0.40 | 0.33 | 0.40 | 0.38 |
| 141 | 27.86 | O 100% | 0.21 | 0.27 | 0.34 | 0.27 |
| 142 | 30.24 | O 55% | 0.28 | 0.38 | 0.23 | 0.29 |
| 143 | 30.33 | O 55% | 0.23 | 0.28 | 0.33 | 0.28 |
| 144 | 30.61 | O 57% | 0.15 | 0.17 | 0.44 | 0.25 |

Over the whole mesh, with the branches numbered by frequency at each wave vector:

| Branch | Range (THz) | Mean γ | Its standard deviation | Heat capacity at 300 K (k) | Mostly |
| --- | --- | --- | --- | --- | --- |
| 1 | 0.26i to 0.87 | 2.63 | 2.24 | 0.958 | Cs 74% |
| 2 | 0.15 to 0.93 | 2.08 | 0.71 | 0.999 | Cs 77% |
| 3 | 0.28 to 0.96 | 2.21 | 0.74 | 0.998 | Cs 81% |
| 4 | 0.76 to 1.02 | 1.99 | 0.46 | 0.998 | Cs 83% |
| 5 | 0.94 to 1.09 | 1.95 | 0.40 | 0.998 | Cs 83% |
| 6 | 0.97 to 1.13 | 2.03 | 0.40 | 0.998 | Cs 84% |
| 7 | 1.02 to 1.17 | 1.98 | 0.40 | 0.997 | Cs 84% |
| 8 | 1.11 to 1.24 | 1.94 | 0.32 | 0.997 | Cs 84% |
| 9 | 1.15 to 1.28 | 1.98 | 0.31 | 0.997 | Cs 85% |
| 10 | 1.20 to 1.30 | 2.07 | 0.29 | 0.997 | Cs 86% |
| 11 | 1.24 to 1.35 | 2.18 | 0.24 | 0.996 | Cs 86% |
| 12 | 1.29 to 1.38 | 2.13 | 0.24 | 0.996 | Cs 86% |
| 13 | 1.35 to 1.44 | 2.00 | 0.28 | 0.996 | Cs 86% |
| 14 | 1.38 to 1.48 | 2.05 | 0.23 | 0.996 | Cs 86% |
| 15 | 1.43 to 1.52 | 2.16 | 0.23 | 0.995 | Cs 86% |
| 16 | 1.47 to 1.55 | 2.16 | 0.23 | 0.995 | Cs 87% |
| 17 | 1.49 to 1.58 | 2.15 | 0.25 | 0.995 | Cs 88% |
| 18 | 1.52 to 1.62 | 2.14 | 0.27 | 0.995 | Cs 88% |
| 19 | 1.57 to 1.65 | 2.16 | 0.25 | 0.995 | Cs 88% |
| 20 | 1.60 to 1.69 | 2.16 | 0.24 | 0.994 | Cs 87% |
| 21 | 1.63 to 1.73 | 2.05 | 0.19 | 0.994 | Cs 87% |
| 22 | 1.65 to 1.78 | 2.04 | 0.19 | 0.994 | Cs 87% |
| 23 | 1.69 to 1.80 | 1.98 | 0.15 | 0.994 | Cs 87% |
| 24 | 1.72 to 1.83 | 1.92 | 0.20 | 0.993 | Cs 87% |
| 25 | 1.76 to 1.87 | 1.88 | 0.19 | 0.993 | Cs 86% |
| 26 | 1.80 to 1.91 | 1.86 | 0.18 | 0.993 | Cs 85% |
| 27 | 1.84 to 1.93 | 1.83 | 0.19 | 0.993 | Cs 84% |
| 28 | 1.87 to 1.96 | 1.77 | 0.20 | 0.992 | Cs 83% |
| 29 | 1.91 to 1.99 | 1.75 | 0.21 | 0.992 | Cs 84% |
| 30 | 1.92 to 2.03 | 1.72 | 0.17 | 0.992 | Cs 84% |
| 31 | 1.96 to 2.06 | 1.74 | 0.17 | 0.991 | Cs 85% |
| 32 | 2.00 to 2.09 | 1.75 | 0.16 | 0.991 | Cs 84% |
| 33 | 2.04 to 2.13 | 1.68 | 0.15 | 0.991 | Cs 83% |
| 34 | 2.06 to 2.16 | 1.65 | 0.14 | 0.991 | Cs 82% |
| 35 | 2.09 to 2.21 | 1.65 | 0.14 | 0.990 | Cs 82% |
| 36 | 2.13 to 2.25 | 1.67 | 0.16 | 0.990 | Cs 83% |
| 37 | 2.17 to 2.29 | 1.69 | 0.17 | 0.989 | Cs 81% |
| 38 | 2.20 to 2.34 | 1.68 | 0.16 | 0.989 | Cs 81% |
| 39 | 2.26 to 2.40 | 1.73 | 0.13 | 0.989 | Cs 81% |
| 40 | 2.29 to 2.44 | 1.80 | 0.14 | 0.988 | Cs 77% |
| 41 | 2.38 to 2.49 | 1.84 | 0.15 | 0.987 | Cs 72% |
| 42 | 2.43 to 2.54 | 1.86 | 0.15 | 0.987 | Cs 70% |
| 43 | 2.49 to 2.60 | 1.89 | 0.14 | 0.986 | Cs 67% |
| 44 | 2.54 to 2.65 | 1.94 | 0.17 | 0.986 | Cs 64% |
| 45 | 2.60 to 2.74 | 2.09 | 0.18 | 0.985 | Cs 58% |
| 46 | 2.66 to 2.77 | 2.13 | 0.15 | 0.984 | Cs 52% |
| 47 | 2.69 to 2.81 | 2.18 | 0.16 | 0.984 | Cs 48% |
| 48 | 2.75 to 2.86 | 2.19 | 0.17 | 0.983 | Cs 47% |
| 49 | 2.79 to 2.90 | 2.13 | 0.15 | 0.983 | Cs 44% |
| 50 | 2.83 to 2.96 | 2.15 | 0.15 | 0.982 | O 43% |
| 51 | 2.86 to 3.00 | 2.12 | 0.18 | 0.982 | O 45% |
| 52 | 2.90 to 3.05 | 2.18 | 0.14 | 0.981 | O 45% |
| 53 | 2.97 to 3.11 | 2.16 | 0.13 | 0.981 | O 50% |
| 54 | 3.02 to 3.16 | 2.21 | 0.24 | 0.980 | O 49% |
| 55 | 3.06 to 3.19 | 2.17 | 0.20 | 0.979 | O 50% |
| 56 | 3.11 to 3.26 | 2.13 | 0.19 | 0.979 | O 49% |
| 57 | 3.16 to 3.29 | 2.12 | 0.21 | 0.978 | O 48% |
| 58 | 3.22 to 3.38 | 2.08 | 0.22 | 0.977 | O 51% |
| 59 | 3.27 to 3.46 | 1.91 | 0.21 | 0.976 | O 54% |
| 60 | 3.33 to 3.49 | 1.81 | 0.16 | 0.976 | O 58% |
| 61 | 3.40 to 3.55 | 1.80 | 0.11 | 0.975 | O 60% |
| 62 | 3.46 to 3.61 | 1.85 | 0.10 | 0.974 | O 65% |
| 63 | 3.56 to 3.69 | 1.75 | 0.11 | 0.973 | O 65% |
| 64 | 3.63 to 3.76 | 1.79 | 0.11 | 0.972 | O 61% |
| 65 | 3.69 to 3.82 | 1.69 | 0.12 | 0.971 | O 64% |
| 66 | 3.73 to 3.86 | 1.67 | 0.12 | 0.970 | O 68% |
| 67 | 3.79 to 3.94 | 1.67 | 0.13 | 0.969 | O 65% |
| 68 | 3.88 to 4.02 | 1.69 | 0.11 | 0.968 | O 66% |
| 69 | 3.91 to 4.06 | 1.67 | 0.12 | 0.967 | O 64% |
| 70 | 3.99 to 4.13 | 1.72 | 0.10 | 0.966 | O 65% |
| 71 | 4.04 to 4.19 | 1.77 | 0.10 | 0.965 | O 64% |
| 72 | 4.09 to 4.23 | 1.76 | 0.12 | 0.964 | O 65% |
| 73 | 4.17 to 4.33 | 1.73 | 0.09 | 0.963 | O 68% |
| 74 | 4.20 to 4.38 | 1.67 | 0.07 | 0.961 | O 71% |
| 75 | 4.29 to 4.45 | 1.60 | 0.06 | 0.960 | O 71% |
| 76 | 4.39 to 4.57 | 1.61 | 0.05 | 0.959 | O 66% |
| 77 | 4.45 to 4.66 | 1.55 | 0.06 | 0.957 | O 68% |
| 78 | 4.57 to 4.77 | 1.56 | 0.07 | 0.955 | O 66% |
| 79 | 4.70 to 4.88 | 1.66 | 0.12 | 0.953 | O 71% |
| 80 | 4.85 to 5.00 | 1.73 | 0.13 | 0.950 | O 71% |
| 81 | 4.95 to 5.05 | 1.69 | 0.07 | 0.948 | O 68% |
| 82 | 5.58 to 5.67 | 1.34 | 0.03 | 0.935 | Na 73% |
| 83 | 6.02 to 6.10 | 1.64 | 0.03 | 0.925 | Na 79% |
| 84 | 6.14 to 6.23 | 2.29 | 0.09 | 0.922 | Na 79% |
| 85 | 6.36 to 6.45 | 1.70 | 0.07 | 0.917 | Na 78% |
| 86 | 6.55 to 6.61 | 1.46 | 0.10 | 0.913 | Na 73% |
| 87 | 6.60 to 6.68 | 1.50 | 0.05 | 0.911 | Na 74% |
| 88 | 6.91 to 6.98 | 1.38 | 0.03 | 0.903 | Na 79% |
| 89 | 7.36 to 7.49 | 1.45 | 0.01 | 0.891 | Na 80% |
| 90 | 7.58 to 7.68 | 1.21 | 0.01 | 0.885 | Na 64% |
| 91 | 8.39 to 8.46 | 0.18 | 0.02 | 0.861 | O 89% |
| 92 | 8.55 to 8.63 | 0.25 | 0.04 | 0.857 | O 95% |
| 93 | 8.64 to 8.78 | 0.19 | 0.04 | 0.854 | O 88% |
| 94 | 8.81 to 8.96 | 0.33 | 0.03 | 0.848 | O 90% |
| 95 | 8.99 to 9.13 | 0.38 | 0.05 | 0.842 | O 89% |
| 96 | 9.16 to 9.32 | 0.22 | 0.01 | 0.837 | O 84% |
| 97 | 9.25 to 9.36 | 0.34 | 0.02 | 0.834 | O 84% |
| 98 | 9.39 to 9.47 | 0.38 | 0.04 | 0.830 | O 92% |
| 99 | 9.45 to 9.58 | 0.37 | 0.04 | 0.827 | O 93% |
| 100 | 9.55 to 9.63 | 0.36 | 0.02 | 0.825 | O 95% |
| 101 | 9.61 to 9.69 | 0.34 | 0.03 | 0.823 | O 93% |
| 102 | 9.69 to 9.79 | 0.38 | 0.04 | 0.820 | O 93% |
| 103 | 9.80 to 9.93 | 0.38 | 0.03 | 0.816 | O 95% |
| 104 | 9.90 to 10.03 | 0.39 | 0.02 | 0.812 | O 93% |
| 105 | 10.06 to 10.15 | 0.49 | 0.02 | 0.808 | O 91% |
| 106 | 10.47 to 10.54 | 0.70 | 0.10 | 0.795 | O 83% |
| 107 | 10.53 to 10.67 | 0.20 | 0.08 | 0.792 | O 79% |
| 108 | 10.63 to 10.74 | 0.13 | 0.03 | 0.788 | O 80% |
| 109 | 10.75 to 10.90 | 0.20 | 0.01 | 0.784 | O 80% |
| 110 | 10.89 to 11.00 | 0.26 | 0.01 | 0.779 | O 79% |
| 111 | 11.19 to 11.25 | 0.39 | 0.01 | 0.770 | O 76% |
| 112 | 11.30 to 11.33 | 0.27 | 0.01 | 0.767 | O 77% |
| 113 | 11.79 to 11.96 | 0.15 | 0.01 | 0.748 | O 77% |
| 114 | 11.92 to 12.04 | 0.20 | 0.02 | 0.743 | O 86% |
| 115 | 12.06 to 12.17 | 0.24 | 0.02 | 0.738 | O 94% |
| 116 | 12.18 to 12.26 | 0.22 | 0.01 | 0.734 | O 93% |
| 117 | 12.49 to 12.64 | 0.33 | 0.00 | 0.722 | O 75% |
| 118 | 16.66 to 16.74 | 0.13 | 0.00 | 0.569 | O 77% |
| 119 | 16.80 to 16.82 | 0.13 | 0.00 | 0.565 | O 77% |
| 120 | 17.12 to 17.14 | 0.20 | 0.00 | 0.554 | O 75% |
| 121 | 21.52 to 21.64 | 0.45 | 0.01 | 0.403 | O 79% |
| 122 | 21.65 to 21.83 | 0.37 | 0.01 | 0.397 | O 78% |
| 123 | 21.81 to 22.07 | 0.39 | 0.02 | 0.392 | O 78% |
| 124 | 22.03 to 22.30 | 0.38 | 0.02 | 0.385 | O 78% |
| 125 | 22.17 to 22.49 | 0.38 | 0.02 | 0.379 | O 78% |
| 126 | 22.35 to 22.82 | 0.38 | 0.02 | 0.374 | O 78% |
| 127 | 23.41 to 23.54 | 0.38 | 0.01 | 0.346 | O 67% |
| 128 | 23.90 to 24.03 | 0.33 | 0.03 | 0.332 | O 71% |
| 129 | 24.02 to 24.13 | 0.32 | 0.04 | 0.329 | O 71% |
| 130 | 24.14 to 24.31 | 0.33 | 0.01 | 0.325 | O 72% |
| 131 | 24.22 to 24.43 | 0.33 | 0.02 | 0.322 | O 74% |
| 132 | 24.41 to 24.54 | 0.33 | 0.01 | 0.318 | O 84% |
| 133 | 24.45 to 24.64 | 0.34 | 0.02 | 0.316 | O 83% |
| 134 | 24.54 to 24.70 | 0.35 | 0.01 | 0.314 | O 87% |
| 135 | 24.67 to 24.76 | 0.35 | 0.01 | 0.312 | O 95% |
| 136 | 24.73 to 24.82 | 0.34 | 0.01 | 0.310 | O 93% |
| 137 | 24.79 to 24.91 | 0.33 | 0.01 | 0.308 | O 93% |
| 138 | 24.82 to 25.17 | 0.36 | 0.02 | 0.306 | O 84% |
| 139 | 24.89 to 25.27 | 0.36 | 0.01 | 0.302 | O 80% |
| 140 | 25.24 to 25.61 | 0.37 | 0.01 | 0.293 | O 77% |
| 141 | 27.85 to 27.88 | 0.27 | 0.00 | 0.236 | O 100% |
| 142 | 30.24 to 30.37 | 0.29 | 0.01 | 0.187 | O 55% |
| 143 | 30.34 to 30.50 | 0.27 | 0.01 | 0.185 | O 55% |
| 144 | 30.59 to 30.78 | 0.26 | 0.01 | 0.181 | O 57% |

#### Expansion to first order

Warming at a fixed cell builds up a thermal pressure, positive in compression, whose slope with temperature is Σ c·γᵢ/V over the modes, where c is a mode's heat capacity. Letting the cell yield turns that into α = S·Σ c·γ/V. At 300 K, Cv = 2.4726 k per atom and V = 21.288 Å³ per atom, so Cv/V = 1.6036 MPa/K.

| Direction | γ, weighted by heat capacity | Thermal pressure's slope (MPa/K) | α (10⁻⁶/K) |
| --- | --- | --- | --- |
| xx | 1.439 | 2.308 | 24.53 |
| yy | 1.512 | 2.425 | 24.85 |
| zz | 1.466 | 2.351 | 17.94 |
| yz | 0.013 | 0.022 | −5.04 |
| xz | −0.035 | −0.056 | −2.08 |
| xy | −0.016 | −0.026 | −4.59 |

The first three add up to a volume coefficient of 67.3×10⁻⁶/K, and the shears are engineering strains. The tensor's principal values are 16.7, 23.4, 27.1×10⁻⁶/K. Zero-point motion alone swells the static cell by 0.71% in volume. The heat capacity at constant pressure adds T·V·α·C·α, which is 0.0736 k per atom at 300 K.

| T (K) | γ = αBV/Cv | α along a (10⁻⁶/K) | along b | along c | α volume | Volume over the static one (%) | Cp (J/(K mol of atoms)) |
| --- | --- | --- | --- | --- | --- | --- | --- |
| 30 | 2.005 | 7.99 | 10.43 | 6.42 | 22.63 | 0.738 | 5.072 |
| 40 | 1.975 | 11.38 | 13.85 | 8.86 | 31.37 | 0.765 | 7.148 |
| 50 | 1.950 | 14.05 | 16.41 | 10.77 | 38.20 | 0.800 | 8.825 |
| 75 | 1.880 | 18.23 | 20.40 | 13.94 | 49.19 | 0.911 | 11.823 |
| 100 | 1.803 | 20.43 | 22.53 | 15.79 | 55.27 | 1.042 | 13.894 |
| 125 | 1.734 | 21.72 | 23.79 | 16.95 | 58.96 | 1.185 | 15.460 |
| 150 | 1.675 | 22.56 | 24.60 | 17.73 | 61.38 | 1.336 | 16.702 |
| 200 | 1.584 | 23.56 | 25.57 | 18.71 | 64.35 | 1.651 | 18.601 |
| 250 | 1.518 | 24.15 | 26.14 | 19.32 | 66.12 | 1.977 | 20.037 |
| 300 | 1.469 | 24.53 | 26.52 | 19.74 | 67.31 | 2.311 | 21.171 |
| 350 | 1.433 | 24.79 | 26.78 | 20.04 | 68.16 | 2.650 | 22.078 |
| 400 | 1.406 | 24.98 | 26.98 | 20.27 | 68.79 | 2.992 | 22.813 |
| 450 | 1.385 | 25.12 | 27.13 | 20.45 | 69.26 | 3.337 | 23.415 |
| 500 | 1.369 | 25.22 | 27.24 | 20.58 | 69.63 | 3.685 | 23.917 |
| 600 | 1.347 | 25.37 | 27.41 | 20.78 | 70.15 | 4.384 | 24.708 |
| 700 | 1.332 | 25.47 | 27.51 | 20.90 | 70.49 | 5.087 | 25.313 |
| 800 | 1.322 | 25.53 | 27.58 | 20.99 | 70.72 | 5.793 | 25.803 |

Under 30 K the mesh is too coarse for the few modes that count. By 900 K the strain from warming has passed 1.7% in the mean or 3% in one direction, and a theory of first order gives no value.

#### The quasi-harmonic approximation over volume

At each of these volumes the cell's shape and the atoms were relaxed in the static potential, and the phonons were calculated again. Energies are in meV per atom, the static one being measured from the static minimum.

| Change (%) | Volume (Å³/atom) | Static energy | Static pressure (GPa) | Lowest mode (THz) | Mean (THz) | Phonons' free energy at 0 K | 300 K | 600 K | 900 K | In the fit |
| --- | --- | --- | --- | --- | --- | --- | --- | --- | --- | --- |
| −3.5 | 20.543 | 3.07 | 1.371 | 0.21i | 8.475 | 52.57 | −2.39 | −127.78 | −290.65 | yes |
| −2.0 | 20.862 | 0.97 | 0.747 | 0.23i | 8.389 | 52.04 | −3.99 | −130.80 | −295.13 | yes |
| −1.0 | 21.075 | 0.24 | 0.362 | 0.24i | 8.334 | 51.70 | −5.05 | −132.80 | −298.08 | yes |
| 0.0 | 21.288 | 0.00 | 0.000 | 0.25i | 8.280 | 51.36 | −6.12 | −134.82 | −301.08 | yes |
| 1.0 | 21.501 | 0.23 | −0.339 | 0.27i | 8.227 | 51.04 | −7.20 | −136.87 | −304.12 | yes |
| 2.0 | 21.714 | 0.89 | −0.655 | 0.29i | 8.176 | 50.72 | −8.26 | −138.88 | −307.10 | yes |
| 3.5 | 22.033 | 2.64 | −1.090 | 0.31i | 8.102 | 50.26 | −9.87 | −141.94 | −311.63 | yes |
| 5.0 | 22.352 | 5.21 | −1.480 | 0.32i | 8.032 | 49.83 | −11.37 | −144.80 | −315.88 | yes |
| 7.0 | 22.778 | 9.76 | −1.937 | 0.32i | 7.942 | 49.27 | −13.52 | −148.92 | −322.00 | yes |
| 9.5 | 23.310 | 17.03 | −2.418 | 0.36i | 7.837 | 48.62 | −16.17 | −153.97 | −329.46 | no |

Modes that are imaginary or under 0.1 THz are left out of the sums, and take their entropy with them. So the fit uses the longest run of volumes round the static one in which a real lowest mode keeps a third of its frequency, the share that is left out changes by under 0.05%, the cell relaxed, and the results lie on smooth curves.

The static energy is fitted by a third-order Birch–Murnaghan curve, which gives the calculated pressures within 0.01 GPa, and the phonons' free energy by a parabola, which misses it at 300 K by at most 0.043 meV per atom. Their sum F is least at the equilibrium volume. There B = V·∂²F/∂V², α = (∂s/∂V)/B with s the entropy, and Cp = Cv + T·V·B·α².

| T (K) | Volume (Å³/atom) | B (GPa) | α volume (10⁻⁶/K) | The same to first order | Cp (J/(K mol of atoms)) |
| --- | --- | --- | --- | --- | --- |
| 0 | 21.4392 | 34.2 | 0.0 | 0.0 | 0.000 |
| 50 | 21.4587 | 33.9 | 39.8 | 38.2 | 8.933 |
| 75 | 21.4839 | 33.6 | 51.4 | 49.2 | 11.924 |
| 100 | 21.5135 | 33.2 | 58.2 | 55.3 | 13.988 |
| 125 | 21.5459 | 32.9 | 62.6 | 59.0 | 15.551 |
| 150 | 21.5805 | 32.6 | 65.7 | 61.4 | 16.792 |
| 200 | 21.6543 | 31.9 | 70.3 | 64.3 | 18.703 |
| 250 | 21.7325 | 31.2 | 73.8 | 66.1 | 20.162 |
| 300 | 21.8141 | 30.4 | 76.8 | 67.3 | 21.327 |
| 350 | 21.8996 | 29.7 | 79.6 | 68.2 | 22.274 |
| 400 | 21.9885 | 29.0 | 82.3 | 68.8 | 23.057 |
| 450 | 22.0807 | 28.2 | 84.9 | 69.3 | 23.717 |
| 500 | 22.1762 | 27.5 | 87.6 | 69.6 | 24.287 |
| 600 | 22.3774 | 26.0 | 93.3 | 70.2 | 25.252 |
| 700 | 22.5942 | 24.4 | 99.5 | 70.5 | 26.090 |

By 800 K the least free energy has left the volumes in the fit, and no value is given.

#### Error bars

The first-order calculation was repeated with a supercell of 144 atoms, a mesh of 6×6×4 and strains of ±1.0%. Its lowest mode is 0.08 THz. At 300 K the two runs give the following.

| Run | α along a (10⁻⁶/K) | along b | along c | α volume | γ = αBV/Cv | Static B (GPa) | Cp (J/(K mol of atoms)) | Entropy (J/(K mol of atoms)) |
| --- | --- | --- | --- | --- | --- | --- | --- | --- |
| Main | 24.53 | 26.52 | 19.74 | 67.31 | 1.47 | 35.01 | 21.17 | 33.01 |
| Repeated | 24.50 | 26.74 | 19.51 | 67.87 | 1.48 | 35.03 | 21.19 | 33.08 |

The fit over volume was repeated without an outer volume.

| Fit | B (GPa) | α volume (10⁻⁶/K) |
| --- | --- | --- |
| All volumes | 30.45 | 76.78 |
| Without the smallest | 30.50 | 76.67 |
| Without the largest | 30.73 | 75.63 |

The potential was tested against r²SCAN+rVV10 in a cell of 48 atoms of ordering F3-1, at rest and with every atom moved at random by about 0.06 Å along each axis, one way and then the opposite way. The part of the forces that changes sign is harmonic, and the part that keeps its sign is anharmonic.

| Part | DFT's rms force (eV/Å) | The potential's over DFT's, by least squares | Rms miss |
| --- | --- | --- | --- |
| Harmonic | 1.6815 | 1.01 | 2% |
| Anharmonic | 0.4493 | 1.02 | 5% |

Scaling each set of constants to match DFT gives a further row. The expansion goes as the cubic constants over the square of the harmonic ones, γ as their plain ratio, B as the harmonic ones, and the entropy as −1.5R times their logarithm.

| Value | Source | Arithmetic | Change |
| --- | --- | --- | --- |
| Volume expansion, first order (10⁻⁶/K) | supercell, mesh and strain | 67.87 − 67.31 | 0.56 |
| Volume expansion, first order (10⁻⁶/K) | the two theories | 76.78 − 67.31 | 9.47 |
| Volume expansion, first order (10⁻⁶/K) | the overall force ratio to DFT | 67.31 × (1.01²/1.02 − 1) | 0.01 |
| Volume expansion, quasi-harmonic over volume (10⁻⁶/K) | the two theories | 67.31 − 76.78 | −9.47 |
| Volume expansion, quasi-harmonic over volume (10⁻⁶/K) | the fit's range | 75.63 − 76.78 | −1.15 |
| Volume expansion, quasi-harmonic over volume (10⁻⁶/K) | the overall force ratio to DFT | 76.78 × (1.01²/1.02 − 1) | 0.01 |
| Grüneisen parameter, αBV/Cv | supercell, mesh and strain | 1.48 − 1.47 | 0.01 |
| Grüneisen parameter, αBV/Cv | the two theories | 9.47 × 0.0218, which is BV/Cv in 10⁶ K | 0.21 |
| Grüneisen parameter, αBV/Cv | the overall force ratio to DFT | 1.47 × (1.01/1.02 − 1) | −0.01 |
| Cp (J/(K mol of atoms)) | supercell, mesh and strain | 21.19 − 21.17 | 0.02 |
| Cp (J/(K mol of atoms)) | the expansion's bar | 2 × 9.49/67.31 × 0.61, which is Cp − Cv | 0.17 |
| Vibrational entropy (J/(K mol of atoms)) | supercell, mesh and strain | 33.08 − 33.01 | 0.07 |
| Vibrational entropy (J/(K mol of atoms)) | the overall force ratio to DFT | 1.5R × ln 1.01 | 0.12 |
| Static bulk modulus (GPa) | supercell, mesh and strain | 35.03 − 35.01 | 0.02 |
| Static bulk modulus (GPa) | the overall force ratio to DFT | 35.01 × (1/1.01 − 1) | −0.35 |
| Bulk modulus, quasi-harmonic over volume (GPa) | the fit's range | 30.73 − 30.45 | 0.28 |
| Bulk modulus, quasi-harmonic over volume (GPa) | the overall force ratio to DFT | 30.45 × (1/1.01 − 1) | −0.30 |

A value's bar is the root of the sum of the squares of its changes, and at least one in the last place that is printed.

### Ordering F3-36

The ordering (P1, 48 atoms) was taken from DFT and relaxed again in the learned potential, since phonons need a structure at rest in the forces that are used. Its volume went from 21.199 to 21.220 Å³ per atom, a change of 0.1%, and the furthest that an atom moved within the cell was 0.070 Å. The conventional cell is then a = 8.978, b = 10.574 and c = 12.208 Å, with α = 103.3°, β = 91.2° and γ = 114.3°.

The force constants come from moving each of the 48 atoms of the primitive cell by ±0.02 Å along three axes, in a supercell of 2016 atoms whose shortest repeat is 36.7 Å. On a mesh of 8×8×6 wave vectors, which avoids Γ, the frequencies reach 30.88 THz and average 8.26 THz. The lowest is 0.10 THz, so none is imaginary.

The mesh's modes are spread as follows, per atom of the crystal. Each mode is divided among the elements by their shares of its kinetic energy.

| Frequency (THz) | All | O | Na | P | V | As | Nb | Cs |
| --- | --- | --- | --- | --- | --- | --- | --- | --- |
| 0.00 to 1.03 | 0.1092 | 0.0129 | 0.0016 | 0.0008 | 0.0016 | 0.0015 | 0.0035 | 0.0873 |
| 1.03 to 2.06 | 0.5493 | 0.0473 | 0.0045 | 0.0017 | 0.0055 | 0.0054 | 0.0120 | 0.4728 |
| 2.06 to 3.09 | 0.4584 | 0.1133 | 0.0096 | 0.0021 | 0.0121 | 0.0095 | 0.0222 | 0.2897 |
| 3.09 to 4.12 | 0.3596 | 0.2261 | 0.0105 | 0.0051 | 0.0203 | 0.0096 | 0.0260 | 0.0620 |
| 4.12 to 5.15 | 0.2110 | 0.1428 | 0.0079 | 0.0091 | 0.0131 | 0.0070 | 0.0094 | 0.0219 |
| 5.15 to 6.18 | 0.0489 | 0.0079 | 0.0374 | 0.0002 | 0.0011 | 0.0007 | 0.0005 | 0.0011 |
| 6.18 to 7.21 | 0.1253 | 0.0214 | 0.0975 | 0.0008 | 0.0012 | 0.0006 | 0.0025 | 0.0013 |
| 7.21 to 8.23 | 0.0132 | 0.0021 | 0.0100 | 0.0000 | 0.0003 | 0.0005 | 0.0002 | 0.0001 |
| 8.23 to 9.26 | 0.1556 | 0.1382 | 0.0031 | 0.0001 | 0.0004 | 0.0002 | 0.0132 | 0.0004 |
| 9.26 to 10.29 | 0.1777 | 0.1619 | 0.0036 | 0.0001 | 0.0018 | 0.0005 | 0.0094 | 0.0004 |
| 10.29 to 11.32 | 0.1045 | 0.0838 | 0.0005 | 0.0000 | 0.0196 | 0.0003 | 0.0001 | 0.0002 |
| 11.32 to 12.35 | 0.1025 | 0.0880 | 0.0007 | 0.0001 | 0.0040 | 0.0096 | 0.0001 | 0.0001 |
| 12.35 to 13.38 | 0.0221 | 0.0176 | 0.0002 | 0.0000 | 0.0000 | 0.0043 | 0.0000 | 0.0000 |
| 16.47 to 17.50 | 0.0625 | 0.0479 | 0.0001 | 0.0145 | 0.0000 | 0.0000 | 0.0000 | 0.0000 |
| 21.62 to 22.65 | 0.1037 | 0.0812 | 0.0000 | 0.0000 | 0.0015 | 0.0002 | 0.0207 | 0.0000 |
| 22.65 to 23.67 | 0.0469 | 0.0341 | 0.0000 | 0.0000 | 0.0085 | 0.0003 | 0.0040 | 0.0000 |
| 23.67 to 24.70 | 0.1493 | 0.1175 | 0.0001 | 0.0001 | 0.0234 | 0.0075 | 0.0007 | 0.0000 |
| 24.70 to 25.73 | 0.1168 | 0.1007 | 0.0001 | 0.0001 | 0.0104 | 0.0050 | 0.0005 | 0.0000 |
| 26.76 to 27.79 | 0.0208 | 0.0208 | 0.0000 | 0.0000 | 0.0000 | 0.0000 | 0.0000 | 0.0000 |
| 29.85 to 30.88 | 0.0625 | 0.0347 | 0.0000 | 0.0277 | 0.0001 | 0.0000 | 0.0000 | 0.0000 |

#### Heat capacity and entropy

With x = hν/kT, a mode adds k·x²eˣ/(eˣ − 1)² to the heat capacity, k[x/(eˣ − 1) − ln(1 − e⁻ˣ)] to the entropy, and hν/2 + kT ln(1 − e⁻ˣ) to the free energy. These are averaged over the mesh, and given per atom. The mean square frequency is 136.43 THz², which corresponds to a Debye temperature of (h/k)·√(5⟨ν²⟩/3) = 724 K.

| T (K) | Free energy (meV) | Energy (meV) | Entropy (k) | Cv (k) | Cv (J/(g K)) |
| --- | --- | --- | --- | --- | --- |
| 0 | 51.27 | 51.27 | 0.0000 | 0.0000 | 0.0000 |
| 30 | 51.01 | 51.84 | 0.3209 | 0.6074 | 0.0854 |
| 40 | 50.64 | 52.47 | 0.5309 | 0.8562 | 0.1203 |
| 50 | 50.09 | 53.30 | 0.7444 | 1.0574 | 0.1486 |
| 75 | 47.94 | 55.99 | 1.2463 | 1.4154 | 0.1989 |
| 100 | 44.77 | 59.32 | 1.6888 | 1.6594 | 0.2332 |
| 125 | 40.70 | 63.10 | 2.0795 | 1.8409 | 0.2587 |
| 150 | 35.84 | 67.22 | 2.4281 | 1.9827 | 0.2786 |
| 200 | 24.04 | 76.25 | 3.0294 | 2.1959 | 0.3086 |
| 250 | 9.86 | 86.07 | 3.5372 | 2.3535 | 0.3307 |
| 300 | −6.35 | 96.48 | 3.9774 | 2.4749 | 0.3478 |
| 350 | −24.34 | 107.36 | 4.3663 | 2.5693 | 0.3610 |
| 400 | −43.91 | 118.59 | 4.7144 | 2.6430 | 0.3714 |
| 450 | −64.92 | 130.11 | 5.0292 | 2.7008 | 0.3795 |
| 500 | −87.21 | 141.85 | 5.3162 | 2.7467 | 0.3860 |
| 600 | −135.27 | 165.82 | 5.8233 | 2.8130 | 0.3953 |
| 700 | −187.37 | 190.27 | 6.2605 | 2.8572 | 0.4015 |
| 800 | −243.01 | 215.03 | 6.6441 | 2.8878 | 0.4058 |
| 900 | −301.76 | 240.01 | 6.9856 | 2.9097 | 0.4089 |
| 1000 | −363.31 | 265.16 | 7.2930 | 2.9259 | 0.4111 |

#### Stiffness

The cell was strained by ±0.6% in each of the six Voigt directions, with shears as engineering strains, and its atoms were relaxed each time. x, y and z are the Cartesian axes in which the conventional cell's unit vectors are a = (1.000, 0.000, 0.000), b = (−0.412, 0.911, 0.000), c = (−0.021, −0.263, 0.965). Stresses are in GPa, and positive in tension.

| Strain | xx | yy | zz | yz | xz | xy | Energy (meV/atom) | Largest shift (Å) |
| --- | --- | --- | --- | --- | --- | --- | --- | --- |
| +xx | 0.235 | 0.170 | 0.172 | 0.007 | −0.005 | 0.007 | 0.096 | 0.038 |
| −xx | −0.242 | −0.177 | −0.179 | −0.007 | 0.006 | −0.009 | 0.097 | 0.043 |
| +yy | 0.170 | 0.315 | 0.139 | 0.026 | 0.001 | 0.009 | 0.128 | 0.022 |
| −yy | −0.177 | −0.327 | −0.148 | −0.023 | −0.002 | −0.010 | 0.131 | 0.022 |
| +zz | 0.172 | 0.140 | 0.321 | −0.009 | 0.018 | −0.003 | 0.130 | 0.016 |
| −zz | −0.180 | −0.147 | −0.335 | 0.009 | −0.021 | 0.002 | 0.134 | 0.016 |
| +yz | 0.006 | 0.024 | −0.010 | 0.071 | −0.006 | −0.002 | 0.030 | 0.019 |
| −yz | −0.007 | −0.026 | 0.008 | −0.070 | 0.005 | 0.002 | 0.029 | 0.019 |
| +xz | −0.005 | 0.001 | 0.019 | −0.005 | 0.109 | 0.006 | 0.045 | 0.039 |
| −xz | 0.005 | −0.002 | −0.020 | 0.006 | −0.111 | −0.006 | 0.046 | 0.035 |
| +xy | 0.007 | 0.009 | −0.003 | −0.002 | 0.006 | 0.109 | 0.045 | 0.015 |
| −xy | −0.008 | −0.011 | 0.002 | 0.002 | −0.006 | −0.109 | 0.045 | 0.015 |

Each column of the stiffness is the difference between two such stresses over 0.012. So C₁₁ = (0.235 − (−0.242))/0.012 = 39.8 GPa. Making the matrix symmetric and giving it the relaxed structure's symmetry changes no entry by more than 0.1 GPa.

| C (GPa) | xx | yy | zz | yz | xz | xy |
| --- | --- | --- | --- | --- | --- | --- |
| xx | 39.8 | 28.9 | 29.3 | 1.1 | −0.9 | 1.3 |
| yy | 28.9 | 53.6 | 23.9 | 4.1 | 0.3 | 1.6 |
| zz | 29.3 | 23.9 | 54.7 | −1.5 | 3.2 | −0.4 |
| yz | 1.1 | 4.1 | −1.5 | 11.8 | −0.9 | −0.3 |
| xz | −0.9 | 0.3 | 3.2 | −0.9 | 18.4 | 1.0 |
| xy | 1.3 | 1.6 | −0.4 | −0.3 | 1.0 | 18.2 |

Its least eigenvalue is 10.8 GPa, so it resists every strain. Its inverse is the compliance S, and one over the sum of S's upper left nine entries is the static bulk modulus under even pressure, 34.0 GPa.

#### Grüneisen parameters

The force constants were calculated again in each of the twelve strained cells. A mode with eigenvector e and angular frequency ω then has γᵢ = −⟨e|∂D/∂εᵢ|e⟩/(2ω²) = −∂ln ω/∂εᵢ, where D is the dynamical matrix, and its volume parameter is the mean of γ along x, y and z. The optical modes at Γ are these. Modes within 0.005 THz share their mean. No separate long-range electric term is added to the phonons, so the splitting of longitudinal from transverse optical modes is missing at Γ and rough near it.

| Mode | THz | Mostly | γ xx | γ yy | γ zz | γ volume |
| --- | --- | --- | --- | --- | --- | --- |
| 4 | 0.75 | Cs 81% | −0.64 | 0.85 | 0.21 | 0.14 |
| 5 | 0.85 | Cs 86% | −2.53 | 4.50 | 1.61 | 1.19 |
| 6 | 0.98 | Cs 83% | −1.23 | 2.62 | 2.35 | 1.25 |
| 7 | 1.03 | Cs 85% | 0.43 | 1.43 | 3.87 | 1.91 |
| 8 | 1.10 | Cs 86% | 1.90 | 2.06 | 2.39 | 2.11 |
| 9 | 1.17 | Cs 86% | 2.06 | 1.62 | 1.69 | 1.79 |
| 10 | 1.26 | Cs 81% | 1.20 | 3.11 | 1.39 | 1.90 |
| 11 | 1.28 | Cs 75% | 0.00 | 1.97 | 2.73 | 1.57 |
| 12 | 1.34 | Cs 90% | 1.66 | 2.98 | 2.58 | 2.41 |
| 13 | 1.38 | Cs 84% | 1.89 | 1.98 | 2.53 | 2.13 |
| 14 | 1.41 | Cs 91% | 1.70 | 2.44 | 2.55 | 2.23 |
| 15 | 1.44 | Cs 83% | 1.75 | 2.53 | 3.40 | 2.56 |
| 16 | 1.54 | Cs 89% | 1.38 | 2.79 | 2.44 | 2.20 |
| 17 | 1.54 | Cs 89% | 1.38 | 2.79 | 2.44 | 2.20 |
| 18 | 1.57 | Cs 89% | 1.26 | 2.21 | 2.23 | 1.90 |
| 19 | 1.63 | Cs 88% | 1.76 | 3.50 | 2.42 | 2.56 |
| 20 | 1.67 | Cs 95% | 1.68 | 2.62 | 2.71 | 2.33 |
| 21 | 1.73 | Cs 88% | 2.44 | 1.94 | 2.18 | 2.19 |
| 22 | 1.74 | Cs 82% | 1.14 | 1.40 | 1.93 | 1.49 |
| 23 | 1.76 | Cs 85% | 1.78 | 1.75 | 2.00 | 1.84 |
| 24 | 1.83 | Cs 88% | 1.86 | 2.73 | 2.12 | 2.24 |
| 25 | 1.87 | Cs 82% | 1.40 | 1.43 | 1.96 | 1.60 |
| 26 | 1.88 | Cs 89% | 1.26 | 2.46 | 1.96 | 1.90 |
| 27 | 1.92 | Cs 86% | 1.42 | 1.72 | 1.78 | 1.64 |
| 28 | 1.95 | Cs 87% | 1.50 | 2.08 | 2.28 | 1.95 |
| 29 | 1.97 | Cs 87% | 1.54 | 1.46 | 1.39 | 1.46 |
| 30 | 1.98 | Cs 89% | 1.83 | 2.04 | 2.25 | 2.04 |
| 31 | 2.04 | Cs 78% | 1.02 | 1.57 | 2.54 | 1.71 |
| 32 | 2.08 | Cs 89% | 1.27 | 1.72 | 2.08 | 1.69 |
| 33 | 2.10 | Cs 88% | 1.32 | 1.64 | 1.45 | 1.47 |
| 34 | 2.14 | Cs 85% | 1.00 | 1.12 | 1.12 | 1.08 |
| 35 | 2.19 | Cs 85% | 0.79 | 2.17 | 1.63 | 1.53 |
| 36 | 2.21 | Cs 87% | 1.87 | 1.31 | 2.17 | 1.78 |
| 37 | 2.29 | Cs 82% | 1.39 | 1.68 | 2.06 | 1.71 |
| 38 | 2.30 | Cs 81% | 1.18 | 1.62 | 1.50 | 1.43 |
| 39 | 2.32 | Cs 83% | 1.39 | 1.77 | 1.80 | 1.65 |
| 40 | 2.45 | Cs 59% | 1.95 | 2.15 | 2.29 | 2.13 |
| 41 | 2.45 | Cs 74% | 1.13 | 1.69 | 2.46 | 1.76 |
| 42 | 2.51 | Cs 60% | 1.41 | 2.19 | 3.04 | 2.21 |
| 43 | 2.54 | Cs 76% | 1.58 | 1.90 | 2.10 | 1.86 |
| 44 | 2.55 | Cs 72% | 2.07 | 1.73 | 2.55 | 2.12 |
| 45 | 2.58 | Cs 78% | 2.38 | 2.15 | 2.02 | 2.18 |
| 46 | 2.63 | Cs 48% | 1.89 | 2.35 | 2.95 | 2.40 |
| 47 | 2.65 | Cs 44% | 1.57 | 1.92 | 2.55 | 2.01 |
| 48 | 2.77 | Cs 43% | 1.92 | 1.86 | 2.42 | 2.06 |
| 49 | 2.82 | O 44% | 0.88 | 1.53 | 2.45 | 1.62 |
| 50 | 2.89 | Cs 54% | 1.87 | 2.11 | 1.91 | 1.96 |
| 51 | 2.92 | Cs 41% | 2.31 | 1.92 | 1.97 | 2.07 |
| 52 | 2.95 | Cs 47% | 1.34 | 2.45 | 1.91 | 1.90 |
| 53 | 2.97 | O 44% | 2.36 | 2.25 | 1.47 | 2.03 |
| 54 | 3.07 | Cs 36% | 1.77 | 2.05 | 1.62 | 1.81 |
| 55 | 3.11 | O 60% | 1.02 | 1.94 | 2.61 | 1.86 |
| 56 | 3.17 | O 45% | 1.32 | 2.31 | 2.31 | 1.98 |
| 57 | 3.25 | O 59% | 2.35 | 1.79 | 2.23 | 2.12 |
| 58 | 3.28 | O 62% | 1.88 | 2.10 | 2.42 | 2.13 |
| 59 | 3.35 | O 41% | 4.94 | 1.42 | 1.59 | 2.65 |
| 60 | 3.43 | O 64% | 1.83 | 2.37 | 1.70 | 1.97 |
| 61 | 3.48 | O 61% | 1.65 | 2.22 | 2.04 | 1.97 |
| 62 | 3.52 | O 67% | 1.75 | 2.05 | 2.56 | 2.12 |
| 63 | 3.54 | O 60% | 2.07 | 2.08 | 2.56 | 2.24 |
| 64 | 3.64 | O 69% | 1.58 | 2.37 | 1.37 | 1.77 |
| 65 | 3.74 | O 61% | 1.97 | 1.94 | 1.96 | 1.96 |
| 66 | 3.78 | O 62% | 2.22 | 1.52 | 2.24 | 1.99 |
| 67 | 3.83 | O 72% | 1.79 | 1.89 | 2.13 | 1.94 |
| 68 | 3.89 | O 73% | 2.00 | 1.65 | 1.46 | 1.70 |
| 69 | 3.95 | O 74% | 2.04 | 1.46 | 2.12 | 1.87 |
| 70 | 3.99 | O 67% | 1.67 | 1.99 | 1.99 | 1.88 |
| 71 | 4.04 | O 80% | 1.44 | 1.67 | 1.40 | 1.51 |
| 72 | 4.14 | O 75% | 1.48 | 1.51 | 1.54 | 1.51 |
| 73 | 4.23 | O 78% | 1.66 | 1.37 | 1.91 | 1.65 |
| 74 | 4.26 | O 64% | 1.68 | 1.75 | 1.81 | 1.74 |
| 75 | 4.27 | O 57% | 1.80 | 1.73 | 1.58 | 1.70 |
| 76 | 4.38 | O 66% | 1.11 | 1.48 | 1.92 | 1.50 |
| 77 | 4.46 | O 71% | 1.76 | 1.34 | 1.73 | 1.61 |
| 78 | 4.60 | O 63% | 1.35 | 1.55 | 1.18 | 1.36 |
| 79 | 4.72 | O 67% | 1.62 | 1.61 | 2.36 | 1.87 |
| 80 | 4.83 | O 70% | 2.31 | 1.90 | 1.86 | 2.02 |
| 81 | 4.91 | O 75% | 1.84 | 2.36 | 1.57 | 1.92 |
| 82 | 5.43 | Na 77% | 0.36 | 1.56 | 1.76 | 1.22 |
| 83 | 5.83 | Na 78% | 0.62 | 1.76 | 1.33 | 1.24 |
| 84 | 6.13 | Na 80% | 1.65 | 2.20 | 0.85 | 1.57 |
| 85 | 6.27 | Na 80% | 1.04 | 1.80 | 2.04 | 1.62 |
| 86 | 6.40 | Na 76% | 0.49 | 2.15 | 1.63 | 1.42 |
| 87 | 6.65 | Na 78% | 1.36 | 0.74 | 2.22 | 1.44 |
| 88 | 6.75 | Na 80% | 1.31 | 0.75 | 2.15 | 1.40 |
| 89 | 7.03 | Na 82% | 1.48 | 2.30 | 1.53 | 1.77 |
| 90 | 7.18 | Na 79% | 1.25 | 1.06 | 1.98 | 1.43 |
| 91 | 8.39 | O 92% | 0.07 | 0.14 | 0.19 | 0.13 |
| 92 | 8.46 | O 91% | 0.18 | 0.00 | 0.19 | 0.12 |
| 93 | 8.72 | O 87% | 0.15 | 0.03 | 0.13 | 0.10 |
| 94 | 8.90 | O 96% | 0.55 | 0.22 | 0.33 | 0.37 |
| 95 | 8.97 | O 92% | 0.21 | 0.39 | 0.42 | 0.34 |
| 96 | 9.03 | O 82% | 0.23 | −0.07 | 0.22 | 0.13 |
| 97 | 9.14 | O 82% | 0.35 | 0.18 | 0.11 | 0.21 |
| 98 | 9.27 | O 94% | 0.08 | 0.35 | 0.44 | 0.29 |
| 99 | 9.35 | O 81% | 0.17 | 0.44 | 0.17 | 0.26 |
| 100 | 9.49 | O 82% | 0.17 | 0.29 | 0.55 | 0.34 |
| 101 | 9.50 | O 82% | 0.30 | 0.26 | 0.21 | 0.26 |
| 102 | 9.62 | O 98% | 0.36 | 0.36 | 0.37 | 0.36 |
| 103 | 9.82 | O 97% | 0.47 | 0.30 | 0.36 | 0.37 |
| 104 | 9.93 | O 91% | 0.34 | 0.38 | 0.39 | 0.37 |
| 105 | 9.99 | O 96% | 0.20 | 0.41 | 0.61 | 0.41 |
| 106 | 10.13 | O 96% | 0.48 | 0.32 | 0.44 | 0.41 |
| 107 | 10.57 | O 79% | 0.08 | 0.19 | 0.17 | 0.15 |
| 108 | 10.88 | O 79% | 0.17 | 0.17 | 0.27 | 0.20 |
| 109 | 10.97 | O 81% | 0.24 | 0.16 | 0.20 | 0.20 |
| 110 | 11.09 | O 81% | 0.31 | 0.23 | 0.40 | 0.31 |
| 111 | 11.12 | O 81% | 0.37 | 0.34 | 0.27 | 0.33 |
| 112 | 11.38 | O 80% | 0.27 | 0.30 | 0.30 | 0.29 |
| 113 | 11.79 | O 77% | 0.02 | 0.12 | 0.25 | 0.13 |
| 114 | 11.83 | O 86% | 0.21 | 0.27 | 0.07 | 0.18 |
| 115 | 12.01 | O 88% | 0.23 | 0.24 | 0.08 | 0.18 |
| 116 | 12.36 | O 98% | 0.19 | 0.22 | 0.35 | 0.25 |
| 117 | 12.60 | O 77% | 0.26 | 0.19 | 0.27 | 0.24 |
| 118 | 16.64 | O 77% | 0.18 | 0.15 | 0.02 | 0.12 |
| 119 | 16.78 | O 77% | 0.12 | 0.14 | 0.17 | 0.14 |
| 120 | 17.10 | O 76% | 0.18 | 0.13 | 0.31 | 0.21 |
| 121 | 21.80 | O 79% | 0.38 | 0.37 | 0.37 | 0.38 |
| 122 | 21.87 | O 78% | 0.33 | 0.44 | 0.32 | 0.36 |
| 123 | 22.00 | O 78% | 0.43 | 0.34 | 0.40 | 0.39 |
| 124 | 22.09 | O 79% | 0.25 | 0.43 | 0.31 | 0.33 |
| 125 | 22.52 | O 78% | 0.30 | 0.58 | 0.42 | 0.43 |
| 126 | 22.65 | O 79% | 0.40 | 0.49 | 0.50 | 0.46 |
| 127 | 23.26 | O 67% | 0.37 | 0.42 | 0.28 | 0.35 |
| 128 | 23.60 | O 69% | 0.36 | 0.39 | 0.43 | 0.40 |
| 129 | 23.90 | O 75% | 0.34 | 0.21 | 0.32 | 0.29 |
| 130 | 23.98 | O 68% | 0.31 | 0.34 | 0.37 | 0.34 |
| 131 | 24.22 | O 71% | 0.22 | 0.35 | 0.34 | 0.30 |
| 132 | 24.32 | O 83% | 0.22 | 0.29 | 0.28 | 0.26 |
| 133 | 24.50 | O 75% | 0.29 | 0.32 | 0.23 | 0.28 |
| 134 | 24.53 | O 91% | 0.24 | 0.39 | 0.28 | 0.30 |
| 135 | 24.66 | O 87% | 0.26 | 0.38 | 0.31 | 0.32 |
| 136 | 24.72 | O 86% | 0.24 | 0.38 | 0.41 | 0.35 |
| 137 | 24.81 | O 98% | 0.36 | 0.34 | 0.32 | 0.34 |
| 138 | 24.91 | O 87% | 0.23 | 0.35 | 0.42 | 0.33 |
| 139 | 25.05 | O 97% | 0.27 | 0.48 | 0.37 | 0.37 |
| 140 | 25.31 | O 76% | 0.32 | 0.35 | 0.40 | 0.36 |
| 141 | 27.75 | O 100% | 0.27 | 0.24 | 0.35 | 0.29 |
| 142 | 30.13 | O 56% | 0.20 | 0.20 | 0.36 | 0.25 |
| 143 | 30.28 | O 55% | 0.27 | 0.32 | 0.29 | 0.30 |
| 144 | 30.49 | O 55% | 0.37 | 0.27 | 0.28 | 0.31 |

Over the whole mesh, with the branches numbered by frequency at each wave vector:

| Branch | Range (THz) | Mean γ | Its standard deviation | Heat capacity at 300 K (k) | Mostly |
| --- | --- | --- | --- | --- | --- |
| 1 | 0.10 to 0.71 | 1.51 | 1.21 | 0.999 | Cs 75% |
| 2 | 0.18 to 0.85 | 1.16 | 0.54 | 0.999 | Cs 78% |
| 3 | 0.37 to 0.90 | 1.74 | 0.83 | 0.999 | Cs 82% |
| 4 | 0.74 to 1.01 | 1.73 | 0.71 | 0.998 | Cs 82% |
| 5 | 0.83 to 1.07 | 1.70 | 0.51 | 0.998 | Cs 82% |
| 6 | 0.94 to 1.13 | 1.97 | 0.46 | 0.998 | Cs 83% |
| 7 | 1.02 to 1.18 | 2.01 | 0.35 | 0.997 | Cs 84% |
| 8 | 1.09 to 1.22 | 2.04 | 0.31 | 0.997 | Cs 84% |
| 9 | 1.16 to 1.29 | 1.97 | 0.27 | 0.997 | Cs 84% |
| 10 | 1.21 to 1.33 | 2.11 | 0.27 | 0.997 | Cs 85% |
| 11 | 1.26 to 1.36 | 2.11 | 0.24 | 0.996 | Cs 86% |
| 12 | 1.32 to 1.40 | 2.12 | 0.24 | 0.996 | Cs 86% |
| 13 | 1.35 to 1.45 | 2.14 | 0.26 | 0.996 | Cs 86% |
| 14 | 1.39 to 1.49 | 2.10 | 0.26 | 0.996 | Cs 86% |
| 15 | 1.44 to 1.53 | 2.10 | 0.21 | 0.995 | Cs 86% |
| 16 | 1.48 to 1.55 | 2.15 | 0.22 | 0.995 | Cs 87% |
| 17 | 1.51 to 1.61 | 2.12 | 0.19 | 0.995 | Cs 87% |
| 18 | 1.55 to 1.61 | 2.13 | 0.18 | 0.995 | Cs 87% |
| 19 | 1.58 to 1.66 | 2.10 | 0.20 | 0.994 | Cs 87% |
| 20 | 1.62 to 1.69 | 2.06 | 0.21 | 0.994 | Cs 87% |
| 21 | 1.65 to 1.73 | 1.99 | 0.18 | 0.994 | Cs 87% |
| 22 | 1.69 to 1.76 | 2.01 | 0.18 | 0.994 | Cs 87% |
| 23 | 1.72 to 1.80 | 2.01 | 0.17 | 0.993 | Cs 87% |
| 24 | 1.75 to 1.83 | 1.98 | 0.19 | 0.993 | Cs 87% |
| 25 | 1.77 to 1.87 | 1.98 | 0.21 | 0.993 | Cs 87% |
| 26 | 1.81 to 1.90 | 1.96 | 0.17 | 0.993 | Cs 87% |
| 27 | 1.83 to 1.92 | 1.92 | 0.20 | 0.992 | Cs 87% |
| 28 | 1.87 to 1.95 | 1.86 | 0.17 | 0.992 | Cs 86% |
| 29 | 1.91 to 1.98 | 1.84 | 0.15 | 0.992 | Cs 87% |
| 30 | 1.94 to 2.01 | 1.75 | 0.15 | 0.992 | Cs 87% |
| 31 | 1.97 to 2.06 | 1.72 | 0.17 | 0.991 | Cs 86% |
| 32 | 2.00 to 2.11 | 1.74 | 0.15 | 0.991 | Cs 86% |
| 33 | 2.06 to 2.14 | 1.69 | 0.17 | 0.991 | Cs 86% |
| 34 | 2.09 to 2.18 | 1.69 | 0.15 | 0.990 | Cs 84% |
| 35 | 2.12 to 2.21 | 1.66 | 0.14 | 0.990 | Cs 84% |
| 36 | 2.17 to 2.27 | 1.73 | 0.14 | 0.990 | Cs 83% |
| 37 | 2.21 to 2.31 | 1.71 | 0.17 | 0.989 | Cs 81% |
| 38 | 2.25 to 2.36 | 1.71 | 0.15 | 0.989 | Cs 80% |
| 39 | 2.28 to 2.43 | 1.74 | 0.14 | 0.988 | Cs 79% |
| 40 | 2.33 to 2.48 | 1.81 | 0.17 | 0.988 | Cs 77% |
| 41 | 2.37 to 2.53 | 1.84 | 0.15 | 0.987 | Cs 76% |
| 42 | 2.43 to 2.56 | 1.84 | 0.17 | 0.987 | Cs 75% |
| 43 | 2.49 to 2.61 | 1.99 | 0.21 | 0.986 | Cs 68% |
| 44 | 2.55 to 2.66 | 2.07 | 0.19 | 0.986 | Cs 64% |
| 45 | 2.59 to 2.74 | 2.05 | 0.18 | 0.985 | Cs 59% |
| 46 | 2.63 to 2.76 | 2.07 | 0.19 | 0.985 | Cs 54% |
| 47 | 2.67 to 2.80 | 2.05 | 0.16 | 0.984 | Cs 49% |
| 48 | 2.74 to 2.84 | 2.01 | 0.12 | 0.983 | Cs 48% |
| 49 | 2.79 to 2.90 | 2.01 | 0.18 | 0.983 | Cs 41% |
| 50 | 2.86 to 2.93 | 1.95 | 0.12 | 0.982 | Cs 41% |
| 51 | 2.90 to 2.98 | 1.90 | 0.13 | 0.982 | O 42% |
| 52 | 2.93 to 3.05 | 1.88 | 0.14 | 0.981 | O 45% |
| 53 | 2.97 to 3.08 | 1.91 | 0.12 | 0.981 | O 46% |
| 54 | 3.02 to 3.13 | 1.91 | 0.11 | 0.980 | O 45% |
| 55 | 3.07 to 3.19 | 1.86 | 0.13 | 0.979 | O 45% |
| 56 | 3.14 to 3.26 | 1.80 | 0.10 | 0.978 | O 53% |
| 57 | 3.20 to 3.35 | 1.89 | 0.17 | 0.977 | O 60% |
| 58 | 3.27 to 3.41 | 2.04 | 0.14 | 0.977 | O 61% |
| 59 | 3.33 to 3.48 | 2.18 | 0.15 | 0.976 | O 53% |
| 60 | 3.35 to 3.51 | 2.15 | 0.13 | 0.975 | O 58% |
| 61 | 3.46 to 3.57 | 2.11 | 0.12 | 0.974 | O 61% |
| 62 | 3.52 to 3.66 | 2.02 | 0.13 | 0.973 | O 65% |
| 63 | 3.55 to 3.70 | 1.94 | 0.10 | 0.972 | O 68% |
| 64 | 3.63 to 3.75 | 1.88 | 0.15 | 0.971 | O 69% |
| 65 | 3.70 to 3.83 | 1.83 | 0.13 | 0.970 | O 66% |
| 66 | 3.75 to 3.88 | 1.81 | 0.14 | 0.970 | O 67% |
| 67 | 3.81 to 3.93 | 1.82 | 0.11 | 0.969 | O 68% |
| 68 | 3.84 to 3.96 | 1.77 | 0.10 | 0.968 | O 70% |
| 69 | 3.90 to 4.02 | 1.73 | 0.09 | 0.967 | O 71% |
| 70 | 3.99 to 4.07 | 1.70 | 0.13 | 0.966 | O 71% |
| 71 | 4.04 to 4.17 | 1.67 | 0.09 | 0.965 | O 71% |
| 72 | 4.09 to 4.22 | 1.66 | 0.09 | 0.964 | O 72% |
| 73 | 4.16 to 4.27 | 1.73 | 0.05 | 0.963 | O 73% |
| 74 | 4.22 to 4.35 | 1.64 | 0.08 | 0.962 | O 70% |
| 75 | 4.28 to 4.43 | 1.67 | 0.08 | 0.960 | O 67% |
| 76 | 4.38 to 4.50 | 1.60 | 0.07 | 0.959 | O 67% |
| 77 | 4.46 to 4.61 | 1.59 | 0.07 | 0.957 | O 65% |
| 78 | 4.56 to 4.71 | 1.59 | 0.08 | 0.955 | O 64% |
| 79 | 4.70 to 4.84 | 1.78 | 0.06 | 0.953 | O 66% |
| 80 | 4.85 to 4.97 | 1.86 | 0.06 | 0.950 | O 67% |
| 81 | 4.92 to 5.12 | 1.77 | 0.06 | 0.947 | O 64% |
| 82 | 5.42 to 5.64 | 1.21 | 0.06 | 0.937 | Na 74% |
| 83 | 5.77 to 5.89 | 1.19 | 0.04 | 0.931 | Na 78% |
| 84 | 6.13 to 6.26 | 1.67 | 0.16 | 0.922 | Na 78% |
| 85 | 6.26 to 6.38 | 1.57 | 0.12 | 0.919 | Na 79% |
| 86 | 6.39 to 6.56 | 1.23 | 0.08 | 0.916 | Na 74% |
| 87 | 6.65 to 6.74 | 1.37 | 0.09 | 0.910 | Na 79% |
| 88 | 6.73 to 6.90 | 1.52 | 0.10 | 0.907 | Na 78% |
| 89 | 7.03 to 7.14 | 1.66 | 0.07 | 0.900 | Na 80% |
| 90 | 7.16 to 7.42 | 1.42 | 0.05 | 0.895 | Na 77% |
| 91 | 8.39 to 8.48 | 0.19 | 0.02 | 0.861 | O 95% |
| 92 | 8.46 to 8.53 | 0.06 | 0.04 | 0.859 | O 85% |
| 93 | 8.61 to 8.72 | 0.17 | 0.07 | 0.854 | O 91% |
| 94 | 8.67 to 8.92 | 0.31 | 0.05 | 0.850 | O 95% |
| 95 | 8.94 to 9.00 | 0.24 | 0.13 | 0.845 | O 89% |
| 96 | 9.02 to 9.11 | 0.22 | 0.07 | 0.842 | O 84% |
| 97 | 9.07 to 9.26 | 0.20 | 0.04 | 0.840 | O 83% |
| 98 | 9.19 to 9.34 | 0.33 | 0.03 | 0.835 | O 90% |
| 99 | 9.33 to 9.42 | 0.30 | 0.02 | 0.832 | O 86% |
| 100 | 9.41 to 9.56 | 0.28 | 0.04 | 0.829 | O 85% |
| 101 | 9.50 to 9.64 | 0.37 | 0.04 | 0.826 | O 85% |
| 102 | 9.62 to 9.72 | 0.35 | 0.02 | 0.822 | O 93% |
| 103 | 9.78 to 9.83 | 0.36 | 0.01 | 0.818 | O 96% |
| 104 | 9.84 to 9.95 | 0.36 | 0.02 | 0.815 | O 94% |
| 105 | 9.98 to 10.03 | 0.42 | 0.02 | 0.811 | O 94% |
| 106 | 10.11 to 10.16 | 0.39 | 0.01 | 0.807 | O 96% |
| 107 | 10.57 to 10.67 | 0.14 | 0.01 | 0.790 | O 78% |
| 108 | 10.76 to 10.90 | 0.18 | 0.02 | 0.783 | O 80% |
| 109 | 10.85 to 10.98 | 0.20 | 0.01 | 0.780 | O 81% |
| 110 | 11.06 to 11.11 | 0.32 | 0.01 | 0.774 | O 81% |
| 111 | 11.12 to 11.19 | 0.33 | 0.01 | 0.772 | O 81% |
| 112 | 11.32 to 11.41 | 0.29 | 0.01 | 0.765 | O 79% |
| 113 | 11.80 to 11.90 | 0.16 | 0.02 | 0.748 | O 82% |
| 114 | 11.84 to 11.96 | 0.19 | 0.02 | 0.745 | O 89% |
| 115 | 11.94 to 12.14 | 0.17 | 0.02 | 0.741 | O 82% |
| 116 | 12.28 to 12.36 | 0.25 | 0.01 | 0.731 | O 97% |
| 117 | 12.58 to 12.74 | 0.23 | 0.01 | 0.720 | O 78% |
| 118 | 16.63 to 16.68 | 0.12 | 0.00 | 0.572 | O 77% |
| 119 | 16.77 to 16.83 | 0.14 | 0.00 | 0.566 | O 77% |
| 120 | 17.10 to 17.15 | 0.21 | 0.00 | 0.554 | O 76% |
| 121 | 21.76 to 21.86 | 0.38 | 0.01 | 0.396 | O 78% |
| 122 | 21.84 to 21.98 | 0.37 | 0.01 | 0.393 | O 78% |
| 123 | 22.01 to 22.11 | 0.37 | 0.02 | 0.388 | O 78% |
| 124 | 22.08 to 22.41 | 0.35 | 0.02 | 0.383 | O 78% |
| 125 | 22.53 to 22.65 | 0.45 | 0.02 | 0.371 | O 78% |
| 126 | 22.65 to 22.90 | 0.43 | 0.02 | 0.367 | O 78% |
| 127 | 23.27 to 23.57 | 0.37 | 0.01 | 0.348 | O 68% |
| 128 | 23.61 to 23.91 | 0.37 | 0.02 | 0.339 | O 71% |
| 129 | 23.88 to 24.04 | 0.30 | 0.01 | 0.333 | O 71% |
| 130 | 23.98 to 24.18 | 0.32 | 0.02 | 0.329 | O 72% |
| 131 | 24.16 to 24.31 | 0.31 | 0.02 | 0.325 | O 75% |
| 132 | 24.29 to 24.51 | 0.27 | 0.02 | 0.320 | O 84% |
| 133 | 24.50 to 24.61 | 0.29 | 0.04 | 0.316 | O 86% |
| 134 | 24.53 to 24.68 | 0.31 | 0.02 | 0.314 | O 86% |
| 135 | 24.67 to 24.77 | 0.31 | 0.02 | 0.312 | O 87% |
| 136 | 24.72 to 24.84 | 0.33 | 0.01 | 0.309 | O 94% |
| 137 | 24.80 to 24.96 | 0.33 | 0.02 | 0.308 | O 87% |
| 138 | 24.91 to 25.09 | 0.36 | 0.02 | 0.303 | O 93% |
| 139 | 25.05 to 25.31 | 0.36 | 0.01 | 0.300 | O 83% |
| 140 | 25.25 to 25.54 | 0.36 | 0.01 | 0.295 | O 73% |
| 141 | 27.74 to 27.76 | 0.28 | 0.00 | 0.238 | O 100% |
| 142 | 30.08 to 30.28 | 0.25 | 0.01 | 0.190 | O 56% |
| 143 | 30.29 to 30.51 | 0.31 | 0.02 | 0.186 | O 55% |
| 144 | 30.51 to 30.88 | 0.30 | 0.02 | 0.180 | O 55% |

#### Expansion to first order

Warming at a fixed cell builds up a thermal pressure, positive in compression, whose slope with temperature is Σ c·γᵢ/V over the modes, where c is a mode's heat capacity. Letting the cell yield turns that into α = S·Σ c·γ/V. At 300 K, Cv = 2.4749 k per atom and V = 21.220 Å³ per atom, so Cv/V = 1.6103 MPa/K.

| Direction | γ, weighted by heat capacity | Thermal pressure's slope (MPa/K) | α (10⁻⁶/K) |
| --- | --- | --- | --- |
| xx | 1.257 | 2.024 | 12.78 |
| yy | 1.483 | 2.389 | 27.67 |
| zz | 1.548 | 2.492 | 25.67 |
| yz | −0.061 | −0.099 | −15.55 |
| xz | 0.141 | 0.228 | 7.79 |
| xy | −0.064 | −0.102 | −9.05 |

The first three add up to a volume coefficient of 66.1×10⁻⁶/K, and the shears are engineering strains. The tensor's principal values are 11.2, 18.8, 36.0×10⁻⁶/K. Zero-point motion alone swells the static cell by 0.70% in volume. The heat capacity at constant pressure adds T·V·α·C·α, which is 0.0739 k per atom at 300 K.

| T (K) | γ = αBV/Cv | α along a (10⁻⁶/K) | along b | along c | α volume | Volume over the static one (%) | Cp (J/(K mol of atoms)) |
| --- | --- | --- | --- | --- | --- | --- | --- |
| 30 | 1.873 | 1.71 | 12.03 | 11.89 | 21.76 | 0.721 | 5.058 |
| 40 | 1.863 | 3.64 | 15.65 | 15.69 | 30.51 | 0.747 | 7.138 |
| 50 | 1.848 | 5.42 | 18.34 | 18.44 | 37.37 | 0.782 | 8.826 |
| 75 | 1.788 | 8.41 | 22.45 | 22.69 | 48.41 | 0.890 | 11.852 |
| 100 | 1.716 | 9.98 | 24.60 | 25.01 | 54.45 | 1.020 | 13.937 |
| 125 | 1.650 | 10.88 | 25.85 | 26.41 | 58.07 | 1.161 | 15.505 |
| 150 | 1.594 | 11.45 | 26.64 | 27.32 | 60.42 | 1.309 | 16.743 |
| 200 | 1.507 | 12.13 | 27.60 | 28.43 | 63.27 | 1.619 | 18.633 |
| 250 | 1.444 | 12.52 | 28.16 | 29.09 | 64.97 | 1.940 | 20.063 |
| 300 | 1.397 | 12.78 | 28.54 | 29.53 | 66.12 | 2.268 | 21.192 |
| 350 | 1.363 | 12.97 | 28.81 | 29.85 | 66.94 | 2.600 | 22.096 |
| 400 | 1.337 | 13.10 | 29.01 | 30.08 | 67.55 | 2.937 | 22.828 |
| 450 | 1.317 | 13.21 | 29.16 | 30.26 | 68.01 | 3.276 | 23.429 |
| 500 | 1.302 | 13.29 | 29.28 | 30.39 | 68.37 | 3.617 | 23.929 |
| 600 | 1.280 | 13.40 | 29.44 | 30.58 | 68.87 | 4.303 | 24.717 |
| 700 | 1.267 | 13.47 | 29.55 | 30.71 | 69.20 | 4.993 | 25.320 |
| 800 | 1.257 | 13.52 | 29.62 | 30.80 | 69.42 | 5.687 | 25.809 |

Under 30 K the mesh is too coarse for the few modes that count. By 900 K the strain from warming has passed 1.7% in the mean or 3% in one direction, and a theory of first order gives no value.

#### The quasi-harmonic approximation over volume

At each of these volumes the cell's shape and the atoms were relaxed in the static potential, and the phonons were calculated again. Energies are in meV per atom, the static one being measured from the static minimum.

| Change (%) | Volume (Å³/atom) | Static energy | Static pressure (GPa) | Lowest mode (THz) | Mean (THz) | Phonons' free energy at 0 K | 300 K | 600 K | 900 K | In the fit |
| --- | --- | --- | --- | --- | --- | --- | --- | --- | --- | --- |
| −3.5 | 20.477 | 2.98 | 1.334 | 0.09 | 8.448 | 52.40 | −2.87 | −128.70 | −292.03 | yes |
| −2.0 | 20.796 | 0.94 | 0.726 | 0.09 | 8.367 | 51.91 | −4.33 | −131.45 | −296.10 | yes |
| −1.0 | 21.008 | 0.23 | 0.351 | 0.10 | 8.315 | 51.58 | −5.37 | −133.42 | −299.02 | yes |
| 0.0 | 21.220 | 0.00 | 0.000 | 0.09 | 8.265 | 51.27 | −6.29 | −135.15 | −301.59 | yes |
| 1.0 | 21.432 | 0.22 | −0.330 | 0.08 | 8.214 | 50.96 | −7.35 | −137.16 | −304.57 | yes |
| 2.0 | 21.645 | 0.86 | −0.638 | 0.08 | 8.166 | 50.66 | −8.36 | −139.08 | −307.42 | yes |
| 3.5 | 21.963 | 2.56 | −1.060 | 0.07 | 8.097 | 50.23 | −9.84 | −141.91 | −311.62 | yes |
| 5.0 | 22.281 | 5.05 | −1.439 | 0.05 | 8.028 | 49.80 | −11.49 | −145.07 | −316.32 | yes |
| 7.0 | 22.706 | 9.45 | −1.875 | 0.04i | 7.945 | 49.29 | −13.69 | −149.32 | −322.64 | no |
| 9.5 | 23.236 | 16.27 | −2.264 | 0.10i | 7.863 | 48.78 | −15.46 | −152.71 | −327.68 | no |

Modes that are imaginary or under 0.1 THz are left out of the sums, and take their entropy with them. So the fit uses the longest run of volumes round the static one in which a real lowest mode keeps a third of its frequency, the share that is left out changes by under 0.05%, the cell relaxed, and the results lie on smooth curves.

The static energy is fitted by a third-order Birch–Murnaghan curve, which gives the calculated pressures within 0.01 GPa, and the phonons' free energy by a parabola, which misses it at 300 K by at most 0.052 meV per atom. Their sum F is least at the equilibrium volume. There B = V·∂²F/∂V², α = (∂s/∂V)/B with s the entropy, and Cp = Cv + T·V·B·α².

| T (K) | Volume (Å³/atom) | B (GPa) | α volume (10⁻⁶/K) | The same to first order | Cp (J/(K mol of atoms)) |
| --- | --- | --- | --- | --- | --- |
| 0 | 21.3676 | 33.2 | 0.0 | 0.0 | 0.000 |
| 50 | 21.3865 | 32.8 | 39.1 | 37.4 | 8.924 |
| 75 | 21.4108 | 32.5 | 51.0 | 48.4 | 11.940 |
| 100 | 21.4401 | 32.1 | 58.0 | 54.5 | 14.015 |
| 125 | 21.4726 | 31.7 | 62.7 | 58.1 | 15.578 |
| 150 | 21.5069 | 31.3 | 66.2 | 60.4 | 16.816 |
| 200 | 21.5813 | 30.4 | 71.5 | 63.3 | 18.721 |
| 250 | 21.6611 | 29.6 | 75.9 | 65.0 | 20.181 |
| 300 | 21.7459 | 28.7 | 80.0 | 66.1 | 21.356 |
| 350 | 21.8352 | 27.8 | 84.1 | 66.9 | 22.322 |
| 400 | 21.9294 | 26.8 | 88.3 | 67.5 | 23.135 |
| 450 | 22.0286 | 25.9 | 92.7 | 68.0 | 23.837 |
| 500 | 22.1337 | 24.9 | 97.4 | 68.4 | 24.465 |

By 600 K the least free energy has left the volumes in the fit, and no value is given.

#### Error bars

The first-order calculation was repeated with a supercell of 816 atoms, a mesh of 6×6×4 and strains of ±1.0%. Its lowest mode is 0.14 THz. At 300 K the two runs give the following.

| Run | α along a (10⁻⁶/K) | along b | along c | α volume | γ = αBV/Cv | Static B (GPa) | Cp (J/(K mol of atoms)) | Entropy (J/(K mol of atoms)) |
| --- | --- | --- | --- | --- | --- | --- | --- | --- |
| Main | 12.78 | 28.54 | 29.53 | 66.12 | 1.40 | 34.03 | 21.19 | 33.07 |
| Repeated | 11.84 | 25.60 | 29.91 | 65.26 | 1.38 | 34.06 | 21.17 | 33.07 |

The fit over volume was repeated without an outer volume.

| Fit | B (GPa) | α volume (10⁻⁶/K) |
| --- | --- | --- |
| All volumes | 28.68 | 80.02 |
| Without the smallest | 28.47 | 80.70 |
| Without the largest | 29.36 | 76.40 |

The potential was tested against r²SCAN+rVV10 in a cell of 48 atoms of ordering F3-36, at rest and with every atom moved at random by about 0.06 Å along each axis, one way and then the opposite way. The part of the forces that changes sign is harmonic, and the part that keeps its sign is anharmonic.

| Part | DFT's rms force (eV/Å) | The potential's over DFT's, by least squares | Rms miss |
| --- | --- | --- | --- |
| Harmonic | 1.6076 | 1.01 | 2% |
| Anharmonic | 0.4684 | 1.01 | 4% |

Scaling each set of constants to match DFT gives a further row. The expansion goes as the cubic constants over the square of the harmonic ones, γ as their plain ratio, B as the harmonic ones, and the entropy as −1.5R times their logarithm.

| Value | Source | Arithmetic | Change |
| --- | --- | --- | --- |
| Volume expansion, first order (10⁻⁶/K) | supercell, mesh and strain | 65.26 − 66.12 | −0.86 |
| Volume expansion, first order (10⁻⁶/K) | the two theories | 80.02 − 66.12 | 13.90 |
| Volume expansion, first order (10⁻⁶/K) | the overall force ratio to DFT | 66.12 × (1.01²/1.01 − 1) | 0.66 |
| Volume expansion, quasi-harmonic over volume (10⁻⁶/K) | the two theories | 66.12 − 80.02 | −13.90 |
| Volume expansion, quasi-harmonic over volume (10⁻⁶/K) | the fit's range | 76.40 − 80.02 | −3.62 |
| Volume expansion, quasi-harmonic over volume (10⁻⁶/K) | the overall force ratio to DFT | 80.02 × (1.01²/1.01 − 1) | 0.80 |
| Grüneisen parameter, αBV/Cv | supercell, mesh and strain | 1.38 − 1.40 | −0.02 |
| Grüneisen parameter, αBV/Cv | the two theories | 13.90 × 0.0211, which is BV/Cv in 10⁶ K | 0.29 |
| Grüneisen parameter, αBV/Cv | the overall force ratio to DFT | 1.40 × (1.01/1.01 − 1) | 0.00 |
| Cp (J/(K mol of atoms)) | supercell, mesh and strain | 21.17 − 21.19 | −0.02 |
| Cp (J/(K mol of atoms)) | the expansion's bar | 2 × 13.94/66.12 × 0.61, which is Cp − Cv | 0.26 |
| Vibrational entropy (J/(K mol of atoms)) | supercell, mesh and strain | 33.07 − 33.07 | 0.00 |
| Vibrational entropy (J/(K mol of atoms)) | the overall force ratio to DFT | 1.5R × ln 1.01 | 0.12 |
| Static bulk modulus (GPa) | supercell, mesh and strain | 34.06 − 34.03 | 0.03 |
| Static bulk modulus (GPa) | the overall force ratio to DFT | 34.03 × (1/1.01 − 1) | −0.34 |
| Bulk modulus, quasi-harmonic over volume (GPa) | the fit's range | 29.36 − 28.68 | 0.68 |
| Bulk modulus, quasi-harmonic over volume (GPa) | the overall force ratio to DFT | 28.68 × (1/1.01 − 1) | −0.28 |

A value's bar is the root of the sum of the squares of its changes, and at least one in the last place that is printed.

### Ordering F3-92

The ordering (P1, 48 atoms) was taken from DFT and relaxed again in the learned potential, since phonons need a structure at rest in the forces that are used. Its volume went from 21.228 to 21.273 Å³ per atom, a change of 0.2%, and the furthest that an atom moved within the cell was 0.378 Å. The conventional cell is then a = 9.062, b = 10.638 and c = 12.218 Å, with α = 75.0°, β = 89.1° and γ = 64.5°.

The force constants come from moving each of the 48 atoms of the primitive cell by ±0.02 Å along three axes, in a supercell of 2016 atoms whose shortest repeat is 36.7 Å. On a mesh of 8×8×6 wave vectors, which avoids Γ, the frequencies reach 30.75 THz and average 8.26 THz. As interpolated, the lowest is imaginary, at 0.32i THz, and the 0.02% of the modes that are imaginary or under 0.1 THz are left out of every sum.

The softest interpolated modes were calculated again in supercells that hold their wave vectors, which are given in the conventional cell's reciprocal axes.

| q | Atoms in the supercell | Lowest mode as interpolated (THz) | Calculated directly (THz) |
| --- | --- | --- | --- |
| (−1/5, −1/5, 0) | 240 | 0.37i | 0.36 |
| (1/6, 1/6, 0) | 288 | 0.39i | 0.30 |

The mesh's modes are spread as follows, per atom of the crystal. Each mode is divided among the elements by their shares of its kinetic energy.

| Frequency (THz) | All | O | Na | V | Nb | As | P | Cs |
| --- | --- | --- | --- | --- | --- | --- | --- | --- |
| 0.00 to 1.03 | 0.1232 | 0.0143 | 0.0016 | 0.0017 | 0.0036 | 0.0016 | 0.0005 | 0.0997 |
| 1.03 to 2.05 | 0.5313 | 0.0470 | 0.0042 | 0.0054 | 0.0127 | 0.0051 | 0.0017 | 0.4553 |
| 2.05 to 3.08 | 0.4374 | 0.0959 | 0.0083 | 0.0071 | 0.0214 | 0.0100 | 0.0032 | 0.2916 |
| 3.08 to 4.10 | 0.3961 | 0.2552 | 0.0116 | 0.0223 | 0.0253 | 0.0093 | 0.0070 | 0.0653 |
| 4.10 to 5.13 | 0.1992 | 0.1315 | 0.0070 | 0.0157 | 0.0102 | 0.0070 | 0.0064 | 0.0214 |
| 5.13 to 6.15 | 0.0506 | 0.0065 | 0.0404 | 0.0009 | 0.0006 | 0.0006 | 0.0004 | 0.0012 |
| 6.15 to 7.18 | 0.0984 | 0.0175 | 0.0761 | 0.0010 | 0.0018 | 0.0007 | 0.0003 | 0.0010 |
| 7.18 to 8.20 | 0.0385 | 0.0067 | 0.0294 | 0.0003 | 0.0009 | 0.0003 | 0.0006 | 0.0004 |
| 8.20 to 9.23 | 0.1458 | 0.1293 | 0.0030 | 0.0004 | 0.0126 | 0.0002 | 0.0001 | 0.0004 |
| 9.23 to 10.25 | 0.1875 | 0.1712 | 0.0044 | 0.0012 | 0.0096 | 0.0005 | 0.0001 | 0.0004 |
| 10.25 to 11.28 | 0.1042 | 0.0824 | 0.0003 | 0.0209 | 0.0001 | 0.0003 | 0.0000 | 0.0002 |
| 11.28 to 12.30 | 0.0833 | 0.0690 | 0.0005 | 0.0044 | 0.0000 | 0.0092 | 0.0000 | 0.0001 |
| 12.30 to 13.33 | 0.0417 | 0.0362 | 0.0004 | 0.0001 | 0.0000 | 0.0048 | 0.0001 | 0.0000 |
| 16.40 to 17.43 | 0.0625 | 0.0482 | 0.0002 | 0.0000 | 0.0000 | 0.0000 | 0.0140 | 0.0000 |
| 21.53 to 22.55 | 0.0845 | 0.0662 | 0.0000 | 0.0008 | 0.0174 | 0.0001 | 0.0000 | 0.0000 |
| 22.55 to 23.58 | 0.0523 | 0.0400 | 0.0000 | 0.0045 | 0.0074 | 0.0004 | 0.0000 | 0.0000 |
| 23.58 to 24.60 | 0.1344 | 0.1021 | 0.0000 | 0.0258 | 0.0007 | 0.0058 | 0.0001 | 0.0000 |
| 24.60 to 25.63 | 0.1442 | 0.1245 | 0.0001 | 0.0123 | 0.0006 | 0.0066 | 0.0001 | 0.0000 |
| 25.63 to 26.65 | 0.0012 | 0.0009 | 0.0000 | 0.0002 | 0.0000 | 0.0001 | 0.0000 | 0.0000 |
| 26.65 to 27.68 | 0.0208 | 0.0208 | 0.0000 | 0.0000 | 0.0000 | 0.0000 | 0.0000 | 0.0000 |
| 29.73 to 30.75 | 0.0625 | 0.0346 | 0.0000 | 0.0001 | 0.0000 | 0.0000 | 0.0278 | 0.0000 |

#### Heat capacity and entropy

With x = hν/kT, a mode adds k·x²eˣ/(eˣ − 1)² to the heat capacity, k[x/(eˣ − 1) − ln(1 − e⁻ˣ)] to the entropy, and hν/2 + kT ln(1 − e⁻ˣ) to the free energy. These are averaged over the mesh, and given per atom. The mean square frequency is 136.50 THz², which corresponds to a Debye temperature of (h/k)·√(5⟨ν²⟩/3) = 724 K.

| T (K) | Free energy (meV) | Energy (meV) | Entropy (k) | Cv (k) | Cv (J/(g K)) |
| --- | --- | --- | --- | --- | --- |
| 0 | 51.25 | 51.25 | 0.0000 | 0.0000 | 0.0000 |
| 30 | 50.97 | 51.83 | 0.3329 | 0.6131 | 0.0862 |
| 40 | 50.60 | 52.47 | 0.5443 | 0.8601 | 0.1209 |
| 50 | 50.04 | 53.30 | 0.7585 | 1.0600 | 0.1490 |
| 75 | 47.85 | 56.00 | 1.2610 | 1.4161 | 0.1990 |
| 100 | 44.65 | 59.33 | 1.7036 | 1.6592 | 0.2331 |
| 125 | 40.55 | 63.10 | 2.0942 | 1.8403 | 0.2586 |
| 150 | 35.65 | 67.23 | 2.4427 | 1.9820 | 0.2785 |
| 200 | 23.79 | 76.25 | 3.0438 | 2.1950 | 0.3084 |
| 250 | 9.56 | 86.06 | 3.5513 | 2.3526 | 0.3306 |
| 300 | −6.71 | 96.47 | 3.9914 | 2.4740 | 0.3476 |
| 350 | −24.77 | 107.34 | 4.3802 | 2.5684 | 0.3609 |
| 400 | −44.40 | 118.58 | 4.7282 | 2.6421 | 0.3713 |
| 450 | −65.46 | 130.09 | 5.0429 | 2.7000 | 0.3794 |
| 500 | −87.82 | 141.83 | 5.3298 | 2.7459 | 0.3859 |
| 600 | −135.99 | 165.79 | 5.8367 | 2.8123 | 0.3952 |
| 700 | −188.21 | 190.23 | 6.2738 | 2.8565 | 0.4014 |
| 800 | −243.96 | 214.99 | 6.6573 | 2.8871 | 0.4057 |
| 900 | −302.83 | 239.96 | 6.9987 | 2.9090 | 0.4088 |
| 1000 | −364.48 | 265.11 | 7.3061 | 2.9252 | 0.4111 |

#### Stiffness

The cell was strained by ±0.6% in each of the six Voigt directions, with shears as engineering strains, and its atoms were relaxed each time. x, y and z are the Cartesian axes in which the conventional cell's unit vectors are a = (1.000, −0.002, −0.009), b = (0.428, −0.904, −0.008), c = (0.008, −0.275, −0.962). Stresses are in GPa, and positive in tension.

| Strain | xx | yy | zz | yz | xz | xy | Energy (meV/atom) | Largest shift (Å) |
| --- | --- | --- | --- | --- | --- | --- | --- | --- |
| +xx | 0.241 | 0.162 | 0.173 | −0.011 | 0.006 | 0.009 | 0.096 | 0.032 |
| −xx | −0.247 | −0.167 | −0.184 | 0.009 | −0.005 | −0.013 | 0.100 | 0.034 |
| +yy | 0.161 | 0.306 | 0.138 | −0.024 | 0.002 | 0.000 | 0.124 | 0.023 |
| −yy | −0.166 | −0.313 | −0.147 | 0.021 | 0.001 | −0.003 | 0.125 | 0.027 |
| +zz | 0.173 | 0.139 | 0.311 | 0.005 | 0.012 | 0.000 | 0.126 | 0.025 |
| −zz | −0.183 | −0.146 | −0.326 | −0.005 | −0.012 | 0.000 | 0.130 | 0.023 |
| +yz | −0.011 | −0.022 | 0.002 | 0.060 | 0.009 | −0.014 | 0.025 | 0.047 |
| −yz | 0.011 | 0.023 | −0.007 | −0.062 | −0.007 | 0.010 | 0.027 | 0.036 |
| +xz | 0.004 | 0.001 | 0.011 | 0.008 | 0.107 | −0.008 | 0.044 | 0.029 |
| −xz | −0.006 | 0.000 | −0.013 | −0.007 | −0.105 | 0.008 | 0.044 | 0.031 |
| +xy | 0.013 | 0.004 | −0.004 | −0.015 | −0.008 | 0.091 | 0.038 | 0.071 |
| −xy | −0.009 | 0.000 | −0.001 | 0.009 | 0.008 | −0.097 | 0.038 | 0.052 |

Each column of the stiffness is the difference between two such stresses over 0.012. So C₁₁ = (0.241 − (−0.247))/0.012 = 40.6 GPa. Making the matrix symmetric and giving it the relaxed structure's symmetry changes no entry by more than 0.2 GPa.

| C (GPa) | xx | yy | zz | yz | xz | xy |
| --- | --- | --- | --- | --- | --- | --- |
| xx | 40.6 | 27.3 | 29.7 | −1.7 | 0.9 | 1.8 |
| yy | 27.3 | 51.5 | 23.8 | −3.8 | 0.0 | 0.3 |
| zz | 29.7 | 23.8 | 53.1 | 0.8 | 2.0 | −0.1 |
| yz | −1.7 | −3.8 | 0.8 | 10.2 | 1.3 | −2.0 |
| xz | 0.9 | 0.0 | 2.0 | 1.3 | 17.7 | −1.3 |
| xy | 1.8 | 0.3 | −0.1 | −2.0 | −1.3 | 15.7 |

Its least eigenvalue is 8.9 GPa, so it resists every strain. Its inverse is the compliance S, and one over the sum of S's upper left nine entries is the static bulk modulus under even pressure, 33.4 GPa.

#### Grüneisen parameters

The force constants were calculated again in each of the twelve strained cells. A mode with eigenvector e and angular frequency ω then has γᵢ = −⟨e|∂D/∂εᵢ|e⟩/(2ω²) = −∂ln ω/∂εᵢ, where D is the dynamical matrix, and its volume parameter is the mean of γ along x, y and z. The optical modes at Γ are these. Modes within 0.005 THz share their mean. No separate long-range electric term is added to the phonons, so the splitting of longitudinal from transverse optical modes is missing at Γ and rough near it.

| Mode | THz | Mostly | γ xx | γ yy | γ zz | γ volume |
| --- | --- | --- | --- | --- | --- | --- |
| 4 | 0.56 | Cs 75% | −17.47 | −15.40 | 20.31 | −4.19 |
| 5 | 0.81 | Cs 91% | 1.81 | 4.00 | 8.45 | 4.75 |
| 6 | 0.91 | Cs 82% | −2.70 | 1.42 | 2.41 | 0.38 |
| 7 | 1.01 | Cs 80% | −1.69 | 1.96 | 3.94 | 1.40 |
| 8 | 1.06 | Cs 89% | 0.56 | 1.73 | 1.92 | 1.40 |
| 9 | 1.12 | Cs 90% | 2.16 | 3.02 | 1.71 | 2.30 |
| 10 | 1.19 | Cs 74% | −0.04 | 0.26 | 2.77 | 1.00 |
| 11 | 1.21 | Cs 86% | 1.75 | 3.63 | 2.05 | 2.48 |
| 12 | 1.30 | Cs 89% | 1.35 | 3.35 | 2.91 | 2.54 |
| 13 | 1.36 | Cs 86% | 1.75 | 1.31 | 3.00 | 2.02 |
| 14 | 1.41 | Cs 84% | 1.61 | 2.70 | 2.76 | 2.36 |
| 15 | 1.42 | Cs 92% | 2.73 | 1.70 | 3.97 | 2.80 |
| 16 | 1.50 | Cs 83% | 2.14 | 2.46 | 3.47 | 2.69 |
| 17 | 1.55 | Cs 89% | 1.15 | 1.93 | 3.12 | 2.07 |
| 18 | 1.58 | Cs 90% | 1.36 | 4.01 | 1.62 | 2.33 |
| 19 | 1.60 | Cs 85% | 0.65 | 1.94 | 2.58 | 1.72 |
| 20 | 1.63 | Cs 93% | 1.28 | 2.26 | 2.69 | 2.08 |
| 21 | 1.69 | Cs 87% | 2.18 | 2.40 | 2.50 | 2.36 |
| 22 | 1.74 | Cs 92% | 1.95 | 1.69 | 2.59 | 2.08 |
| 23 | 1.76 | Cs 81% | 1.38 | 2.15 | 2.35 | 1.96 |
| 24 | 1.79 | Cs 82% | 1.42 | 1.71 | 1.97 | 1.70 |
| 25 | 1.84 | Cs 83% | 1.23 | 1.53 | 2.30 | 1.68 |
| 26 | 1.88 | Cs 83% | 1.29 | 1.61 | 1.86 | 1.59 |
| 27 | 1.90 | Cs 84% | 1.29 | 1.51 | 2.02 | 1.61 |
| 28 | 1.92 | Cs 87% | 1.37 | 1.86 | 2.08 | 1.77 |
| 29 | 1.95 | Cs 93% | 1.86 | 1.50 | 2.21 | 1.86 |
| 30 | 1.99 | Cs 84% | 1.20 | 1.16 | 1.89 | 1.42 |
| 31 | 2.01 | Cs 82% | 1.19 | 1.87 | 1.90 | 1.66 |
| 32 | 2.05 | Cs 86% | 1.23 | 1.55 | 1.67 | 1.48 |
| 33 | 2.09 | Cs 91% | 1.62 | 1.44 | 2.63 | 1.90 |
| 34 | 2.16 | Cs 87% | 1.28 | 1.40 | 1.56 | 1.41 |
| 35 | 2.20 | Cs 83% | 0.93 | 1.88 | 1.65 | 1.49 |
| 36 | 2.23 | Cs 83% | 1.73 | 1.50 | 1.73 | 1.66 |
| 37 | 2.27 | Cs 86% | 1.26 | 1.76 | 1.59 | 1.54 |
| 38 | 2.29 | Cs 85% | 1.28 | 1.59 | 2.19 | 1.69 |
| 39 | 2.35 | Cs 85% | 1.60 | 1.33 | 1.69 | 1.54 |
| 40 | 2.39 | Cs 68% | 2.20 | 0.75 | 3.77 | 2.24 |
| 41 | 2.47 | Cs 80% | 1.36 | 1.57 | 1.95 | 1.63 |
| 42 | 2.48 | Cs 77% | 1.86 | 1.55 | 2.53 | 1.98 |
| 43 | 2.53 | Cs 57% | 1.93 | 1.89 | 3.56 | 2.46 |
| 44 | 2.56 | Cs 77% | 2.08 | 1.50 | 2.72 | 2.10 |
| 45 | 2.61 | Cs 66% | 1.93 | 2.02 | 2.36 | 2.11 |
| 46 | 2.63 | Cs 53% | 2.24 | 2.34 | 2.78 | 2.45 |
| 47 | 2.66 | Cs 57% | 1.68 | 0.62 | 2.29 | 1.53 |
| 48 | 2.73 | Cs 54% | 3.13 | 1.03 | 2.16 | 2.11 |
| 49 | 2.83 | Cs 50% | 1.60 | 1.49 | 2.38 | 1.83 |
| 50 | 2.86 | O 44% | 1.92 | 2.13 | 2.47 | 2.18 |
| 51 | 2.98 | Cs 52% | 1.83 | 1.92 | 2.09 | 1.95 |
| 52 | 3.03 | O 47% | 2.40 | 2.07 | 1.54 | 2.00 |
| 53 | 3.05 | O 52% | 2.69 | 2.03 | 1.89 | 2.20 |
| 54 | 3.12 | O 55% | 1.53 | 2.50 | 2.51 | 2.18 |
| 55 | 3.18 | O 49% | 1.59 | 1.56 | 2.85 | 2.00 |
| 56 | 3.20 | O 47% | 1.82 | 1.46 | 1.85 | 1.71 |
| 57 | 3.26 | O 60% | 2.19 | 2.35 | 1.94 | 2.16 |
| 58 | 3.28 | O 57% | 1.36 | 2.39 | 1.86 | 1.87 |
| 59 | 3.39 | O 57% | 2.34 | 1.88 | 1.89 | 2.03 |
| 60 | 3.44 | O 66% | 1.97 | 2.74 | 1.40 | 2.04 |
| 61 | 3.49 | O 58% | 1.53 | 2.27 | 2.48 | 2.09 |
| 62 | 3.54 | O 74% | 1.18 | 2.15 | 1.81 | 1.71 |
| 63 | 3.59 | O 67% | 1.65 | 1.60 | 1.73 | 1.66 |
| 64 | 3.62 | O 77% | 1.07 | 2.56 | 0.85 | 1.49 |
| 65 | 3.69 | O 71% | 0.98 | 1.95 | 2.23 | 1.72 |
| 66 | 3.71 | O 54% | 1.76 | 1.42 | 1.72 | 1.63 |
| 67 | 3.77 | O 69% | 1.78 | 2.32 | 2.53 | 2.21 |
| 68 | 3.85 | O 66% | 1.68 | 1.98 | 1.21 | 1.63 |
| 69 | 3.91 | O 70% | 1.31 | 2.10 | 1.69 | 1.70 |
| 70 | 3.94 | O 73% | 1.79 | 1.52 | 2.30 | 1.87 |
| 71 | 4.03 | O 77% | 1.33 | 1.24 | 1.71 | 1.43 |
| 72 | 4.11 | O 73% | 1.91 | 1.35 | 1.94 | 1.73 |
| 73 | 4.17 | O 55% | 1.51 | 1.85 | 1.35 | 1.57 |
| 74 | 4.22 | O 79% | 1.46 | 1.24 | 2.20 | 1.63 |
| 75 | 4.32 | O 64% | 1.98 | 1.72 | 1.62 | 1.77 |
| 76 | 4.34 | O 65% | 1.27 | 1.04 | 1.92 | 1.41 |
| 77 | 4.40 | O 65% | 1.50 | 1.78 | 1.59 | 1.62 |
| 78 | 4.58 | O 70% | 1.45 | 1.84 | 1.50 | 1.60 |
| 79 | 4.64 | O 70% | 1.88 | 1.50 | 2.17 | 1.85 |
| 80 | 4.70 | O 64% | 1.93 | 1.95 | 1.79 | 1.89 |
| 81 | 4.82 | O 77% | 1.85 | 2.16 | 1.45 | 1.82 |
| 82 | 5.35 | Na 83% | 1.30 | 1.37 | 1.76 | 1.48 |
| 83 | 5.97 | Na 83% | 1.06 | 1.50 | 1.98 | 1.52 |
| 84 | 6.10 | Na 80% | 1.96 | 1.99 | 0.85 | 1.60 |
| 85 | 6.42 | Na 79% | 1.39 | 1.69 | 1.75 | 1.61 |
| 86 | 6.48 | Na 81% | 0.70 | 1.01 | 2.02 | 1.24 |
| 87 | 6.72 | Na 77% | 0.57 | 1.71 | 1.59 | 1.29 |
| 88 | 6.85 | Na 74% | 1.43 | 1.11 | 1.73 | 1.43 |
| 89 | 7.18 | Na 79% | 1.86 | 1.24 | 1.35 | 1.48 |
| 90 | 7.21 | Na 79% | 1.54 | 1.61 | 1.50 | 1.55 |
| 91 | 8.44 | O 93% | 0.24 | 0.34 | 0.24 | 0.28 |
| 92 | 8.57 | O 95% | 0.34 | 0.30 | 0.24 | 0.29 |
| 93 | 8.63 | O 85% | 0.29 | 0.07 | 0.10 | 0.15 |
| 94 | 8.90 | O 94% | 0.28 | 0.09 | 0.28 | 0.21 |
| 95 | 8.97 | O 82% | 0.14 | −0.15 | 0.11 | 0.03 |
| 96 | 9.03 | O 89% | 0.23 | 0.34 | 0.29 | 0.28 |
| 97 | 9.14 | O 82% | 0.28 | 0.45 | 0.40 | 0.38 |
| 98 | 9.31 | O 92% | 0.24 | 0.38 | 0.44 | 0.35 |
| 99 | 9.42 | O 86% | 0.21 | 0.55 | 0.27 | 0.35 |
| 100 | 9.51 | O 84% | 0.30 | 0.29 | 0.22 | 0.27 |
| 101 | 9.60 | O 92% | 0.34 | 0.26 | 0.43 | 0.34 |
| 102 | 9.71 | O 91% | 0.41 | 0.35 | 0.31 | 0.36 |
| 103 | 9.77 | O 88% | 0.49 | 0.26 | 0.53 | 0.42 |
| 104 | 9.84 | O 96% | 0.41 | 0.21 | 0.31 | 0.31 |
| 105 | 9.93 | O 97% | 0.25 | 0.32 | 0.35 | 0.31 |
| 106 | 10.12 | O 95% | 0.32 | 0.22 | 0.36 | 0.30 |
| 107 | 10.59 | O 78% | 0.10 | 0.23 | 0.13 | 0.15 |
| 108 | 10.71 | O 78% | 0.22 | 0.16 | 0.05 | 0.15 |
| 109 | 10.84 | O 79% | 0.11 | 0.21 | 0.12 | 0.15 |
| 110 | 10.98 | O 79% | 0.26 | 0.06 | 0.19 | 0.17 |
| 111 | 11.11 | O 79% | 0.35 | 0.33 | 0.23 | 0.31 |
| 112 | 11.46 | O 78% | 0.28 | 0.22 | 0.44 | 0.32 |
| 113 | 11.83 | O 77% | 0.08 | 0.15 | 0.30 | 0.18 |
| 114 | 11.95 | O 76% | 0.10 | 0.19 | 0.09 | 0.13 |
| 115 | 12.00 | O 99% | 0.23 | 0.22 | 0.39 | 0.28 |
| 116 | 12.39 | O 98% | 0.37 | 0.37 | 0.21 | 0.31 |
| 117 | 12.54 | O 75% | 0.19 | 0.14 | 0.28 | 0.20 |
| 118 | 16.64 | O 78% | −0.01 | 0.13 | 0.11 | 0.08 |
| 119 | 16.85 | O 77% | 0.14 | 0.17 | 0.22 | 0.18 |
| 120 | 16.98 | O 76% | 0.19 | 0.16 | 0.17 | 0.17 |
| 121 | 21.69 | O 78% | 0.33 | 0.38 | 0.28 | 0.33 |
| 122 | 21.82 | O 78% | 0.43 | 0.41 | 0.26 | 0.37 |
| 123 | 21.95 | O 78% | 0.34 | 0.28 | 0.45 | 0.36 |
| 124 | 22.15 | O 79% | 0.26 | 0.46 | 0.30 | 0.34 |
| 125 | 22.47 | O 78% | 0.31 | 0.47 | 0.37 | 0.38 |
| 126 | 22.67 | O 80% | 0.43 | 0.60 | 0.41 | 0.48 |
| 127 | 23.45 | O 69% | 0.41 | 0.40 | 0.27 | 0.36 |
| 128 | 24.02 | O 68% | 0.31 | 0.29 | 0.33 | 0.31 |
| 129 | 24.06 | O 72% | 0.33 | 0.17 | 0.43 | 0.31 |
| 130 | 24.12 | O 71% | 0.39 | 0.37 | 0.37 | 0.38 |
| 131 | 24.29 | O 81% | 0.30 | 0.32 | 0.33 | 0.31 |
| 132 | 24.35 | O 73% | 0.24 | 0.33 | 0.34 | 0.30 |
| 133 | 24.49 | O 78% | 0.42 | 0.30 | 0.32 | 0.35 |
| 134 | 24.59 | O 77% | 0.29 | 0.35 | 0.33 | 0.33 |
| 135 | 24.66 | O 90% | 0.28 | 0.39 | 0.45 | 0.38 |
| 136 | 24.70 | O 88% | 0.33 | 0.30 | 0.26 | 0.29 |
| 137 | 24.75 | O 94% | 0.29 | 0.30 | 0.35 | 0.31 |
| 138 | 24.92 | O 85% | 0.33 | 0.32 | 0.39 | 0.35 |
| 139 | 25.12 | O 98% | 0.32 | 0.54 | 0.31 | 0.39 |
| 140 | 25.24 | O 87% | 0.30 | 0.38 | 0.32 | 0.34 |
| 141 | 27.55 | O 100% | 0.15 | 0.25 | 0.31 | 0.24 |
| 142 | 30.00 | O 56% | 0.22 | 0.28 | 0.39 | 0.29 |
| 143 | 30.10 | O 56% | 0.20 | 0.17 | 0.35 | 0.24 |
| 144 | 30.55 | O 54% | 0.14 | 0.33 | 0.17 | 0.21 |

Over the whole mesh, with the branches numbered by frequency at each wave vector:

| Branch | Range (THz) | Mean γ | Its standard deviation | Heat capacity at 300 K (k) | Mostly |
| --- | --- | --- | --- | --- | --- |
| 1 | 0.32i to 0.65 | −0.76 | 2.05 | 0.968 | Cs 78% |
| 2 | 0.17 to 0.81 | 0.86 | 1.14 | 0.999 | Cs 78% |
| 3 | 0.27 to 0.86 | 1.61 | 1.41 | 0.999 | Cs 80% |
| 4 | 0.58 to 0.96 | 2.09 | 1.03 | 0.998 | Cs 82% |
| 5 | 0.79 to 1.02 | 2.42 | 0.74 | 0.998 | Cs 84% |
| 6 | 0.88 to 1.07 | 2.04 | 0.51 | 0.998 | Cs 84% |
| 7 | 0.99 to 1.12 | 2.04 | 0.33 | 0.998 | Cs 84% |
| 8 | 1.06 to 1.19 | 2.03 | 0.45 | 0.997 | Cs 84% |
| 9 | 1.12 to 1.25 | 2.04 | 0.35 | 0.997 | Cs 84% |
| 10 | 1.15 to 1.28 | 2.15 | 0.31 | 0.997 | Cs 84% |
| 11 | 1.21 to 1.33 | 2.23 | 0.28 | 0.997 | Cs 85% |
| 12 | 1.28 to 1.37 | 2.33 | 0.30 | 0.996 | Cs 85% |
| 13 | 1.32 to 1.41 | 2.24 | 0.28 | 0.996 | Cs 85% |
| 14 | 1.36 to 1.46 | 2.27 | 0.30 | 0.996 | Cs 86% |
| 15 | 1.41 to 1.49 | 2.14 | 0.28 | 0.996 | Cs 86% |
| 16 | 1.44 to 1.52 | 2.03 | 0.25 | 0.995 | Cs 86% |
| 17 | 1.49 to 1.58 | 2.03 | 0.24 | 0.995 | Cs 87% |
| 18 | 1.51 to 1.59 | 2.10 | 0.22 | 0.995 | Cs 87% |
| 19 | 1.55 to 1.62 | 2.00 | 0.23 | 0.995 | Cs 87% |
| 20 | 1.58 to 1.67 | 2.02 | 0.22 | 0.994 | Cs 87% |
| 21 | 1.62 to 1.71 | 2.03 | 0.21 | 0.994 | Cs 87% |
| 22 | 1.66 to 1.73 | 1.99 | 0.21 | 0.994 | Cs 87% |
| 23 | 1.70 to 1.78 | 1.97 | 0.20 | 0.994 | Cs 87% |
| 24 | 1.73 to 1.81 | 1.97 | 0.20 | 0.993 | Cs 88% |
| 25 | 1.76 to 1.85 | 1.94 | 0.22 | 0.993 | Cs 87% |
| 26 | 1.79 to 1.88 | 1.99 | 0.21 | 0.993 | Cs 87% |
| 27 | 1.84 to 1.91 | 1.90 | 0.20 | 0.993 | Cs 86% |
| 28 | 1.87 to 1.94 | 1.83 | 0.19 | 0.992 | Cs 86% |
| 29 | 1.90 to 1.98 | 1.81 | 0.17 | 0.992 | Cs 85% |
| 30 | 1.94 to 2.02 | 1.77 | 0.21 | 0.992 | Cs 86% |
| 31 | 1.98 to 2.06 | 1.73 | 0.18 | 0.991 | Cs 85% |
| 32 | 2.01 to 2.09 | 1.70 | 0.16 | 0.991 | Cs 85% |
| 33 | 2.05 to 2.12 | 1.73 | 0.19 | 0.991 | Cs 85% |
| 34 | 2.09 to 2.17 | 1.70 | 0.21 | 0.990 | Cs 84% |
| 35 | 2.12 to 2.21 | 1.76 | 0.18 | 0.990 | Cs 83% |
| 36 | 2.17 to 2.25 | 1.78 | 0.16 | 0.990 | Cs 82% |
| 37 | 2.21 to 2.29 | 1.77 | 0.14 | 0.989 | Cs 82% |
| 38 | 2.24 to 2.34 | 1.75 | 0.14 | 0.989 | Cs 82% |
| 39 | 2.29 to 2.40 | 1.76 | 0.17 | 0.988 | Cs 82% |
| 40 | 2.32 to 2.45 | 1.78 | 0.16 | 0.988 | Cs 80% |
| 41 | 2.37 to 2.49 | 1.82 | 0.16 | 0.987 | Cs 80% |
| 42 | 2.39 to 2.56 | 1.76 | 0.21 | 0.987 | Cs 76% |
| 43 | 2.49 to 2.60 | 1.93 | 0.24 | 0.986 | Cs 71% |
| 44 | 2.55 to 2.66 | 1.99 | 0.24 | 0.986 | Cs 70% |
| 45 | 2.59 to 2.69 | 2.04 | 0.28 | 0.985 | Cs 64% |
| 46 | 2.63 to 2.78 | 2.09 | 0.19 | 0.985 | Cs 55% |
| 47 | 2.68 to 2.83 | 2.20 | 0.20 | 0.984 | Cs 53% |
| 48 | 2.73 to 2.87 | 2.12 | 0.19 | 0.983 | Cs 51% |
| 49 | 2.79 to 2.92 | 2.12 | 0.19 | 0.983 | Cs 48% |
| 50 | 2.86 to 2.98 | 2.18 | 0.17 | 0.982 | Cs 40% |
| 51 | 2.93 to 3.02 | 2.12 | 0.13 | 0.981 | O 42% |
| 52 | 2.99 to 3.08 | 2.03 | 0.15 | 0.981 | O 47% |
| 53 | 3.04 to 3.13 | 2.07 | 0.12 | 0.980 | O 48% |
| 54 | 3.07 to 3.18 | 2.01 | 0.12 | 0.979 | O 53% |
| 55 | 3.12 to 3.23 | 1.91 | 0.10 | 0.979 | O 55% |
| 56 | 3.14 to 3.29 | 1.85 | 0.16 | 0.978 | O 56% |
| 57 | 3.23 to 3.37 | 1.88 | 0.11 | 0.977 | O 59% |
| 58 | 3.28 to 3.43 | 1.89 | 0.13 | 0.976 | O 58% |
| 59 | 3.36 to 3.51 | 1.93 | 0.10 | 0.975 | O 63% |
| 60 | 3.40 to 3.56 | 1.89 | 0.11 | 0.975 | O 63% |
| 61 | 3.49 to 3.59 | 1.81 | 0.11 | 0.974 | O 63% |
| 62 | 3.55 to 3.63 | 1.79 | 0.13 | 0.973 | O 69% |
| 63 | 3.58 to 3.68 | 1.61 | 0.17 | 0.972 | O 74% |
| 64 | 3.61 to 3.73 | 1.60 | 0.17 | 0.972 | O 71% |
| 65 | 3.67 to 3.77 | 1.67 | 0.14 | 0.971 | O 69% |
| 66 | 3.73 to 3.83 | 1.59 | 0.14 | 0.970 | O 70% |
| 67 | 3.77 to 3.89 | 1.78 | 0.14 | 0.969 | O 67% |
| 68 | 3.83 to 3.95 | 1.72 | 0.15 | 0.968 | O 67% |
| 69 | 3.88 to 3.99 | 1.75 | 0.11 | 0.968 | O 69% |
| 70 | 3.94 to 4.05 | 1.67 | 0.14 | 0.967 | O 71% |
| 71 | 3.99 to 4.10 | 1.59 | 0.11 | 0.966 | O 70% |
| 72 | 4.05 to 4.17 | 1.55 | 0.11 | 0.965 | O 66% |
| 73 | 4.13 to 4.24 | 1.58 | 0.08 | 0.964 | O 67% |
| 74 | 4.19 to 4.33 | 1.56 | 0.11 | 0.962 | O 65% |
| 75 | 4.27 to 4.41 | 1.69 | 0.10 | 0.961 | O 63% |
| 76 | 4.33 to 4.47 | 1.67 | 0.09 | 0.959 | O 73% |
| 77 | 4.41 to 4.57 | 1.59 | 0.12 | 0.958 | O 66% |
| 78 | 4.54 to 4.67 | 1.71 | 0.12 | 0.956 | O 65% |
| 79 | 4.64 to 4.74 | 1.69 | 0.12 | 0.954 | O 66% |
| 80 | 4.72 to 4.87 | 1.72 | 0.09 | 0.952 | O 64% |
| 81 | 4.83 to 5.01 | 1.70 | 0.05 | 0.949 | O 64% |
| 82 | 5.36 to 5.62 | 1.42 | 0.08 | 0.939 | Na 77% |
| 83 | 5.96 to 6.04 | 1.48 | 0.04 | 0.927 | Na 83% |
| 84 | 6.10 to 6.25 | 1.59 | 0.09 | 0.923 | Na 79% |
| 85 | 6.39 to 6.49 | 1.48 | 0.08 | 0.916 | Na 79% |
| 86 | 6.49 to 6.60 | 1.36 | 0.09 | 0.914 | Na 78% |
| 87 | 6.70 to 6.84 | 1.19 | 0.07 | 0.908 | Na 77% |
| 88 | 6.84 to 6.98 | 1.38 | 0.03 | 0.904 | Na 74% |
| 89 | 7.16 to 7.25 | 1.55 | 0.07 | 0.897 | Na 78% |
| 90 | 7.20 to 7.44 | 1.44 | 0.09 | 0.894 | Na 75% |
| 91 | 8.44 to 8.53 | 0.30 | 0.02 | 0.860 | O 93% |
| 92 | 8.53 to 8.61 | 0.26 | 0.05 | 0.857 | O 91% |
| 93 | 8.59 to 8.69 | 0.19 | 0.05 | 0.855 | O 86% |
| 94 | 8.68 to 8.89 | 0.25 | 0.03 | 0.851 | O 93% |
| 95 | 8.91 to 9.05 | 0.05 | 0.04 | 0.845 | O 83% |
| 96 | 8.97 to 9.10 | 0.21 | 0.10 | 0.843 | O 86% |
| 97 | 9.11 to 9.20 | 0.35 | 0.06 | 0.839 | O 88% |
| 98 | 9.28 to 9.37 | 0.48 | 0.05 | 0.834 | O 91% |
| 99 | 9.41 to 9.47 | 0.34 | 0.02 | 0.830 | O 85% |
| 100 | 9.48 to 9.59 | 0.29 | 0.03 | 0.827 | O 86% |
| 101 | 9.57 to 9.67 | 0.32 | 0.02 | 0.824 | O 94% |
| 102 | 9.64 to 9.73 | 0.32 | 0.03 | 0.822 | O 93% |
| 103 | 9.74 to 9.84 | 0.35 | 0.04 | 0.818 | O 93% |
| 104 | 9.81 to 9.89 | 0.39 | 0.04 | 0.816 | O 89% |
| 105 | 9.89 to 10.03 | 0.30 | 0.02 | 0.813 | O 95% |
| 106 | 10.10 to 10.17 | 0.34 | 0.01 | 0.807 | O 96% |
| 107 | 10.59 to 10.66 | 0.15 | 0.00 | 0.791 | O 79% |
| 108 | 10.65 to 10.77 | 0.16 | 0.01 | 0.788 | O 80% |
| 109 | 10.81 to 10.86 | 0.12 | 0.01 | 0.783 | O 78% |
| 110 | 10.89 to 11.02 | 0.18 | 0.02 | 0.779 | O 80% |
| 111 | 11.10 to 11.16 | 0.31 | 0.01 | 0.773 | O 79% |
| 112 | 11.42 to 11.48 | 0.29 | 0.01 | 0.762 | O 77% |
| 113 | 11.82 to 11.94 | 0.18 | 0.01 | 0.747 | O 78% |
| 114 | 11.94 to 12.01 | 0.21 | 0.05 | 0.743 | O 90% |
| 115 | 12.00 to 12.13 | 0.20 | 0.04 | 0.741 | O 86% |
| 116 | 12.32 to 12.39 | 0.30 | 0.01 | 0.729 | O 96% |
| 117 | 12.51 to 12.69 | 0.22 | 0.01 | 0.721 | O 78% |
| 118 | 16.64 to 16.70 | 0.07 | 0.00 | 0.571 | O 78% |
| 119 | 16.84 to 16.89 | 0.18 | 0.01 | 0.564 | O 77% |
| 120 | 16.98 to 17.02 | 0.17 | 0.01 | 0.559 | O 77% |
| 121 | 21.68 to 21.76 | 0.33 | 0.01 | 0.399 | O 78% |
| 122 | 21.78 to 21.90 | 0.37 | 0.00 | 0.394 | O 78% |
| 123 | 21.93 to 22.12 | 0.36 | 0.01 | 0.389 | O 78% |
| 124 | 22.14 to 22.35 | 0.35 | 0.01 | 0.382 | O 78% |
| 125 | 22.48 to 22.73 | 0.42 | 0.03 | 0.371 | O 78% |
| 126 | 22.67 to 22.94 | 0.43 | 0.03 | 0.366 | O 79% |
| 127 | 23.45 to 23.69 | 0.35 | 0.00 | 0.343 | O 70% |
| 128 | 23.97 to 24.06 | 0.31 | 0.02 | 0.331 | O 70% |
| 129 | 24.05 to 24.13 | 0.33 | 0.03 | 0.329 | O 70% |
| 130 | 24.10 to 24.26 | 0.33 | 0.02 | 0.327 | O 72% |
| 131 | 24.19 to 24.38 | 0.33 | 0.01 | 0.324 | O 76% |
| 132 | 24.34 to 24.49 | 0.33 | 0.01 | 0.320 | O 84% |
| 133 | 24.48 to 24.59 | 0.33 | 0.02 | 0.316 | O 87% |
| 134 | 24.59 to 24.72 | 0.33 | 0.03 | 0.313 | O 88% |
| 135 | 24.66 to 24.76 | 0.33 | 0.01 | 0.312 | O 91% |
| 136 | 24.70 to 24.92 | 0.33 | 0.02 | 0.310 | O 84% |
| 137 | 24.75 to 25.06 | 0.31 | 0.03 | 0.306 | O 82% |
| 138 | 24.93 to 25.12 | 0.36 | 0.02 | 0.302 | O 93% |
| 139 | 25.10 to 25.29 | 0.37 | 0.02 | 0.300 | O 88% |
| 140 | 25.24 to 25.82 | 0.35 | 0.01 | 0.293 | O 77% |
| 141 | 27.54 to 27.56 | 0.24 | 0.00 | 0.243 | O 100% |
| 142 | 29.99 to 30.12 | 0.29 | 0.02 | 0.192 | O 56% |
| 143 | 30.11 to 30.42 | 0.24 | 0.02 | 0.188 | O 56% |
| 144 | 30.51 to 30.75 | 0.22 | 0.01 | 0.182 | O 54% |

#### Expansion to first order

Warming at a fixed cell builds up a thermal pressure, positive in compression, whose slope with temperature is Σ c·γᵢ/V over the modes, where c is a mode's heat capacity. Letting the cell yield turns that into α = S·Σ c·γ/V. At 300 K, Cv = 2.4740 k per atom and V = 21.273 Å³ per atom, so Cv/V = 1.6056 MPa/K.

| Direction | γ, weighted by heat capacity | Thermal pressure's slope (MPa/K) | α (10⁻⁶/K) |
| --- | --- | --- | --- |
| xx | 1.131 | 1.816 | −5.81 |
| yy | 1.307 | 2.099 | 23.95 |
| zz | 1.788 | 2.870 | 46.39 |
| yz | 0.077 | 0.124 | 23.21 |
| xz | 0.029 | 0.047 | −1.39 |
| xy | 0.297 | 0.477 | 33.98 |

The first three add up to a volume coefficient of 64.5×10⁻⁶/K, and the shears are engineering strains. The tensor's principal values are −14.0, 26.5, 52.0×10⁻⁶/K. Zero-point motion alone swells the static cell by 0.69% in volume. The heat capacity at constant pressure adds T·V·α·C·α, which is 0.0887 k per atom at 300 K.

| T (K) | γ = αBV/Cv | α along a (10⁻⁶/K) | along b | along c | α volume | Volume over the static one (%) | Cp (J/(K mol of atoms)) |
| --- | --- | --- | --- | --- | --- | --- | --- |
| 30 | 1.745 | −14.64 | −5.11 | 31.31 | 20.78 | 0.715 | 5.115 |
| 40 | 1.760 | −13.70 | −3.52 | 36.24 | 29.41 | 0.740 | 7.185 |
| 50 | 1.755 | −12.58 | −2.06 | 39.54 | 36.14 | 0.773 | 8.868 |
| 75 | 1.708 | −10.34 | 0.58 | 44.22 | 46.97 | 0.879 | 11.889 |
| 100 | 1.642 | −8.94 | 2.16 | 46.57 | 52.92 | 1.004 | 13.977 |
| 125 | 1.581 | −8.03 | 3.15 | 47.91 | 56.50 | 1.141 | 15.552 |
| 150 | 1.528 | −7.42 | 3.81 | 48.76 | 58.84 | 1.286 | 16.799 |
| 200 | 1.447 | −6.65 | 4.64 | 49.76 | 61.68 | 1.588 | 18.709 |
| 250 | 1.387 | −6.18 | 5.16 | 50.36 | 63.38 | 1.901 | 20.158 |
| 300 | 1.343 | −5.86 | 5.52 | 50.76 | 64.53 | 2.221 | 21.308 |
| 350 | 1.310 | −5.63 | 5.78 | 51.05 | 65.36 | 2.545 | 22.232 |
| 400 | 1.285 | −5.47 | 5.98 | 51.27 | 65.97 | 2.874 | 22.985 |
| 450 | 1.267 | −5.34 | 6.14 | 51.43 | 66.43 | 3.205 | 23.607 |
| 500 | 1.252 | −5.25 | 6.26 | 51.56 | 66.79 | 3.538 | 24.128 |
| 600 | 1.232 | −5.12 | 6.43 | 51.74 | 67.29 | 4.208 | 24.958 |

Under 30 K the mesh is too coarse for the few modes that count. By 700 K the strain from warming has passed 1.7% in the mean or 3% in one direction, and a theory of first order gives no value.

#### The quasi-harmonic approximation over volume

At each of these volumes the cell's shape and the atoms were relaxed in the static potential, and the phonons were calculated again. Energies are in meV per atom, the static one being measured from the static minimum.

| Change (%) | Volume (Å³/atom) | Static energy | Static pressure (GPa) | Lowest mode (THz) | Mean (THz) | Phonons' free energy at 0 K | 300 K | 600 K | 900 K | In the fit |
| --- | --- | --- | --- | --- | --- | --- | --- | --- | --- | --- |
| −3.5 | 20.529 | 2.90 | 1.285 | 0.28i | 8.438 | 52.34 | −3.35 | −129.62 | −293.40 | yes |
| −2.0 | 20.848 | 0.92 | 0.708 | 0.30i | 8.361 | 51.87 | −4.84 | −132.46 | −297.60 | yes |
| −1.0 | 21.061 | 0.23 | 0.345 | 0.31i | 8.309 | 51.55 | −5.83 | −134.33 | −300.37 | yes |
| 0.0 | 21.273 | 0.00 | 0.000 | 0.32i | 8.261 | 51.25 | −6.73 | −136.02 | −302.87 | yes |
| 1.0 | 21.486 | 0.22 | −0.324 | 0.32i | 8.212 | 50.94 | −7.73 | −137.91 | −305.68 | yes |
| 2.0 | 21.699 | 0.85 | −0.627 | 0.32i | 8.163 | 50.64 | −8.74 | −139.82 | −308.51 | yes |
| 3.5 | 22.018 | 2.52 | −1.044 | 0.34i | 8.094 | 50.21 | −10.23 | −142.66 | −312.72 | yes |
| 5.0 | 22.337 | 4.97 | −1.410 | 0.34i | 8.028 | 49.80 | −11.80 | −145.68 | −317.21 | yes |
| 7.0 | 22.762 | 9.30 | −1.836 | 0.36i | 7.947 | 49.30 | −13.62 | −149.15 | −322.36 | yes |
| 9.5 | 23.294 | 16.14 | −2.271 | 0.38i | 7.856 | 48.74 | −15.83 | −153.42 | −328.70 | yes |

Modes that are imaginary or under 0.1 THz are left out of the sums, and take their entropy with them. So the fit uses the longest run of volumes round the static one in which a real lowest mode keeps a third of its frequency, the share that is left out changes by under 0.05%, the cell relaxed, and the results lie on smooth curves.

The static energy is fitted by a third-order Birch–Murnaghan curve, which gives the calculated pressures within 0.04 GPa, and the phonons' free energy by a parabola, which misses it at 300 K by at most 0.131 meV per atom. Their sum F is least at the equilibrium volume. There B = V·∂²F/∂V², α = (∂s/∂V)/B with s the entropy, and Cp = Cv + T·V·B·α².

| T (K) | Volume (Å³/atom) | B (GPa) | α volume (10⁻⁶/K) | The same to first order | Cp (J/(K mol of atoms)) |
| --- | --- | --- | --- | --- | --- |
| 0 | 21.4158 | 32.6 | 0.0 | 0.0 | 0.000 |
| 50 | 21.4344 | 32.3 | 38.6 | 36.1 | 8.945 |
| 75 | 21.4586 | 32.1 | 49.9 | 47.0 | 11.940 |
| 100 | 21.4877 | 31.8 | 56.5 | 52.9 | 14.004 |
| 125 | 21.5188 | 31.5 | 60.6 | 56.5 | 15.558 |
| 150 | 21.5527 | 31.2 | 63.6 | 58.8 | 16.788 |
| 200 | 21.6239 | 30.5 | 67.8 | 61.7 | 18.673 |
| 250 | 21.6985 | 29.9 | 71.0 | 63.4 | 20.108 |
| 300 | 21.7774 | 29.2 | 73.7 | 64.5 | 21.248 |
| 350 | 21.8589 | 28.6 | 76.1 | 65.4 | 22.171 |
| 400 | 21.9440 | 27.9 | 78.5 | 66.0 | 22.928 |
| 450 | 22.0311 | 27.3 | 80.7 | 66.4 | 23.559 |
| 500 | 22.1217 | 26.6 | 83.0 | 66.8 | 24.099 |
| 600 | 22.3111 | 25.2 | 87.7 | 67.3 | 24.990 |
| 700 | 22.5137 | 23.9 | 92.7 | none | 25.736 |
| 800 | 22.7294 | 22.5 | 98.2 | none | 26.416 |
| 900 | 22.9610 | 21.1 | 104.4 | none | 27.081 |
| 1000 | 23.2099 | 19.7 | 111.5 | none | 27.769 |

#### Error bars

The first-order calculation was repeated with a supercell of 720 atoms, a mesh of 6×6×4 and strains of ±1.0%. Its lowest mode is 0.08i THz. At 300 K the two runs give the following.

| Run | α along a (10⁻⁶/K) | along b | along c | α volume | γ = αBV/Cv | Static B (GPa) | Cp (J/(K mol of atoms)) | Entropy (J/(K mol of atoms)) |
| --- | --- | --- | --- | --- | --- | --- | --- | --- |
| Main | −5.86 | 5.52 | 50.76 | 64.53 | 1.34 | 33.42 | 21.31 | 33.19 |
| Repeated | −1.92 | 13.44 | 46.47 | 65.80 | 1.37 | 33.42 | 21.26 | 33.21 |

The fit over volume was repeated without an outer volume.

| Fit | B (GPa) | α volume (10⁻⁶/K) |
| --- | --- | --- |
| All volumes | 29.24 | 73.67 |
| Without the smallest | 29.58 | 73.17 |
| Without the largest | 28.80 | 75.68 |

The potential was tested against r²SCAN+rVV10 in a cell of 48 atoms of ordering F3-92, at rest and with every atom moved at random by about 0.06 Å along each axis, one way and then the opposite way. The part of the forces that changes sign is harmonic, and the part that keeps its sign is anharmonic.

| Part | DFT's rms force (eV/Å) | The potential's over DFT's, by least squares | Rms miss |
| --- | --- | --- | --- |
| Harmonic | 1.7973 | 1.01 | 2% |
| Anharmonic | 0.5029 | 1.02 | 4% |

Scaling each set of constants to match DFT gives a further row. The expansion goes as the cubic constants over the square of the harmonic ones, γ as their plain ratio, B as the harmonic ones, and the entropy as −1.5R times their logarithm.

| Value | Source | Arithmetic | Change |
| --- | --- | --- | --- |
| Volume expansion, first order (10⁻⁶/K) | supercell, mesh and strain | 65.80 − 64.53 | 1.27 |
| Volume expansion, first order (10⁻⁶/K) | the two theories | 73.67 − 64.53 | 9.14 |
| Volume expansion, first order (10⁻⁶/K) | the overall force ratio to DFT | 64.53 × (1.01²/1.02 − 1) | 0.01 |
| Volume expansion, quasi-harmonic over volume (10⁻⁶/K) | the two theories | 64.53 − 73.67 | −9.14 |
| Volume expansion, quasi-harmonic over volume (10⁻⁶/K) | the fit's range | 75.68 − 73.67 | 2.01 |
| Volume expansion, quasi-harmonic over volume (10⁻⁶/K) | the overall force ratio to DFT | 73.67 × (1.01²/1.02 − 1) | 0.01 |
| Grüneisen parameter, αBV/Cv | supercell, mesh and strain | 1.37 − 1.34 | 0.03 |
| Grüneisen parameter, αBV/Cv | the two theories | 9.14 × 0.0208, which is BV/Cv in 10⁶ K | 0.19 |
| Grüneisen parameter, αBV/Cv | the overall force ratio to DFT | 1.34 × (1.01/1.02 − 1) | −0.01 |
| Cp (J/(K mol of atoms)) | supercell, mesh and strain | 21.26 − 21.31 | −0.05 |
| Cp (J/(K mol of atoms)) | the expansion's bar | 2 × 9.23/92.57 × 0.74, which is Cp − Cv; 92.57 is the sum of the principal expansions without their signs | 0.15 |
| Vibrational entropy (J/(K mol of atoms)) | supercell, mesh and strain | 33.21 − 33.19 | 0.02 |
| Vibrational entropy (J/(K mol of atoms)) | the overall force ratio to DFT | 1.5R × ln 1.01 | 0.12 |
| Static bulk modulus (GPa) | supercell, mesh and strain | 33.42 − 33.42 | 0.00 |
| Static bulk modulus (GPa) | the overall force ratio to DFT | 33.42 × (1/1.01 − 1) | −0.33 |
| Bulk modulus, quasi-harmonic over volume (GPa) | the fit's range | 28.80 − 29.24 | −0.44 |
| Bulk modulus, quasi-harmonic over volume (GPa) | the overall force ratio to DFT | 29.24 × (1/1.01 − 1) | −0.29 |

A value's bar is the root of the sum of the squares of its changes, and at least one in the last place that is printed.

### The polymorph's values

| At 300 K | Value | Error bar | The bar covers | Spread among orderings |
| --- | --- | --- | --- | --- |
| Volume expansion, first order (10⁻⁶/K) | 69.0 | ±8.6 | supercell, mesh and strain; the two theories; the overall force ratio to DFT | 3.2 |
| Volume expansion, quasi-harmonic over volume (10⁻⁶/K) | 77.4 | ±8.9 | the two theories; the fit's range; the overall force ratio to DFT | 1.8 |
| Grüneisen parameter, αBV/Cv | 1.49 | ±0.18 | supercell, mesh and strain; the two theories; the overall force ratio to DFT | 0.09 |
| Cp (J/(K mol of atoms)) | 21.24 | ±0.16 | supercell, mesh and strain; the expansion's bar | 0.07 |
| Vibrational entropy (J/(K mol of atoms)) | 33.08 | ±0.13 | supercell, mesh and strain; the overall force ratio to DFT | 0.05 |
| Static bulk modulus (GPa) | 34.6 | ±0.3 | supercell, mesh and strain; the overall force ratio to DFT | 0.5 |
| Bulk modulus, quasi-harmonic over volume (GPa) | 30.2 | ±0.6 | the fit's range; the overall force ratio to DFT | 1.0 |
| Cp (J/(g K)) | 0.359 | ±0.003 | supercell, mesh and strain; the expansion's bar | 0.001 |
| Debye temperature of the hot limit, from the mean square frequency (K) | 724 | not calculated | nothing | 1 |

The linear expansion of ordering F3-5 at 300 K, to first order and in 10⁻⁶/K, is:

| Run | Along a | Along b | Along c | Least principal value | Middle | Greatest |
| --- | --- | --- | --- | --- | --- | --- |
| Main | 23.3 | 11.3 | 35.6 | 9.2 | 23.4 | 40.4 |
| Repeated with other settings | 17.4 | 12.9 | 41.2 | 10.3 | 19.7 | 43.7 |

As a test, six supercells were drawn from the harmonic phonons' own distribution of displacements, with zero-point motion. This is the rms force that the harmonic constants miss in them, as a share of the whole, at the first of 100, 300 and 600 K where it passes 40%. A large share need not shift an element's mean frequency much.

| T (K) | All atoms of ordering F3-5 | O | Na | P | V | As | Nb | Cs |
| --- | --- | --- | --- | --- | --- | --- | --- | --- |
| 300 | 38% | 45% | 41% | 20% | 23% | 37% | 25% | 46% |
| 600 | 59% | 68% | 53% | 32% | 31% | 42% | 26% | 72% |

| T (K) | All atoms of ordering F3-1 | O | Na | P | V | As | Nb | Cs |
| --- | --- | --- | --- | --- | --- | --- | --- | --- |
| 300 | 36% | 44% | 32% | 26% | 22% | 24% | 23% | 43% |
| 600 | 50% | 59% | 43% | 35% | 36% | 31% | 27% | 51% |

| T (K) | All atoms of ordering F3-36 | O | Na | P | V | As | Nb | Cs |
| --- | --- | --- | --- | --- | --- | --- | --- | --- |
| 300 | 38% | 45% | 38% | 27% | 22% | 27% | 24% | 42% |
| 600 | 54% | 62% | 55% | 39% | 27% | 38% | 29% | 63% |

| T (K) | All atoms of ordering F3-92 | O | Na | V | Nb | As | P | Cs |
| --- | --- | --- | --- | --- | --- | --- | --- | --- |
| 300 | 38% | 45% | 40% | 25% | 27% | 29% | 26% | 45% |
| 600 | 61% | 69% | 48% | 31% | 32% | 34% | 30% | 77% |

Each error bar is the weighted mean of the orderings' own. No bar covers anharmonicity beyond the quasi-harmonic level or the functional's error. The test against DFT enters only as overall ratios of the forces in a fixed cell, and strains nothing, so the potential's error can be far over these bars, most of all in the bulk modulus. With the force constants interpolated between the supercell's own wave vectors, ordering F3-1 has imaginary modes down to 0.26i THz, which are left out of any sum that meets them. At q = (−3/17, 1/17, 1/17) in the conventional cell's reciprocal axes, interpolation gives 0.26i THz, and a supercell that holds that wave vector gives 0.36 THz. So that mode is an artefact of the interpolation. For these phonons DFT's structure of ordering F3-92 was relaxed afresh in the learned potential, which changed it by 0.2% in volume and up to 0.38 Å in an atom's place. The phonons are those of the result, which can differ from the search's structure too. With the force constants interpolated between the supercell's own wave vectors, ordering F3-92 has imaginary modes down to 0.39i THz, which are left out of any sum that meets them. At q = (1/6, 1/6, 0) in the conventional cell's reciprocal axes, interpolation gives 0.39i THz, and a supercell that holds that wave vector gives 0.30 THz. So that mode is an artefact of the interpolation. False softness tends to overstate the atoms' thermal motion, and makes other values that hang on the lowest modes less sure. In ordering F3-5 59% of the rms force at 600 K isn't harmonic, so its values at that temperature and above are rough. For Cs in ordering F3-5 46% of the rms force isn't harmonic at 300 K, so that element's motion is rough from there. In ordering F3-1 50% of the rms force at 600 K isn't harmonic, so its values at that temperature and above are rough. For O in ordering F3-1 44% of the rms force isn't harmonic at 300 K, so that element's motion is rough from there. In ordering F3-36 54% of the rms force at 600 K isn't harmonic, so its values at that temperature and above are rough. For O in ordering F3-36 45% of the rms force isn't harmonic at 300 K, so that element's motion is rough from there. In ordering F3-92 61% of the rms force at 600 K isn't harmonic, so its values at that temperature and above are rough. For Cs in ordering F3-92 45% of the rms force isn't harmonic at 300 K, so that element's motion is rough from there. No separate long-range electric term is added to the phonons, so the splitting of longitudinal from transverse optical modes is missing at Γ and rough near it. Values above room temperature assume that the phase survives.

## Thermal conductivity of the lattice of polymorph F3

The phonons here are calculated in the learned interatomic potential that was used for the structure search.

Phonons carry heat in two ways. Each mode travels as a particle until it is scattered, which gives κ = Σ c·v·v·τ/V from its heat capacity c, group velocity v and lifetime τ. Where branches lie closer together than their widths, heat also passes between them like a wave. That second part, the coherence, comes from the terms of the Green–Kubo formula that join two different branches at one wave vector, each weighted by a Lorentzian of their difference in frequency with the sum of their widths. It is negligible in simple crystals, but its share grows with temperature, and it can dominate in large or soft cells. Both need the modes' widths, and so the cubic part of the energy.

Polymorph F3 is an ensemble of orderings. The values are for ordering F3-5 (P1, 48 atoms), ordering F3-1 (P1, 48 atoms), ordering F3-36 (P1, 48 atoms) and ordering F3-92 (P1, 48 atoms), which stand for 38%, 28%, 27% and 7% of its weight at 300 K, each for itself and for any uncalculated orderings that are assigned to it. Its values are their averages with those weights, scaled to add up to one, at every temperature, and a spread is their weighted standard deviation. Each is a periodic ordering, so disorder within a crystal isn't included.

### Ordering F3-5

The structure (48 atoms in the primitive cell) is at rest in the potential, and its harmonic constants come from a supercell of 2016 atoms.

#### How anharmonic it is

Six supercells were drawn at each temperature from the harmonic phonons' own distribution of displacements, with zero-point motion and without modes under 0.3 THz. The measure is the rms of the force that the harmonic constants miss, over the rms of the whole force. The test's supercell is smaller than the phonons', and has harmonic constants of its own. Perturbation theory is taken here to be rough where that passes 0.4.

| T (K) | All atoms | O | Na | P | V | As | Nb | Cs |
| --- | --- | --- | --- | --- | --- | --- | --- | --- |
| 100 | 0.204 | 0.225 | 0.246 | 0.167 | 0.157 | 0.219 | 0.174 | 0.248 |
| 300 | 0.376 | 0.447 | 0.407 | 0.203 | 0.231 | 0.365 | 0.253 | 0.456 |
| 600 | 0.588 | 0.677 | 0.532 | 0.319 | 0.314 | 0.420 | 0.265 | 0.720 |

#### Third-order force constants

Each atom of the primitive cell was moved by ±0.03 Å along each axis, together with each atom within 6.01 Å of it, in a supercell of 144 atoms. That took 71,784 supercells. From the force F on a third atom, Φ = −[F(+,+) − F(+,−) − F(−,+) + F(−,−)]/(4h²), where h is the step. The constants were kept for the 40,458 ordered sets of three atoms, the first in the primitive cell, that all lie within that range of one another. They should not depend on the order of the three, and averaging over the orders changed them by 0.28%. They should also sum to zero over any one atom, since moving the whole crystal costs nothing. The cut-off breaks that rule slightly, and restoring it changed them by 0.37%.

#### Widths

A mode decays into two others, or merges with one, at a rate given by the golden rule, and its width is that rate over 2π. The sum runs over a mesh of 100 wave vectors, of which 51 are distinct, with tetrahedra for the conservation of energy. Natural isotopes add a width that doesn't depend on temperature. Widths here are full widths in THz, and a lifetime is τ = 1/(2π × width). These are the optical modes at Γ. The rule fails for a mode that is wider than its frequency, and overstates the isotopes' width in a flat branch. No separate long-range electric term is added to the phonons, so the splitting of longitudinal from transverse optical modes is missing at Γ and rough near it.

| Mode | THz | Width at 100 K | 300 K | 600 K | From isotopes | Lifetime at 300 K (ps) |
| --- | --- | --- | --- | --- | --- | --- |
| 4 | 0.57 | 0.1531 | 0.4760 | overdamped | 0.0000 | 0.334 |
| 5 | 0.79 | 0.1277 | 0.3961 | overdamped | 0.0000 | 0.402 |
| 6 | 0.89 | 0.0517 | 0.1654 | 0.3330 | 0.0000 | 0.962 |
| 7 | 1.04 | 0.0397 | 0.1274 | 0.2565 | 0.0000 | 1.25 |
| 8 | 1.05 | 0.0444 | 0.1424 | 0.2868 | 0.0000 | 1.12 |
| 9 | 1.20 | 0.1015 | 0.3125 | 0.6269 | 0.0000 | 0.509 |
| 10 | 1.24 | 0.1273 | 0.3904 | 0.7827 | 0.0000 | 0.408 |
| 11 | 1.29 | 0.1151 | 0.3550 | 0.7120 | 0.0000 | 0.448 |
| 12 | 1.34 | 0.0471 | 0.1500 | 0.3020 | 0.0000 | 1.06 |
| 13 | 1.37 | 0.0596 | 0.1896 | 0.3815 | 0.0000 | 0.839 |
| 14 | 1.43 | 0.0543 | 0.1723 | 0.3466 | 0.0000 | 0.924 |
| 15 | 1.44 | 0.0472 | 0.1515 | 0.3052 | 0.0000 | 1.05 |
| 16 | 1.52 | 0.0883 | 0.2749 | 0.5519 | 0.0000 | 0.579 |
| 17 | 1.54 | 0.0428 | 0.1365 | 0.2746 | 0.0000 | 1.17 |
| 18 | 1.57 | 0.0645 | 0.2022 | 0.4062 | 0.0000 | 0.787 |
| 19 | 1.59 | 0.0522 | 0.1653 | 0.3324 | 0.0000 | 0.963 |
| 20 | 1.66 | 0.0701 | 0.2176 | 0.4368 | 0.0000 | 0.731 |
| 21 | 1.68 | 0.0794 | 0.2490 | 0.5004 | 0.0000 | 0.639 |
| 22 | 1.72 | 0.0519 | 0.1629 | 0.3273 | 0.0000 | 0.977 |
| 23 | 1.76 | 0.0574 | 0.1793 | 0.3602 | 0.0000 | 0.887 |
| 24 | 1.81 | 0.0654 | 0.2048 | 0.4115 | 0.0000 | 0.777 |
| 25 | 1.83 | 0.0730 | 0.2273 | 0.4564 | 0.0000 | 0.700 |
| 26 | 1.86 | 0.0440 | 0.1390 | 0.2795 | 0.0000 | 1.14 |
| 27 | 1.88 | 0.0447 | 0.1407 | 0.2828 | 0.0000 | 1.13 |
| 28 | 1.92 | 0.0464 | 0.1463 | 0.2942 | 0.0000 | 1.09 |
| 29 | 1.93 | 0.0718 | 0.2216 | 0.4445 | 0.0000 | 0.718 |
| 30 | 1.96 | 0.0403 | 0.1282 | 0.2580 | 0.0000 | 1.24 |
| 31 | 2.00 | 0.0453 | 0.1426 | 0.2867 | 0.0000 | 1.12 |
| 32 | 2.03 | 0.0789 | 0.2432 | 0.4879 | 0.0000 | 0.654 |
| 33 | 2.07 | 0.0774 | 0.2392 | 0.4799 | 0.0000 | 0.665 |
| 34 | 2.11 | 0.0662 | 0.2048 | 0.4109 | 0.0000 | 0.777 |
| 35 | 2.13 | 0.0350 | 0.1104 | 0.2221 | 0.0000 | 1.44 |
| 36 | 2.17 | 0.0541 | 0.1693 | 0.3401 | 0.0000 | 0.940 |
| 37 | 2.21 | 0.0652 | 0.2012 | 0.4038 | 0.0000 | 0.791 |
| 38 | 2.26 | 0.0534 | 0.1667 | 0.3349 | 0.0000 | 0.955 |
| 39 | 2.32 | 0.0567 | 0.1750 | 0.3512 | 0.0000 | 0.910 |
| 40 | 2.38 | 0.0653 | 0.2022 | 0.4058 | 0.0000 | 0.787 |
| 41 | 2.43 | 0.0566 | 0.1765 | 0.3545 | 0.0000 | 0.902 |
| 42 | 2.44 | 0.0815 | 0.2524 | 0.5067 | 0.0000 | 0.631 |
| 43 | 2.52 | 0.1043 | 0.3188 | 0.6392 | 0.0000 | 0.499 |
| 44 | 2.56 | 0.0711 | 0.2182 | 0.4378 | 0.0000 | 0.729 |
| 45 | 2.62 | 0.0858 | 0.2654 | 0.5329 | 0.0000 | 0.600 |
| 46 | 2.66 | 0.1123 | 0.3440 | 0.6901 | 0.0000 | 0.463 |
| 47 | 2.73 | 0.0861 | 0.2621 | 0.5253 | 0.0000 | 0.607 |
| 48 | 2.76 | 0.0955 | 0.2924 | 0.5863 | 0.0000 | 0.544 |
| 49 | 2.80 | 0.1894 | 0.5672 | 1.1347 | 0.0001 | 0.281 |
| 50 | 2.84 | 0.1326 | 0.4055 | 0.8130 | 0.0001 | 0.392 |
| 51 | 2.92 | 0.0997 | 0.3074 | 0.6171 | 0.0001 | 0.518 |
| 52 | 2.94 | 0.1395 | 0.4224 | 0.8461 | 0.0001 | 0.377 |
| 53 | 2.99 | 0.1123 | 0.3413 | 0.6844 | 0.0000 | 0.466 |
| 54 | 3.02 | 0.1019 | 0.3094 | 0.6201 | 0.0001 | 0.514 |
| 55 | 3.06 | 0.1065 | 0.3240 | 0.6495 | 0.0000 | 0.491 |
| 56 | 3.17 | 0.1088 | 0.3288 | 0.6585 | 0.0000 | 0.484 |
| 57 | 3.24 | 0.1093 | 0.3304 | 0.6619 | 0.0001 | 0.482 |
| 58 | 3.26 | 0.1002 | 0.3013 | 0.6032 | 0.0002 | 0.528 |
| 59 | 3.32 | 0.1444 | 0.4310 | 0.8620 | 0.0002 | 0.369 |
| 60 | 3.44 | 0.1112 | 0.3323 | 0.6648 | 0.0002 | 0.479 |
| 61 | 3.47 | 0.1004 | 0.3001 | 0.6004 | 0.0001 | 0.530 |
| 62 | 3.56 | 0.0997 | 0.2961 | 0.5922 | 0.0001 | 0.537 |
| 63 | 3.61 | 0.1194 | 0.3525 | 0.7043 | 0.0001 | 0.451 |
| 64 | 3.65 | 0.1019 | 0.3032 | 0.6064 | 0.0002 | 0.525 |
| 65 | 3.68 | 0.1145 | 0.3378 | 0.6747 | 0.0002 | 0.471 |
| 66 | 3.75 | 0.1153 | 0.3482 | 0.6978 | 0.0001 | 0.457 |
| 67 | 3.80 | 0.1060 | 0.3130 | 0.6257 | 0.0003 | 0.508 |
| 68 | 3.83 | 0.1077 | 0.3223 | 0.6452 | 0.0001 | 0.494 |
| 69 | 3.91 | 0.1011 | 0.3017 | 0.6041 | 0.0002 | 0.527 |
| 70 | 3.96 | 0.1285 | 0.3806 | 0.7613 | 0.0002 | 0.418 |
| 71 | 4.05 | 0.1262 | 0.3731 | 0.7461 | 0.0005 | 0.426 |
| 72 | 4.09 | 0.1060 | 0.3161 | 0.6326 | 0.0001 | 0.503 |
| 73 | 4.22 | 0.1375 | 0.4035 | 0.8063 | 0.0004 | 0.394 |
| 74 | 4.24 | 0.1281 | 0.3770 | 0.7537 | 0.0004 | 0.422 |
| 75 | 4.33 | 0.1109 | 0.3256 | 0.6507 | 0.0002 | 0.488 |
| 76 | 4.40 | 0.1070 | 0.3249 | 0.6531 | 0.0000 | 0.490 |
| 77 | 4.47 | 0.1328 | 0.3850 | 0.7694 | 0.0002 | 0.413 |
| 78 | 4.55 | 0.1268 | 0.3815 | 0.7660 | 0.0002 | 0.417 |
| 79 | 4.60 | 0.0944 | 0.2779 | 0.5560 | 0.0002 | 0.572 |
| 80 | 4.78 | 0.0987 | 0.2959 | 0.5938 | 0.0001 | 0.538 |
| 81 | 4.86 | 0.1428 | 0.4386 | 0.8827 | 0.0008 | 0.362 |
| 82 | 5.64 | 0.1424 | 0.4415 | 0.8907 | 0.0000 | 0.360 |
| 83 | 6.00 | 0.0985 | 0.2950 | 0.5918 | 0.0000 | 0.540 |
| 84 | 6.10 | 0.0833 | 0.2484 | 0.4982 | 0.0000 | 0.641 |
| 85 | 6.48 | 0.0922 | 0.2856 | 0.5761 | 0.0002 | 0.557 |
| 86 | 6.66 | 0.0999 | 0.3119 | 0.6297 | 0.0002 | 0.510 |
| 87 | 6.68 | 0.0804 | 0.2517 | 0.5086 | 0.0001 | 0.632 |
| 88 | 6.95 | 0.0811 | 0.2384 | 0.4777 | 0.0001 | 0.667 |
| 89 | 7.45 | 0.0879 | 0.2513 | 0.5011 | 0.0001 | 0.633 |
| 90 | 7.79 | 0.1221 | 0.3321 | 0.6596 | 0.0001 | 0.479 |
| 91 | 8.40 | 0.0311 | 0.0843 | 0.1670 | 0.0218 | 1.50 |
| 92 | 8.53 | 0.0846 | 0.2068 | 0.4044 | 0.0023 | 0.761 |
| 93 | 8.65 | 0.0336 | 0.0915 | 0.1815 | 0.0008 | 1.72 |
| 94 | 8.83 | 0.0369 | 0.0939 | 0.1845 | 0.0082 | 1.56 |
| 95 | 9.08 | 0.0434 | 0.1088 | 0.2133 | 0.0045 | 1.40 |
| 96 | 9.24 | 0.0501 | 0.1236 | 0.2419 | 0.0025 | 1.26 |
| 97 | 9.34 | 0.0475 | 0.1337 | 0.2686 | 0.0049 | 1.15 |
| 98 | 9.36 | 0.0486 | 0.1251 | 0.2465 | 0.0000 | 1.27 |
| 99 | 9.45 | 0.0414 | 0.1100 | 0.2176 | 0.0006 | 1.44 |
| 100 | 9.54 | 0.0516 | 0.1323 | 0.2603 | 0.0052 | 1.16 |
| 101 | 9.60 | 0.0397 | 0.1045 | 0.2064 | 0.0060 | 1.44 |
| 102 | 9.73 | 0.0468 | 0.1187 | 0.2334 | 0.0009 | 1.33 |
| 103 | 9.79 | 0.0351 | 0.0926 | 0.1829 | 0.0045 | 1.64 |
| 104 | 9.86 | 0.0422 | 0.1107 | 0.2185 | 0.0015 | 1.42 |
| 105 | 10.06 | 0.0548 | 0.1416 | 0.2785 | 0.0018 | 1.11 |
| 106 | 10.50 | 0.0846 | 0.2017 | 0.3934 | 0.0302 | 0.686 |
| 107 | 10.58 | 0.0218 | 0.0587 | 0.1159 | 0.0000 | 2.71 |
| 108 | 10.73 | 0.0168 | 0.0430 | 0.0844 | 0.0074 | 3.16 |
| 109 | 10.83 | 0.0265 | 0.0680 | 0.1341 | 0.0057 | 2.16 |
| 110 | 10.97 | 0.0352 | 0.0852 | 0.1669 | 0.0035 | 1.79 |
| 111 | 11.19 | 0.0395 | 0.0916 | 0.1784 | 0.0000 | 1.74 |
| 112 | 11.36 | 0.0284 | 0.0732 | 0.1443 | 0.0000 | 2.18 |
| 113 | 11.79 | 0.0391 | 0.1034 | 0.2046 | 0.0100 | 1.40 |
| 114 | 11.87 | 0.0423 | 0.1184 | 0.2378 | 0.0039 | 1.30 |
| 115 | 12.11 | 0.0369 | 0.0883 | 0.1767 | 0.0033 | 1.74 |
| 116 | 12.24 | 0.0615 | 0.1689 | 0.3458 | 0.0072 | 0.904 |
| 117 | 12.46 | 0.0728 | 0.2073 | 0.4262 | 0.0045 | 0.751 |
| 118 | 16.69 | 0.0630 | 0.1184 | 0.2196 | 0.0795 | 0.804 |
| 119 | 16.80 | 0.0425 | 0.0791 | 0.1465 | 0.0724 | 1.05 |
| 120 | 17.17 | 0.0814 | 0.1433 | 0.2623 | 0.0030 | 1.09 |
| 121 | 21.62 | 0.0263 | 0.0827 | 0.1704 | 0.0287 | 1.43 |
| 122 | 21.85 | 0.0153 | 0.0565 | 0.1182 | 0.0100 | 2.39 |
| 123 | 21.87 | 0.0125 | 0.0471 | 0.0989 | 0.0013 | 3.29 |
| 124 | 22.04 | 0.0129 | 0.0507 | 0.1075 | 0.0076 | 2.73 |
| 125 | 22.25 | 0.0085 | 0.0338 | 0.0715 | 0.0006 | 4.64 |
| 126 | 22.49 | 0.0218 | 0.0675 | 0.1368 | 0.0112 | 2.02 |
| 127 | 23.46 | 0.0360 | 0.1198 | 0.2449 | 0.0017 | 1.31 |
| 128 | 23.90 | 0.0220 | 0.0709 | 0.1442 | 0.0326 | 1.54 |
| 129 | 23.98 | 0.0233 | 0.0532 | 0.1023 | 0.0001 | 2.99 |
| 130 | 24.05 | 0.0437 | 0.1108 | 0.2169 | 0.0088 | 1.33 |
| 131 | 24.30 | 0.0206 | 0.0524 | 0.1026 | 0.0035 | 2.85 |
| 132 | 24.42 | 0.0472 | 0.0889 | 0.1639 | 0.0000 | 1.79 |
| 133 | 24.57 | 0.0320 | 0.0567 | 0.1027 | 0.0003 | 2.79 |
| 134 | 24.64 | 0.0585 | 0.1059 | 0.1930 | 0.0293 | 1.18 |
| 135 | 24.73 | 0.0351 | 0.0765 | 0.1452 | 0.0257 | 1.56 |
| 136 | 24.75 | 0.0277 | 0.0672 | 0.1291 | 0.0139 | 1.96 |
| 137 | 24.80 | 0.0426 | 0.0921 | 0.1726 | 0.1048 | 0.808 |
| 138 | 24.84 | 0.0364 | 0.0787 | 0.1475 | 0.0395 | 1.35 |
| 139 | 25.02 | 0.0402 | 0.1183 | 0.2360 | 0.0130 | 1.21 |
| 140 | 25.48 | 0.0629 | 0.1630 | 0.3169 | 0.0087 | 0.927 |
| 141 | 27.74 | 0.0156 | 0.0728 | 0.1593 | the rule fails | none |
| 142 | 29.96 | 0.0184 | 0.0442 | 0.0848 | 0.0813 | 1.27 |
| 143 | 30.22 | 0.0283 | 0.0653 | 0.1237 | 0.0000 | 2.44 |
| 144 | 30.84 | 0.0112 | 0.0253 | 0.0477 | 0.0000 | 6.28 |

Over the whole mesh at 300 K, with the branches numbered by frequency and the means weighted by heat capacity:

| Branch | Mean THz | Heat capacity (kJ/(m³ K)) | Mean speed (km/s) | Mean width (THz) | Particle conductivity (mW/(m K)) |
| --- | --- | --- | --- | --- | --- |
| 1 | 0.54 | 13.4 | 0.628 | 0.3565 | 8.3 |
| 2 | 0.68 | 13.4 | 0.919 | 0.1383 | 13.0 |
| 3 | 0.79 | 13.4 | 0.679 | 0.1896 | 2.7 |
| 4 | 0.88 | 13.5 | 0.614 | 0.1627 | 5.5 |
| 5 | 0.95 | 13.5 | 0.450 | 0.1682 | 1.4 |
| 6 | 1.03 | 13.5 | 0.377 | 0.1701 | 0.8 |
| 7 | 1.08 | 13.5 | 0.328 | 0.1882 | 0.6 |
| 8 | 1.14 | 13.5 | 0.278 | 0.2180 | 0.3 |
| 9 | 1.20 | 13.5 | 0.306 | 0.2544 | 0.4 |
| 10 | 1.24 | 13.5 | 0.281 | 0.2052 | 0.4 |
| 11 | 1.29 | 13.5 | 0.289 | 0.2214 | 0.4 |
| 12 | 1.34 | 13.5 | 0.280 | 0.2299 | 0.3 |
| 13 | 1.39 | 13.5 | 0.277 | 0.2312 | 0.3 |
| 14 | 1.43 | 13.5 | 0.234 | 0.2243 | 0.2 |
| 15 | 1.47 | 13.5 | 0.236 | 0.2020 | 0.3 |
| 16 | 1.51 | 13.5 | 0.199 | 0.1965 | 0.2 |
| 17 | 1.54 | 13.4 | 0.214 | 0.1826 | 0.3 |
| 18 | 1.58 | 13.4 | 0.195 | 0.1949 | 0.2 |
| 19 | 1.61 | 13.4 | 0.190 | 0.1725 | 0.2 |
| 20 | 1.64 | 13.4 | 0.221 | 0.1838 | 0.3 |
| 21 | 1.67 | 13.4 | 0.230 | 0.1759 | 0.3 |
| 22 | 1.71 | 13.4 | 0.223 | 0.1958 | 0.2 |
| 23 | 1.74 | 13.4 | 0.220 | 0.1820 | 0.2 |
| 24 | 1.77 | 13.4 | 0.240 | 0.1780 | 0.3 |
| 25 | 1.81 | 13.4 | 0.227 | 0.1692 | 0.3 |
| 26 | 1.85 | 13.4 | 0.228 | 0.1802 | 0.2 |
| 27 | 1.88 | 13.4 | 0.223 | 0.1700 | 0.3 |
| 28 | 1.92 | 13.4 | 0.224 | 0.1764 | 0.3 |
| 29 | 1.95 | 13.4 | 0.220 | 0.1883 | 0.2 |
| 30 | 1.98 | 13.4 | 0.165 | 0.1843 | 0.1 |
| 31 | 2.01 | 13.4 | 0.206 | 0.1934 | 0.2 |
| 32 | 2.04 | 13.4 | 0.187 | 0.1905 | 0.2 |
| 33 | 2.07 | 13.4 | 0.193 | 0.1830 | 0.2 |
| 34 | 2.11 | 13.4 | 0.213 | 0.1888 | 0.2 |
| 35 | 2.14 | 13.4 | 0.215 | 0.1842 | 0.2 |
| 36 | 2.18 | 13.4 | 0.234 | 0.1855 | 0.3 |
| 37 | 2.22 | 13.4 | 0.231 | 0.1932 | 0.3 |
| 38 | 2.27 | 13.4 | 0.249 | 0.1991 | 0.3 |
| 39 | 2.31 | 13.4 | 0.260 | 0.1910 | 0.3 |
| 40 | 2.36 | 13.4 | 0.274 | 0.1955 | 0.4 |
| 41 | 2.41 | 13.3 | 0.244 | 0.2060 | 0.3 |
| 42 | 2.47 | 13.3 | 0.284 | 0.2190 | 0.3 |
| 43 | 2.52 | 13.3 | 0.256 | 0.2430 | 0.2 |
| 44 | 2.57 | 13.3 | 0.200 | 0.2872 | 0.1 |
| 45 | 2.62 | 13.3 | 0.254 | 0.2936 | 0.2 |
| 46 | 2.67 | 13.3 | 0.289 | 0.2942 | 0.3 |
| 47 | 2.72 | 13.3 | 0.239 | 0.3269 | 0.2 |
| 48 | 2.78 | 13.3 | 0.238 | 0.3316 | 0.2 |
| 49 | 2.82 | 13.3 | 0.240 | 0.3494 | 0.1 |
| 50 | 2.86 | 13.3 | 0.278 | 0.3501 | 0.2 |
| 51 | 2.90 | 13.3 | 0.254 | 0.3706 | 0.1 |
| 52 | 2.96 | 13.3 | 0.271 | 0.3894 | 0.2 |
| 53 | 3.02 | 13.3 | 0.216 | 0.4171 | 0.1 |
| 54 | 3.08 | 13.2 | 0.215 | 0.3941 | 0.1 |
| 55 | 3.13 | 13.2 | 0.222 | 0.3804 | 0.1 |
| 56 | 3.19 | 13.2 | 0.196 | 0.3497 | 0.1 |
| 57 | 3.25 | 13.2 | 0.200 | 0.3318 | 0.1 |
| 58 | 3.32 | 13.2 | 0.221 | 0.3521 | 0.1 |
| 59 | 3.39 | 13.2 | 0.250 | 0.3748 | 0.1 |
| 60 | 3.45 | 13.2 | 0.241 | 0.3453 | 0.1 |
| 61 | 3.51 | 13.2 | 0.251 | 0.3406 | 0.2 |
| 62 | 3.58 | 13.2 | 0.196 | 0.3396 | 0.1 |
| 63 | 3.64 | 13.1 | 0.217 | 0.3251 | 0.1 |
| 64 | 3.70 | 13.1 | 0.255 | 0.3263 | 0.2 |
| 65 | 3.74 | 13.1 | 0.218 | 0.3253 | 0.1 |
| 66 | 3.79 | 13.1 | 0.212 | 0.3197 | 0.1 |
| 67 | 3.85 | 13.1 | 0.248 | 0.3223 | 0.2 |
| 68 | 3.90 | 13.1 | 0.234 | 0.3252 | 0.1 |
| 69 | 3.97 | 13.1 | 0.258 | 0.3585 | 0.1 |
| 70 | 4.03 | 13.1 | 0.243 | 0.3791 | 0.1 |
| 71 | 4.08 | 13.0 | 0.226 | 0.3592 | 0.1 |
| 72 | 4.15 | 13.0 | 0.244 | 0.3618 | 0.1 |
| 73 | 4.23 | 13.0 | 0.200 | 0.3469 | 0.1 |
| 74 | 4.29 | 13.0 | 0.263 | 0.3683 | 0.2 |
| 75 | 4.36 | 13.0 | 0.215 | 0.3363 | 0.1 |
| 76 | 4.45 | 13.0 | 0.261 | 0.3496 | 0.2 |
| 77 | 4.54 | 12.9 | 0.335 | 0.3573 | 0.2 |
| 78 | 4.64 | 12.9 | 0.292 | 0.3548 | 0.2 |
| 79 | 4.73 | 12.9 | 0.399 | 0.3606 | 0.4 |
| 80 | 4.83 | 12.9 | 0.265 | 0.3633 | 0.2 |
| 81 | 4.92 | 12.8 | 0.320 | 0.3710 | 0.2 |
| 82 | 5.70 | 12.6 | 0.257 | 0.4504 | 0.1 |
| 83 | 6.04 | 12.5 | 0.119 | 0.2943 | 0.0 |
| 84 | 6.17 | 12.5 | 0.228 | 0.2506 | 0.2 |
| 85 | 6.51 | 12.4 | 0.165 | 0.2842 | 0.1 |
| 86 | 6.65 | 12.3 | 0.148 | 0.2836 | 0.1 |
| 87 | 6.73 | 12.3 | 0.193 | 0.3375 | 0.1 |
| 88 | 6.98 | 12.2 | 0.228 | 0.2390 | 0.2 |
| 89 | 7.48 | 12.0 | 0.212 | 0.2619 | 0.2 |
| 90 | 7.84 | 11.9 | 0.231 | 0.2958 | 0.2 |
| 91 | 8.38 | 11.7 | 0.102 | 0.1125 | 0.1 |
| 92 | 8.57 | 11.6 | 0.168 | 0.2200 | 0.1 |
| 93 | 8.69 | 11.5 | 0.238 | 0.0873 | 0.5 |
| 94 | 8.83 | 11.5 | 0.202 | 0.1319 | 0.2 |
| 95 | 9.06 | 11.4 | 0.214 | 0.1246 | 0.3 |
| 96 | 9.22 | 11.3 | 0.267 | 0.1014 | 0.5 |
| 97 | 9.32 | 11.3 | 0.173 | 0.1491 | 0.1 |
| 98 | 9.43 | 11.2 | 0.153 | 0.1281 | 0.1 |
| 99 | 9.48 | 11.2 | 0.168 | 0.1098 | 0.2 |
| 100 | 9.54 | 11.2 | 0.166 | 0.1151 | 0.2 |
| 101 | 9.60 | 11.1 | 0.158 | 0.1199 | 0.2 |
| 102 | 9.68 | 11.1 | 0.244 | 0.1199 | 0.4 |
| 103 | 9.76 | 11.1 | 0.189 | 0.1205 | 0.2 |
| 104 | 9.89 | 11.0 | 0.196 | 0.1093 | 0.2 |
| 105 | 10.02 | 11.0 | 0.215 | 0.1217 | 0.3 |
| 106 | 10.53 | 10.7 | 0.128 | 0.2190 | 0.1 |
| 107 | 10.62 | 10.7 | 0.150 | 0.0872 | 0.2 |
| 108 | 10.71 | 10.6 | 0.152 | 0.0567 | 0.3 |
| 109 | 10.82 | 10.6 | 0.189 | 0.0725 | 0.3 |
| 110 | 10.93 | 10.5 | 0.159 | 0.0952 | 0.2 |
| 111 | 11.21 | 10.4 | 0.065 | 0.1240 | 0.0 |
| 112 | 11.38 | 10.3 | 0.060 | 0.1191 | 0.0 |
| 113 | 11.83 | 10.1 | 0.245 | 0.1148 | 0.4 |
| 114 | 11.97 | 10.0 | 0.262 | 0.0891 | 0.5 |
| 115 | 12.14 | 10.0 | 0.273 | 0.1123 | 0.4 |
| 116 | 12.26 | 9.9 | 0.152 | 0.1784 | 0.1 |
| 117 | 12.42 | 9.8 | 0.209 | 0.2357 | 0.1 |
| 118 | 16.70 | 7.7 | 0.102 | 0.1529 | 0.0 |
| 119 | 16.81 | 7.6 | 0.094 | 0.1209 | 0.1 |
| 120 | 17.19 | 7.5 | 0.070 | 0.1617 | 0.0 |
| 121 | 21.60 | 5.4 | 0.194 | 0.1203 | 0.2 |
| 122 | 21.78 | 5.4 | 0.392 | 0.0719 | 0.8 |
| 123 | 21.98 | 5.3 | 0.481 | 0.0622 | 1.3 |
| 124 | 22.19 | 5.2 | 0.398 | 0.0674 | 0.8 |
| 125 | 22.40 | 5.1 | 0.510 | 0.0731 | 1.2 |
| 126 | 22.56 | 5.0 | 0.518 | 0.0904 | 1.2 |
| 127 | 23.52 | 4.7 | 0.396 | 0.1420 | 0.4 |
| 128 | 23.92 | 4.5 | 0.234 | 0.1023 | 0.2 |
| 129 | 24.09 | 4.4 | 0.329 | 0.0932 | 0.3 |
| 130 | 24.23 | 4.4 | 0.371 | 0.0927 | 0.5 |
| 131 | 24.37 | 4.3 | 0.260 | 0.1166 | 0.2 |
| 132 | 24.49 | 4.3 | 0.299 | 0.0923 | 0.3 |
| 133 | 24.63 | 4.2 | 0.220 | 0.1416 | 0.1 |
| 134 | 24.71 | 4.2 | 0.208 | 0.1188 | 0.1 |
| 135 | 24.77 | 4.2 | 0.135 | 0.1370 | 0.0 |
| 136 | 24.81 | 4.2 | 0.147 | 0.1538 | 0.0 |
| 137 | 24.85 | 4.2 | 0.172 | 0.1293 | 0.1 |
| 138 | 24.95 | 4.1 | 0.441 | 0.1272 | 0.7 |
| 139 | 25.22 | 4.0 | 0.687 | 0.1104 | 1.5 |
| 140 | 25.55 | 3.9 | 0.344 | 0.2555 | 0.1 |
| 141 | 27.74 | 3.2 | 0.038 | the rule fails | 0.0 |
| 142 | 29.99 | 2.6 | 0.319 | 0.0923 | 0.3 |
| 143 | 30.35 | 2.5 | 0.387 | 0.0928 | 0.3 |
| 144 | 30.97 | 2.4 | 0.400 | 0.1047 | 0.3 |

The heat capacity comes to 1.60 MJ/(m³ K), and the last column to 0.0664 W/(m K). The mean mode moves at 0.25 km/s and has a width of 0.23 THz, against a mean spacing between branches of 31.10/144 = 0.22 THz. Weighted by the particle conductivity, the median speed is 0.77 km/s, the median lifetime 1.7 ps and the median mean free path 1.2 nm.

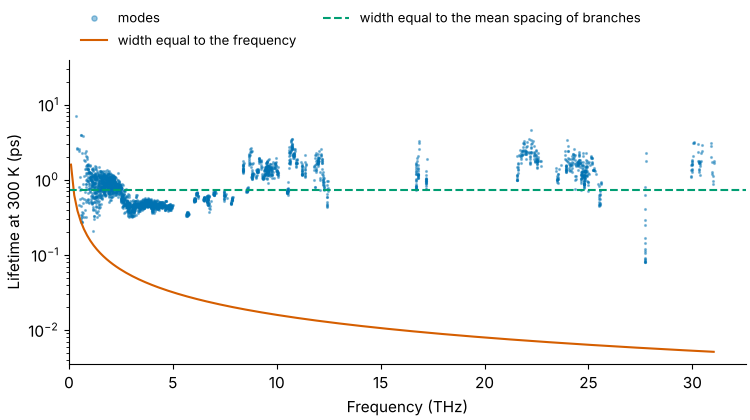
The lifetimes at 300 K of 2,500 modes of ordering F3-5, picked at random from the mesh's distinct wave vectors. Modes below the dashed line overlap their neighbours, as do some above it where branches crowd. Below the solid line a mode would hardly oscillate, and none of those drawn lies there. The short lifetimes in flat branches from 27.7 THz up are probably artefacts of the rule for isotopes, which fails there.

#### The conductivity

Conductivities are in W/(m K). x, y and z are the Cartesian axes in which the conventional cell's unit vectors are a = (1.000, 0.001, 0.000), b = (0.413, 0.911, −0.001), c = (0.004, 0.271, 0.962).

| T (K) | xx | yy | zz | yz | xz | xy | Mean as particles | Mean between branches | Mean in total | Width ÷ frequency, capped at 100%, mean by heat capacity |
| --- | --- | --- | --- | --- | --- | --- | --- | --- | --- | --- |
| 50 | 0.392 | 0.367 | 0.453 | −0.040 | −0.009 | −0.048 | 0.296 | 0.108 | 0.404 | 2.0% |
| 100 | 0.336 | 0.311 | 0.358 | −0.020 | −0.005 | −0.018 | 0.150 | 0.185 | 0.335 | 3.6% |
| 150 | 0.330 | 0.304 | 0.341 | −0.014 | −0.004 | −0.009 | 0.106 | 0.219 | 0.325 | 5.0% |
| 200 | 0.332 | 0.306 | 0.337 | −0.011 | −0.003 | −0.004 | 0.085 | 0.240 | 0.325 | 6.2% |
| 300 | 0.340 | 0.315 | 0.341 | −0.008 | −0.002 | 0.002 | 0.066 | 0.266 | 0.332 | 8.6% |
| 400 | 0.347 | 0.323 | 0.346 | −0.006 | −0.002 | 0.004 | 0.056 | 0.283 | 0.339 | 10.8% |
| 500 | 0.351 | 0.328 | 0.350 | −0.005 | −0.002 | 0.006 | 0.048 | 0.295 | 0.343 | 12.9% |
| 600 | 0.353 | 0.332 | 0.353 | −0.004 | −0.001 | 0.007 | 0.042 | 0.304 | 0.346 | 15.0% |
| 750 | 0.356 | 0.336 | 0.357 | −0.003 | −0.001 | 0.008 | 0.036 | 0.314 | 0.349 | 18.3% |
| 900 | 0.357 | 0.339 | 0.360 | −0.003 | 0.000 | 0.008 | 0.031 | 0.321 | 0.352 | 21.5% |

At 300 K the principal values are 0.313, 0.339 and 0.345, and the terms between branches give 80% of the mean. From 300 to 600 K the mean goes as T to the power 0.06, where particles with a classical heat capacity would give −1. The value at 50 K hangs on few modes, and is the least sure.

With the heat capacity C, the mean conductivity gives the diffusivity κ/C, which sets how fast a change of temperature spreads, and the effusivity √(κC), which sets how much heat a surface takes up.

| T (K) | κ (W/(m K)) | C (MJ/(m³ K)) | Diffusivity (mm²/s) | Effusivity (W √s/(m² K)) |
| --- | --- | --- | --- | --- |
| 100 | 0.335 | 1.07 | 0.312 | 600 |
| 300 | 0.332 | 1.60 | 0.207 | 730 |
| 600 | 0.346 | 1.82 | 0.190 | 790 |

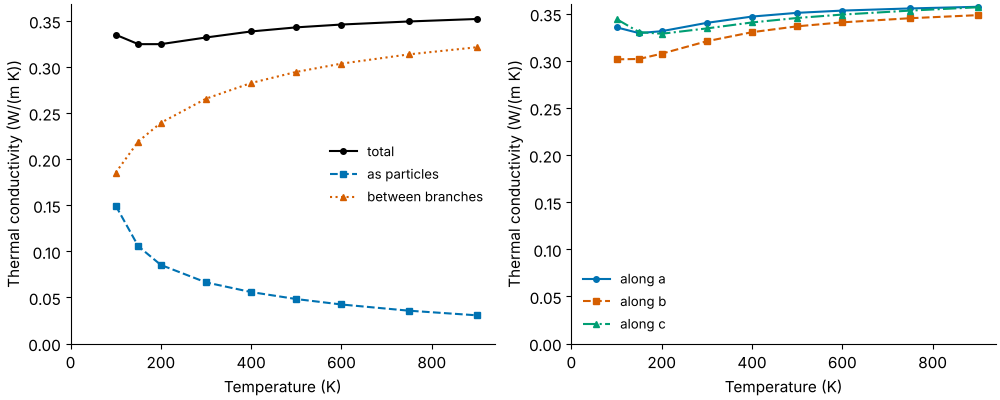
The lattice's thermal conductivity of ordering F3-5, from the first run (on a mesh, with Lorentzian lines), as the mean over directions with its two parts (left), and in total along the conventional cell's axes (right).

#### Which phonons carry it

| Frequency (THz) | Particle conductivity at 300 K (mW/(m K)) |
| --- | --- |
| 0.00 to 1.55 | 35.6 |
| 1.55 to 3.11 | 8.3 |
| 3.11 to 4.66 | 3.3 |
| 4.66 to 6.22 | 1.2 |
| 6.22 to 7.77 | 0.6 |
| 7.77 to 9.33 | 2.0 |
| 9.33 to 10.88 | 2.6 |
| 10.88 to 12.44 | 1.7 |
| 12.44 to 13.99 | 0.0 |
| 13.99 to 15.55 | 0.0 |
| 15.55 to 17.10 | 0.1 |
| 17.10 to 18.66 | 0.0 |
| 18.66 to 20.21 | 0.0 |
| 20.21 to 21.77 | 0.4 |
| 21.77 to 23.32 | 5.2 |
| 23.32 to 24.88 | 2.3 |
| 24.88 to 26.43 | 2.2 |
| 26.43 to 27.99 | 0.0 |
| 27.99 to 29.54 | 0.0 |
| 29.54 to 31.10 | 0.9 |

| Mean free path up to (nm) | Share of the particle conductivity |
| --- | --- |
| 0.060 | 0.3% |
| 0.12 | 3.5% |
| 0.24 | 16.3% |
| 0.48 | 32.9% |
| 0.96 | 45.5% |
| 1.9 | 59.5% |
| 3.9 | 74.3% |
| 7.7 | 85.4% |
| 15 | 95.1% |

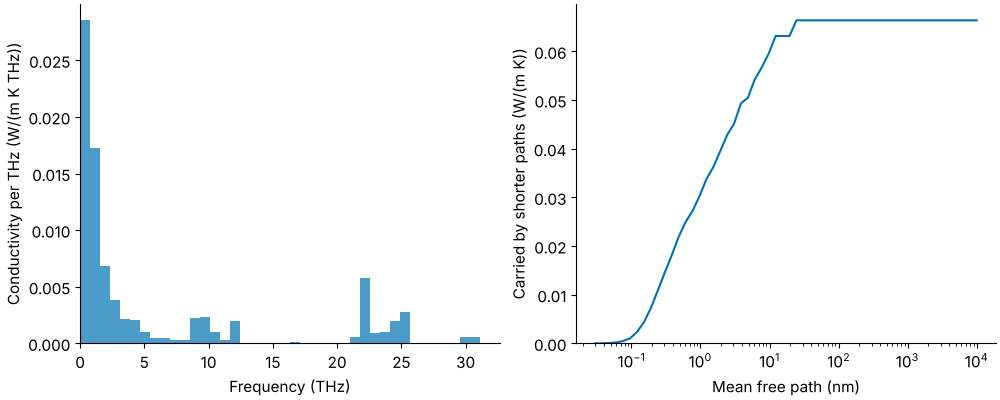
Which phonons of ordering F3-5 carry the particle part of the conductivity at 300 K, by frequency (left) and accumulated over mean free path (right). Half of it comes from under 1.2 THz, and half from paths shorter than 1.2 nm.

Walls a distance L apart add a rate of about v/L to each mode. This is the mean conductivity with them, taking the terms between branches as unchanged, beside that of an isotopically pure crystal.

| T (K) | Large crystal | L = 10 nm | L = 30 nm | L = 100 nm | L = 1,000 nm | No isotopes |
| --- | --- | --- | --- | --- | --- | --- |
| 100 | 0.335 | 0.276 | 0.300 | 0.320 | 0.333 | 0.336 |
| 300 | 0.332 | 0.320 | 0.326 | 0.330 | 0.332 | 0.336 |
| 600 | 0.346 | 0.342 | 0.344 | 0.345 | 0.346 | 0.349 |

#### Convergence

At 300 K, as means over directions in W/(m K):

| Run | Wave vectors | Range of the constants (Å) | As particles | Between branches | Total |
| --- | --- | --- | --- | --- | --- |
| Main | 100 | 6.01 | 0.066 | 0.266 | 0.332 |
| Coarser mesh | 36 | 6.01 | 0.058 | 0.263 | 0.321 |
| Coarser mesh and shorter range | 36 | 4.93 | 0.059 | 0.263 | 0.322 |

The bar below also uses the test against r²SCAN+rVV10 that was made for the thermal expansion, in which the potential's harmonic forces were 1.01 times DFT's, and its anharmonic ones 1.00 times.

The runs' differences give an error bar on the mean at 300 K. Where the finer mesh gives more, what a mesh misses is taken to go as its spacing. The particle part goes as the harmonic constants to the power 3.5, over the square of the cubic ones, and the coherence roughly as the root of the harmonic ones. Scaling each set to match DFT's forces gives the last two rows.

| Source | Arithmetic | Change (W/(m K)) |
| --- | --- | --- |
| Mesh, carried on to an endless one | (0.332 − 0.321)/(∛(100/36) − 1) | 0.027 |
| Range of the constants | 0.322 − 0.321 | 0.001 |
| The potential against DFT, in the particle part | 0.066 × (1.00²/1.01^3.5 − 1) | −0.002 |
| The potential against DFT, in the coherence | 0.266 × (1/√1.01 − 1) | −0.001 |

The root of the sum of their squares is 0.027 W/(m K).

A finite mesh misses the longest sound waves, and relaxation times treat collisions that keep the crystal momentum as if they resisted the flow. Both tend to make the value too low, and leaving out four-phonon scattering and defects makes it too high.

### Ordering F3-1

The structure (48 atoms in the primitive cell) is at rest in the potential, and its harmonic constants come from a supercell of 288 atoms.

#### How anharmonic it is

Six supercells were drawn at each temperature from the harmonic phonons' own distribution of displacements, with zero-point motion and without modes under 0.3 THz. The measure is the rms of the force that the harmonic constants miss, over the rms of the whole force. Perturbation theory is taken here to be rough where that passes 0.4.

| T (K) | All atoms | O | Na | P | V | As | Nb | Cs |
| --- | --- | --- | --- | --- | --- | --- | --- | --- |
| 100 | 0.184 | 0.198 | 0.274 | 0.150 | 0.167 | 0.197 | 0.145 | 0.224 |
| 300 | 0.364 | 0.441 | 0.318 | 0.262 | 0.220 | 0.236 | 0.235 | 0.429 |
| 600 | 0.497 | 0.591 | 0.427 | 0.347 | 0.358 | 0.314 | 0.268 | 0.515 |

#### Third-order force constants

Each atom of the primitive cell was moved by ±0.03 Å along each axis, together with each atom within 6.30 Å of it, in a supercell of 144 atoms. That took 83,592 supercells. From the force F on a third atom, Φ = −[F(+,+) − F(+,−) − F(−,+) + F(−,−)]/(4h²), where h is the step. The constants were kept for the 55,578 ordered sets of three atoms, the first in the primitive cell, that all lie within that range of one another. They should not depend on the order of the three, and averaging over the orders changed them by 0.32%. They should also sum to zero over any one atom, since moving the whole crystal costs nothing. The cut-off breaks that rule slightly, and restoring it changed them by 0.33%.

#### Widths

A mode decays into two others, or merges with one, at a rate given by the golden rule, and its width is that rate over 2π. The sum runs over a mesh of 100 wave vectors, of which 51 are distinct, with tetrahedra for the conservation of energy. Natural isotopes add a width that doesn't depend on temperature. Widths here are full widths in THz, and a lifetime is τ = 1/(2π × width). These are the optical modes at Γ. The rule fails for a mode that is wider than its frequency, and overstates the isotopes' width in a flat branch. No separate long-range electric term is added to the phonons, so the splitting of longitudinal from transverse optical modes is missing at Γ and rough near it.

| Mode | THz | Width at 100 K | 300 K | 600 K | From isotopes | Lifetime at 300 K (ps) |
| --- | --- | --- | --- | --- | --- | --- |
| 4 | 0.78 | 0.0319 | 0.1024 | 0.2061 | 0.0000 | 1.55 |
| 5 | 0.94 | 0.0472 | 0.1549 | 0.3126 | 0.0000 | 1.03 |
| 6 | 0.99 | 0.0416 | 0.1349 | 0.2720 | 0.0000 | 1.18 |
| 7 | 1.03 | 0.0389 | 0.1253 | 0.2526 | 0.0000 | 1.27 |
| 8 | 1.16 | 0.0360 | 0.1163 | 0.2343 | 0.0000 | 1.37 |
| 9 | 1.21 | 0.0454 | 0.1470 | 0.2962 | 0.0000 | 1.08 |
| 10 | 1.25 | 0.0499 | 0.1609 | 0.3242 | 0.0000 | 0.989 |
| 11 | 1.32 | 0.0413 | 0.1337 | 0.2696 | 0.0000 | 1.19 |
| 12 | 1.34 | 0.0497 | 0.1610 | 0.3245 | 0.0000 | 0.989 |
| 13 | 1.39 | 0.0432 | 0.1395 | 0.2811 | 0.0000 | 1.14 |
| 14 | 1.40 | 0.0360 | 0.1183 | 0.2389 | 0.0000 | 1.35 |
| 15 | 1.47 | 0.0385 | 0.1244 | 0.2506 | 0.0000 | 1.28 |
| 16 | 1.53 | 0.0555 | 0.1773 | 0.3568 | 0.0000 | 0.898 |
| 17 | 1.55 | 0.0432 | 0.1392 | 0.2805 | 0.0000 | 1.14 |
| 18 | 1.58 | 0.0518 | 0.1674 | 0.3372 | 0.0000 | 0.951 |
| 19 | 1.61 | 0.0428 | 0.1392 | 0.2807 | 0.0000 | 1.14 |
| 20 | 1.67 | 0.0434 | 0.1391 | 0.2801 | 0.0000 | 1.14 |
| 21 | 1.69 | 0.0379 | 0.1225 | 0.2469 | 0.0000 | 1.30 |
| 22 | 1.74 | 0.0364 | 0.1175 | 0.2367 | 0.0000 | 1.35 |
| 23 | 1.76 | 0.0413 | 0.1321 | 0.2658 | 0.0000 | 1.21 |
| 24 | 1.82 | 0.0394 | 0.1269 | 0.2557 | 0.0000 | 1.25 |
| 25 | 1.86 | 0.0591 | 0.1867 | 0.3754 | 0.0000 | 0.852 |
| 26 | 1.88 | 0.0503 | 0.1593 | 0.3203 | 0.0000 | 0.999 |
| 27 | 1.90 | 0.0435 | 0.1389 | 0.2796 | 0.0000 | 1.15 |
| 28 | 1.92 | 0.0382 | 0.1207 | 0.2428 | 0.0000 | 1.32 |
| 29 | 1.93 | 0.0463 | 0.1469 | 0.2955 | 0.0000 | 1.08 |
| 30 | 1.96 | 0.0415 | 0.1322 | 0.2660 | 0.0000 | 1.20 |
| 31 | 2.02 | 0.0372 | 0.1193 | 0.2403 | 0.0000 | 1.33 |
| 32 | 2.03 | 0.0444 | 0.1393 | 0.2800 | 0.0000 | 1.14 |
| 33 | 2.07 | 0.0540 | 0.1703 | 0.3425 | 0.0000 | 0.935 |
| 34 | 2.08 | 0.0373 | 0.1175 | 0.2362 | 0.0000 | 1.35 |
| 35 | 2.14 | 0.0497 | 0.1561 | 0.3138 | 0.0000 | 1.02 |
| 36 | 2.17 | 0.0593 | 0.1849 | 0.3713 | 0.0000 | 0.861 |
| 37 | 2.19 | 0.0396 | 0.1254 | 0.2524 | 0.0000 | 1.27 |
| 38 | 2.30 | 0.0505 | 0.1569 | 0.3150 | 0.0000 | 1.01 |
| 39 | 2.37 | 0.0786 | 0.2415 | 0.4844 | 0.0000 | 0.659 |
| 40 | 2.40 | 0.0548 | 0.1699 | 0.3412 | 0.0000 | 0.937 |
| 41 | 2.42 | 0.0683 | 0.2106 | 0.4226 | 0.0000 | 0.756 |
| 42 | 2.50 | 0.0477 | 0.1479 | 0.2972 | 0.0000 | 1.08 |
| 43 | 2.55 | 0.1214 | 0.3700 | 0.7415 | 0.0000 | 0.430 |
| 44 | 2.58 | 0.0669 | 0.2057 | 0.4125 | 0.0000 | 0.774 |
| 45 | 2.62 | 0.0971 | 0.2966 | 0.5945 | 0.0000 | 0.537 |
| 46 | 2.67 | 0.0998 | 0.3064 | 0.6145 | 0.0000 | 0.519 |
| 47 | 2.76 | 0.1271 | 0.3873 | 0.7763 | 0.0001 | 0.411 |
| 48 | 2.82 | 0.1263 | 0.3822 | 0.7654 | 0.0002 | 0.416 |
| 49 | 2.87 | 0.1511 | 0.4623 | 0.9270 | 0.0001 | 0.344 |
| 50 | 2.90 | 0.1163 | 0.3571 | 0.7171 | 0.0001 | 0.446 |
| 51 | 2.92 | 0.1201 | 0.3611 | 0.7228 | 0.0000 | 0.441 |
| 52 | 3.00 | 0.1099 | 0.3316 | 0.6643 | 0.0000 | 0.480 |
| 53 | 3.04 | 0.1329 | 0.3991 | 0.7988 | 0.0001 | 0.399 |
| 54 | 3.05 | 0.1516 | 0.4557 | 0.9122 | 0.0001 | 0.349 |
| 55 | 3.10 | 0.0971 | 0.2944 | 0.5899 | 0.0001 | 0.541 |
| 56 | 3.13 | 0.1024 | 0.3084 | 0.6174 | 0.0001 | 0.516 |
| 57 | 3.16 | 0.1253 | 0.3749 | 0.7500 | 0.0001 | 0.424 |
| 58 | 3.25 | 0.1082 | 0.3242 | 0.6488 | 0.0001 | 0.491 |
| 59 | 3.27 | 0.1201 | 0.3585 | 0.7172 | 0.0001 | 0.444 |
| 60 | 3.34 | 0.1103 | 0.3274 | 0.6546 | 0.0002 | 0.486 |
| 61 | 3.42 | 0.1255 | 0.3749 | 0.7504 | 0.0001 | 0.424 |
| 62 | 3.48 | 0.1066 | 0.3222 | 0.6460 | 0.0001 | 0.494 |
| 63 | 3.56 | 0.1181 | 0.3517 | 0.7034 | 0.0002 | 0.452 |
| 64 | 3.67 | 0.0807 | 0.2423 | 0.4851 | 0.0003 | 0.656 |
| 65 | 3.72 | 0.1011 | 0.3024 | 0.6052 | 0.0004 | 0.526 |
| 66 | 3.80 | 0.1070 | 0.3170 | 0.6338 | 0.0002 | 0.502 |
| 67 | 3.81 | 0.1003 | 0.3039 | 0.6098 | 0.0003 | 0.523 |
| 68 | 3.88 | 0.1002 | 0.2974 | 0.5951 | 0.0002 | 0.535 |
| 69 | 3.93 | 0.1144 | 0.3399 | 0.6803 | 0.0002 | 0.468 |
| 70 | 4.01 | 0.1204 | 0.3508 | 0.7002 | 0.0001 | 0.453 |
| 71 | 4.11 | 0.0955 | 0.2843 | 0.5693 | 0.0002 | 0.559 |
| 72 | 4.13 | 0.1084 | 0.3169 | 0.6328 | 0.0001 | 0.502 |
| 73 | 4.18 | 0.0903 | 0.2671 | 0.5343 | 0.0002 | 0.595 |
| 74 | 4.19 | 0.1219 | 0.3526 | 0.7034 | 0.0003 | 0.451 |
| 75 | 4.29 | 0.1047 | 0.3016 | 0.6016 | 0.0006 | 0.527 |
| 76 | 4.39 | 0.1174 | 0.3474 | 0.6950 | 0.0002 | 0.458 |
| 77 | 4.47 | 0.1137 | 0.3339 | 0.6677 | 0.0002 | 0.476 |
| 78 | 4.59 | 0.1071 | 0.3232 | 0.6513 | 0.0001 | 0.492 |
| 79 | 4.72 | 0.1227 | 0.3667 | 0.7357 | 0.0004 | 0.434 |
| 80 | 4.84 | 0.1165 | 0.3554 | 0.7159 | 0.0001 | 0.448 |
| 81 | 4.99 | 0.1230 | 0.3736 | 0.7528 | 0.0011 | 0.425 |
| 82 | 5.58 | 0.1336 | 0.4191 | 0.8453 | 0.0000 | 0.380 |
| 83 | 6.02 | 0.0795 | 0.2423 | 0.4872 | 0.0000 | 0.657 |
| 84 | 6.13 | 0.1050 | 0.3190 | 0.6415 | 0.0000 | 0.499 |
| 85 | 6.40 | 0.0896 | 0.2870 | 0.5817 | 0.0002 | 0.554 |
| 86 | 6.57 | 0.0994 | 0.3029 | 0.6093 | 0.0004 | 0.525 |
| 87 | 6.62 | 0.0840 | 0.2564 | 0.5157 | 0.0002 | 0.620 |
| 88 | 6.92 | 0.0842 | 0.2434 | 0.4869 | 0.0001 | 0.654 |
| 89 | 7.38 | 0.1088 | 0.2986 | 0.5926 | 0.0002 | 0.533 |
| 90 | 7.58 | 0.0820 | 0.2355 | 0.4703 | 0.0000 | 0.676 |
| 91 | 8.44 | 0.0295 | 0.0801 | 0.1589 | 0.0269 | 1.49 |
| 92 | 8.57 | 0.0674 | 0.1684 | 0.3304 | 0.0135 | 0.875 |
| 93 | 8.66 | 0.0289 | 0.0759 | 0.1497 | 0.0081 | 1.90 |
| 94 | 8.83 | 0.0457 | 0.1146 | 0.2248 | 0.0056 | 1.32 |
| 95 | 9.09 | 0.0426 | 0.1070 | 0.2100 | 0.0097 | 1.36 |
| 96 | 9.26 | 0.0368 | 0.0919 | 0.1802 | 0.0038 | 1.66 |
| 97 | 9.31 | 0.0662 | 0.1664 | 0.3269 | 0.0053 | 0.927 |
| 98 | 9.42 | 0.0440 | 0.1143 | 0.2254 | 0.0073 | 1.31 |
| 99 | 9.57 | 0.0491 | 0.1252 | 0.2463 | 0.0009 | 1.26 |
| 100 | 9.58 | 0.0533 | 0.1355 | 0.2663 | 0.0086 | 1.10 |
| 101 | 9.65 | 0.0586 | 0.1453 | 0.2848 | 0.0052 | 1.06 |
| 102 | 9.71 | 0.0377 | 0.0986 | 0.1948 | 0.0017 | 1.59 |
| 103 | 9.90 | 0.0386 | 0.1000 | 0.1970 | 0.0016 | 1.57 |
| 104 | 10.00 | 0.0612 | 0.1490 | 0.2911 | 0.0057 | 1.03 |
| 105 | 10.08 | 0.0530 | 0.1395 | 0.2758 | 0.0073 | 1.08 |
| 106 | 10.49 | 0.1023 | 0.2412 | 0.4694 | 0.0335 | 0.579 |
| 107 | 10.55 | 0.0206 | 0.0531 | 0.1044 | 0.0014 | 2.92 |
| 108 | 10.74 | 0.0165 | 0.0427 | 0.0842 | 0.0007 | 3.67 |
| 109 | 10.85 | 0.0219 | 0.0580 | 0.1153 | 0.0057 | 2.50 |
| 110 | 10.98 | 0.0324 | 0.0783 | 0.1529 | 0.0060 | 1.89 |
| 111 | 11.20 | 0.0370 | 0.0859 | 0.1675 | 0.0035 | 1.78 |
| 112 | 11.30 | 0.0428 | 0.0972 | 0.1883 | 0.0000 | 1.64 |
| 113 | 11.79 | 0.0340 | 0.0905 | 0.1827 | 0.0000 | 1.76 |
| 114 | 11.95 | 0.0157 | 0.0474 | 0.1001 | 0.0063 | 2.96 |
| 115 | 12.05 | 0.0259 | 0.0655 | 0.1309 | 0.0000 | 2.43 |
| 116 | 12.25 | 0.0308 | 0.1368 | 0.3014 | 0.0164 | 1.04 |
| 117 | 12.54 | 0.0268 | 0.0858 | 0.1876 | 0.0104 | 1.66 |
| 118 | 16.70 | 0.0590 | 0.1102 | 0.2040 | 0.0390 | 1.07 |
| 119 | 16.80 | 0.0144 | 0.0270 | 0.0501 | 0.0649 | 1.73 |
| 120 | 17.12 | 0.1170 | 0.2118 | 0.3898 | 0.0880 | 0.531 |
| 121 | 21.56 | 0.0239 | 0.0835 | 0.1741 | 0.0596 | 1.11 |
| 122 | 21.75 | 0.0170 | 0.0539 | 0.1108 | 0.0233 | 2.06 |
| 123 | 21.91 | 0.0156 | 0.0599 | 0.1262 | 0.0197 | 2.00 |
| 124 | 22.01 | 0.0152 | 0.0529 | 0.1100 | 0.0044 | 2.78 |
| 125 | 22.30 | 0.0100 | 0.0378 | 0.0794 | 0.0093 | 3.38 |
| 126 | 22.36 | 0.0173 | 0.0575 | 0.1181 | 0.0159 | 2.17 |
| 127 | 23.42 | 0.0387 | 0.1327 | 0.2726 | 0.0000 | 1.20 |
| 128 | 23.92 | 0.0318 | 0.0951 | 0.1914 | 0.0026 | 1.63 |
| 129 | 24.02 | 0.0347 | 0.0833 | 0.1615 | 0.0575 | 1.13 |
| 130 | 24.17 | 0.0203 | 0.0459 | 0.0881 | 0.0454 | 1.74 |
| 131 | 24.33 | 0.0178 | 0.0518 | 0.1033 | 0.0109 | 2.54 |
| 132 | 24.44 | 0.0270 | 0.0584 | 0.1106 | 0.0688 | 1.25 |
| 133 | 24.49 | 0.0418 | 0.0767 | 0.1402 | 0.0336 | 1.44 |
| 134 | 24.53 | 0.0292 | 0.0701 | 0.1352 | 0.0108 | 1.97 |
| 135 | 24.70 | 0.0254 | 0.0599 | 0.1144 | 0.0180 | 2.04 |
| 136 | 24.76 | 0.0318 | 0.0677 | 0.1267 | 0.0240 | 1.73 |
| 137 | 24.82 | 0.0441 | 0.0922 | 0.1715 | 0.0471 | 1.14 |
| 138 | 24.85 | 0.0314 | 0.0676 | 0.1274 | 0.0246 | 1.72 |
| 139 | 24.89 | 0.0183 | 0.0483 | 0.0942 | 0.0173 | 2.43 |
| 140 | 25.26 | 0.0396 | 0.0807 | 0.1501 | 0.0041 | 1.88 |
| 141 | 27.86 | 0.0068 | 0.0312 | 0.0680 | the rule fails | none |
| 142 | 30.24 | 0.0093 | 0.0218 | 0.0415 | 0.0000 | 7.28 |
| 143 | 30.33 | 0.0076 | 0.0198 | 0.0385 | 0.0394 | 2.69 |
| 144 | 30.61 | 0.0091 | 0.0192 | 0.0354 | 0.0215 | 3.92 |

Over the whole mesh at 300 K, with the branches numbered by frequency and the means weighted by heat capacity:

| Branch | Mean THz | Heat capacity (kJ/(m³ K)) | Mean speed (km/s) | Mean width (THz) | Particle conductivity (mW/(m K)) |
| --- | --- | --- | --- | --- | --- |
| 1 | 0.59 | 12.8 | 1.514 | 0.0645 | 47.7 |
| 2 | 0.72 | 13.4 | 1.128 | 0.0698 | 31.2 |
| 3 | 0.84 | 13.4 | 0.855 | 0.0827 | 17.0 |
| 4 | 0.93 | 13.5 | 0.482 | 0.1002 | 3.1 |
| 5 | 1.00 | 13.5 | 0.369 | 0.1080 | 1.5 |
| 6 | 1.06 | 13.5 | 0.386 | 0.1091 | 1.2 |
| 7 | 1.11 | 13.5 | 0.319 | 0.1139 | 0.8 |
| 8 | 1.17 | 13.5 | 0.311 | 0.1145 | 0.9 |
| 9 | 1.21 | 13.5 | 0.290 | 0.1192 | 0.7 |
| 10 | 1.25 | 13.5 | 0.270 | 0.1305 | 0.6 |
| 11 | 1.30 | 13.5 | 0.256 | 0.1332 | 0.5 |
| 12 | 1.34 | 13.5 | 0.263 | 0.1316 | 0.5 |
| 13 | 1.38 | 13.5 | 0.248 | 0.1291 | 0.5 |
| 14 | 1.43 | 13.5 | 0.249 | 0.1291 | 0.4 |
| 15 | 1.47 | 13.4 | 0.248 | 0.1268 | 0.5 |
| 16 | 1.51 | 13.4 | 0.231 | 0.1300 | 0.4 |
| 17 | 1.54 | 13.4 | 0.212 | 0.1353 | 0.4 |
| 18 | 1.57 | 13.4 | 0.214 | 0.1348 | 0.3 |
| 19 | 1.61 | 13.4 | 0.197 | 0.1326 | 0.3 |
| 20 | 1.64 | 13.4 | 0.194 | 0.1350 | 0.2 |
| 21 | 1.68 | 13.4 | 0.226 | 0.1284 | 0.3 |
| 22 | 1.71 | 13.4 | 0.235 | 0.1323 | 0.4 |
| 23 | 1.74 | 13.4 | 0.251 | 0.1321 | 0.4 |
| 24 | 1.77 | 13.4 | 0.231 | 0.1347 | 0.4 |
| 25 | 1.81 | 13.4 | 0.235 | 0.1419 | 0.3 |
| 26 | 1.84 | 13.4 | 0.246 | 0.1418 | 0.4 |
| 27 | 1.88 | 13.4 | 0.240 | 0.1459 | 0.3 |
| 28 | 1.91 | 13.4 | 0.209 | 0.1473 | 0.3 |
| 29 | 1.95 | 13.4 | 0.215 | 0.1436 | 0.3 |
| 30 | 1.98 | 13.4 | 0.217 | 0.1448 | 0.3 |
| 31 | 2.01 | 13.4 | 0.189 | 0.1448 | 0.2 |
| 32 | 2.04 | 13.4 | 0.232 | 0.1519 | 0.3 |
| 33 | 2.08 | 13.4 | 0.232 | 0.1548 | 0.3 |
| 34 | 2.11 | 13.4 | 0.233 | 0.1577 | 0.3 |
| 35 | 2.15 | 13.4 | 0.257 | 0.1563 | 0.4 |
| 36 | 2.19 | 13.4 | 0.278 | 0.1567 | 0.4 |
| 37 | 2.23 | 13.4 | 0.263 | 0.1624 | 0.4 |
| 38 | 2.28 | 13.4 | 0.290 | 0.1602 | 0.4 |
| 39 | 2.33 | 13.4 | 0.267 | 0.1697 | 0.4 |
| 40 | 2.38 | 13.3 | 0.329 | 0.1856 | 0.6 |
| 41 | 2.44 | 13.3 | 0.280 | 0.1989 | 0.3 |
| 42 | 2.49 | 13.3 | 0.256 | 0.2117 | 0.3 |
| 43 | 2.54 | 13.3 | 0.264 | 0.2376 | 0.3 |
| 44 | 2.60 | 13.3 | 0.258 | 0.2606 | 0.2 |
| 45 | 2.65 | 13.3 | 0.280 | 0.3118 | 0.2 |
| 46 | 2.71 | 13.3 | 0.271 | 0.3362 | 0.2 |
| 47 | 2.76 | 13.3 | 0.270 | 0.3564 | 0.2 |
| 48 | 2.80 | 13.3 | 0.252 | 0.3525 | 0.2 |
| 49 | 2.85 | 13.3 | 0.226 | 0.3788 | 0.1 |
| 50 | 2.89 | 13.3 | 0.226 | 0.3996 | 0.1 |
| 51 | 2.93 | 13.3 | 0.230 | 0.3795 | 0.1 |
| 52 | 2.98 | 13.3 | 0.266 | 0.3700 | 0.2 |
| 53 | 3.04 | 13.2 | 0.246 | 0.4172 | 0.1 |
| 54 | 3.08 | 13.2 | 0.215 | 0.3778 | 0.1 |
| 55 | 3.13 | 13.2 | 0.232 | 0.3776 | 0.1 |
| 56 | 3.18 | 13.2 | 0.256 | 0.3624 | 0.2 |
| 57 | 3.23 | 13.2 | 0.236 | 0.3407 | 0.1 |
| 58 | 3.29 | 13.2 | 0.277 | 0.3461 | 0.2 |
| 59 | 3.35 | 13.2 | 0.301 | 0.3467 | 0.2 |
| 60 | 3.41 | 13.2 | 0.294 | 0.3384 | 0.2 |
| 61 | 3.47 | 13.2 | 0.269 | 0.3298 | 0.2 |
| 62 | 3.55 | 13.2 | 0.221 | 0.3294 | 0.1 |
| 63 | 3.62 | 13.1 | 0.254 | 0.3169 | 0.2 |
| 64 | 3.68 | 13.1 | 0.229 | 0.2934 | 0.1 |
| 65 | 3.74 | 13.1 | 0.264 | 0.3073 | 0.2 |
| 66 | 3.80 | 13.1 | 0.233 | 0.3142 | 0.2 |
| 67 | 3.86 | 13.1 | 0.262 | 0.3216 | 0.2 |
| 68 | 3.93 | 13.1 | 0.223 | 0.3219 | 0.1 |
| 69 | 3.98 | 13.1 | 0.276 | 0.3223 | 0.2 |
| 70 | 4.05 | 13.0 | 0.277 | 0.3347 | 0.2 |
| 71 | 4.10 | 13.0 | 0.252 | 0.3339 | 0.2 |
| 72 | 4.17 | 13.0 | 0.283 | 0.3386 | 0.2 |
| 73 | 4.24 | 13.0 | 0.263 | 0.3214 | 0.2 |
| 74 | 4.31 | 13.0 | 0.271 | 0.3006 | 0.2 |
| 75 | 4.38 | 13.0 | 0.268 | 0.3041 | 0.2 |
| 76 | 4.45 | 13.0 | 0.287 | 0.3403 | 0.2 |
| 77 | 4.55 | 12.9 | 0.362 | 0.3523 | 0.3 |
| 78 | 4.68 | 12.9 | 0.348 | 0.3530 | 0.3 |
| 79 | 4.78 | 12.9 | 0.303 | 0.3800 | 0.2 |
| 80 | 4.92 | 12.8 | 0.265 | 0.3660 | 0.2 |
| 81 | 5.00 | 12.8 | 0.153 | 0.3580 | 0.1 |
| 82 | 5.62 | 12.6 | 0.120 | 0.4196 | 0.0 |
| 83 | 6.06 | 12.5 | 0.140 | 0.2594 | 0.1 |
| 84 | 6.19 | 12.5 | 0.137 | 0.3066 | 0.0 |
| 85 | 6.40 | 12.4 | 0.154 | 0.2628 | 0.1 |
| 86 | 6.58 | 12.3 | 0.132 | 0.3004 | 0.0 |
| 87 | 6.64 | 12.3 | 0.152 | 0.2880 | 0.1 |
| 88 | 6.94 | 12.2 | 0.109 | 0.2411 | 0.0 |
| 89 | 7.41 | 12.0 | 0.191 | 0.2561 | 0.1 |
| 90 | 7.63 | 12.0 | 0.183 | 0.2346 | 0.1 |
| 91 | 8.43 | 11.6 | 0.101 | 0.1046 | 0.1 |
| 92 | 8.59 | 11.6 | 0.155 | 0.1507 | 0.1 |
| 93 | 8.69 | 11.5 | 0.221 | 0.1122 | 0.4 |
| 94 | 8.86 | 11.5 | 0.243 | 0.1218 | 0.4 |
| 95 | 9.07 | 11.4 | 0.231 | 0.1207 | 0.4 |
| 96 | 9.22 | 11.3 | 0.223 | 0.0856 | 0.5 |
| 97 | 9.32 | 11.3 | 0.175 | 0.1572 | 0.1 |
| 98 | 9.43 | 11.2 | 0.139 | 0.1382 | 0.1 |
| 99 | 9.52 | 11.2 | 0.209 | 0.1383 | 0.2 |
| 100 | 9.59 | 11.1 | 0.163 | 0.1198 | 0.2 |
| 101 | 9.65 | 11.1 | 0.186 | 0.1280 | 0.2 |
| 102 | 9.74 | 11.1 | 0.219 | 0.1370 | 0.2 |
| 103 | 9.87 | 11.0 | 0.211 | 0.1269 | 0.3 |
| 104 | 9.98 | 11.0 | 0.211 | 0.1483 | 0.2 |
| 105 | 10.10 | 10.9 | 0.122 | 0.1421 | 0.1 |
| 106 | 10.50 | 10.7 | 0.122 | 0.2413 | 0.0 |
| 107 | 10.59 | 10.7 | 0.176 | 0.0782 | 0.3 |
| 108 | 10.69 | 10.6 | 0.177 | 0.0556 | 0.4 |
| 109 | 10.82 | 10.6 | 0.227 | 0.0586 | 0.6 |
| 110 | 10.95 | 10.5 | 0.169 | 0.0887 | 0.2 |
| 111 | 11.22 | 10.4 | 0.087 | 0.1027 | 0.0 |
| 112 | 11.31 | 10.4 | 0.054 | 0.0925 | 0.0 |
| 113 | 11.84 | 10.1 | 0.257 | 0.0950 | 0.5 |
| 114 | 11.97 | 10.0 | 0.192 | 0.0593 | 0.4 |
| 115 | 12.11 | 10.0 | 0.204 | 0.0915 | 0.3 |
| 116 | 12.23 | 9.9 | 0.123 | 0.1255 | 0.1 |
| 117 | 12.57 | 9.8 | 0.217 | 0.1223 | 0.2 |
| 118 | 16.71 | 7.7 | 0.121 | 0.1268 | 0.1 |
| 119 | 16.81 | 7.6 | 0.044 | 0.1359 | 0.0 |
| 120 | 17.13 | 7.5 | 0.042 | 0.2749 | 0.0 |
| 121 | 21.55 | 5.5 | 0.145 | 0.1537 | 0.1 |
| 122 | 21.75 | 5.4 | 0.294 | 0.0736 | 0.4 |
| 123 | 21.92 | 5.3 | 0.472 | 0.0607 | 1.3 |
| 124 | 22.16 | 5.2 | 0.440 | 0.0640 | 1.0 |
| 125 | 22.36 | 5.1 | 0.493 | 0.0681 | 1.4 |
| 126 | 22.52 | 5.1 | 0.778 | 0.0836 | 2.3 |
| 127 | 23.47 | 4.7 | 0.268 | 0.1490 | 0.2 |
| 128 | 23.96 | 4.5 | 0.298 | 0.1030 | 0.3 |
| 129 | 24.07 | 4.4 | 0.286 | 0.1072 | 0.2 |
| 130 | 24.20 | 4.4 | 0.261 | 0.0815 | 0.3 |
| 131 | 24.33 | 4.4 | 0.429 | 0.0655 | 0.8 |
| 132 | 24.48 | 4.3 | 0.219 | 0.0994 | 0.1 |
| 133 | 24.54 | 4.3 | 0.287 | 0.0984 | 0.2 |
| 134 | 24.64 | 4.2 | 0.302 | 0.0826 | 0.3 |
| 135 | 24.72 | 4.2 | 0.182 | 0.1315 | 0.1 |
| 136 | 24.78 | 4.2 | 0.202 | 0.1033 | 0.1 |
| 137 | 24.84 | 4.2 | 0.208 | 0.1149 | 0.1 |
| 138 | 24.94 | 4.1 | 0.554 | 0.0936 | 1.0 |
| 139 | 25.10 | 4.1 | 0.585 | 0.1303 | 0.8 |
| 140 | 25.43 | 4.0 | 0.569 | 0.1159 | 0.7 |
| 141 | 27.86 | 3.2 | 0.046 | the rule fails | 0.0 |
| 142 | 30.30 | 2.5 | 0.228 | 0.0784 | 0.1 |
| 143 | 30.44 | 2.5 | 0.258 | 0.0638 | 0.3 |
| 144 | 30.68 | 2.4 | 0.300 | 0.0839 | 0.2 |

The heat capacity comes to 1.60 MJ/(m³ K), and the last column to 0.143 W/(m K). The mean mode moves at 0.26 km/s and has a width of 0.21 THz, against a mean spacing between branches of 30.78/144 = 0.21 THz. Weighted by the particle conductivity, the median speed is 1.94 km/s, the median lifetime 2.9 ps and the median mean free path 5.7 nm.

#### The conductivity

Conductivities are in W/(m K). x, y and z are the Cartesian axes in which the conventional cell's unit vectors are a = (1.000, 0.000, 0.000), b = (−0.412, 0.911, 0.000), c = (−0.001, −0.268, 0.963).

| T (K) | xx | yy | zz | yz | xz | xy | Mean as particles | Mean between branches | Mean in total | Width ÷ frequency, capped at 100%, mean by heat capacity |
| --- | --- | --- | --- | --- | --- | --- | --- | --- | --- | --- |
| 50 | 0.634 | 1.070 | 1.276 | −0.218 | 0.045 | −0.183 | 0.897 | 0.097 | 0.993 | 1.3% |
| 100 | 0.433 | 0.595 | 0.694 | −0.087 | 0.023 | −0.081 | 0.394 | 0.181 | 0.574 | 2.7% |
| 150 | 0.396 | 0.486 | 0.557 | −0.054 | 0.017 | −0.056 | 0.261 | 0.218 | 0.479 | 3.8% |
| 200 | 0.384 | 0.441 | 0.499 | −0.039 | 0.015 | −0.045 | 0.200 | 0.241 | 0.441 | 4.8% |
| 300 | 0.381 | 0.407 | 0.450 | −0.024 | 0.012 | −0.035 | 0.143 | 0.269 | 0.412 | 6.7% |
| 400 | 0.381 | 0.394 | 0.428 | −0.017 | 0.011 | −0.030 | 0.114 | 0.287 | 0.401 | 8.4% |
| 500 | 0.381 | 0.386 | 0.415 | −0.012 | 0.010 | −0.027 | 0.095 | 0.299 | 0.394 | 10.2% |
| 600 | 0.380 | 0.381 | 0.407 | −0.010 | 0.009 | −0.025 | 0.082 | 0.308 | 0.389 | 12.0% |
| 750 | 0.379 | 0.376 | 0.398 | −0.007 | 0.008 | −0.022 | 0.067 | 0.317 | 0.384 | 14.7% |
| 900 | 0.378 | 0.372 | 0.392 | −0.006 | 0.007 | −0.021 | 0.057 | 0.323 | 0.381 | 17.5% |

At 300 K the principal values are 0.356, 0.413 and 0.469, and the terms between branches give 65% of the mean. From 300 to 600 K the mean goes as T to the power −0.08, where particles with a classical heat capacity would give −1. The value at 50 K hangs on few modes, and is the least sure.

With the heat capacity C, the mean conductivity gives the diffusivity κ/C, which sets how fast a change of temperature spreads, and the effusivity √(κC), which sets how much heat a surface takes up.

| T (K) | κ (W/(m K)) | C (MJ/(m³ K)) | Diffusivity (mm²/s) | Effusivity (W √s/(m² K)) |
| --- | --- | --- | --- | --- |
| 100 | 0.574 | 1.07 | 0.535 | 780 |
| 300 | 0.412 | 1.60 | 0.257 | 810 |
| 600 | 0.389 | 1.82 | 0.214 | 840 |

#### Which phonons carry it

| Frequency (THz) | Particle conductivity at 300 K (mW/(m K)) |
| --- | --- |
| 0.00 to 1.54 | 107.5 |
| 1.54 to 3.08 | 10.8 |
| 3.08 to 4.62 | 4.3 |
| 4.62 to 6.15 | 0.8 |
| 6.15 to 7.69 | 0.5 |
| 7.69 to 9.23 | 1.7 |
| 9.23 to 10.77 | 2.6 |
| 10.77 to 12.31 | 2.1 |
| 12.31 to 13.85 | 0.2 |
| 13.85 to 15.38 | 0.0 |
| 15.38 to 16.92 | 0.1 |
| 16.92 to 18.46 | 0.0 |
| 18.46 to 20.00 | 0.0 |
| 20.00 to 21.54 | 0.0 |
| 21.54 to 23.08 | 6.5 |
| 23.08 to 24.61 | 2.2 |
| 24.61 to 26.15 | 3.2 |
| 26.15 to 27.69 | 0.0 |
| 27.69 to 29.23 | 0.0 |
| 29.23 to 30.77 | 0.6 |

| Mean free path up to (nm) | Share of the particle conductivity |
| --- | --- |
| 0.12 | 1.3% |
| 0.24 | 6.4% |
| 0.48 | 14.9% |
| 0.96 | 23.5% |
| 1.9 | 32.1% |
| 3.9 | 41.8% |
| 7.7 | 55.9% |
| 15 | 89.2% |

Walls a distance L apart add a rate of about v/L to each mode. This is the mean conductivity with them, taking the terms between branches as unchanged, beside that of an isotopically pure crystal.

| T (K) | Large crystal | L = 10 nm | L = 30 nm | L = 100 nm | L = 1,000 nm | No isotopes |
| --- | --- | --- | --- | --- | --- | --- |
| 100 | 0.574 | 0.337 | 0.416 | 0.497 | 0.564 | 0.575 |
| 300 | 0.412 | 0.363 | 0.387 | 0.403 | 0.411 | 0.417 |
| 600 | 0.389 | 0.372 | 0.382 | 0.387 | 0.389 | 0.394 |

#### Convergence

At 300 K, as means over directions in W/(m K):

| Run | Wave vectors | Range of the constants (Å) | As particles | Between branches | Total |
| --- | --- | --- | --- | --- | --- |
| Main | 100 | 6.30 | 0.143 | 0.269 | 0.412 |
| Coarser mesh | 36 | 6.30 | 0.128 | 0.269 | 0.397 |
| Coarser mesh and shorter range | 36 | 5.17 | 0.121 | 0.269 | 0.391 |

The bar below also uses the test against r²SCAN+rVV10 that was made for the thermal expansion, in which the potential's harmonic forces were 1.01 times DFT's, and its anharmonic ones 1.02 times.

The runs' differences give an error bar on the mean at 300 K. Where the finer mesh gives more, what a mesh misses is taken to go as its spacing. The particle part goes as the harmonic constants to the power 3.5, over the square of the cubic ones, and the coherence roughly as the root of the harmonic ones. Scaling each set to match DFT's forces gives the last two rows.

| Source | Arithmetic | Change (W/(m K)) |
| --- | --- | --- |
| Mesh, carried on to an endless one | (0.412 − 0.397)/(∛(100/36) − 1) | 0.037 |
| Range of the constants | 0.391 − 0.397 | −0.006 |
| The potential against DFT, in the particle part | 0.143 × (1.02²/1.01^3.5 − 1) | 0.001 |
| The potential against DFT, in the coherence | 0.269 × (1/√1.01 − 1) | −0.001 |

The root of the sum of their squares is 0.038 W/(m K).

A finite mesh misses the longest sound waves, and relaxation times treat collisions that keep the crystal momentum as if they resisted the flow. Both tend to make the value too low, and leaving out four-phonon scattering and defects makes it too high.

### Ordering F3-36

The structure (48 atoms in the primitive cell) is at rest in the potential, and its harmonic constants come from a supercell of 2016 atoms.

#### How anharmonic it is

Six supercells were drawn at each temperature from the harmonic phonons' own distribution of displacements, with zero-point motion and without modes under 0.3 THz. The measure is the rms of the force that the harmonic constants miss, over the rms of the whole force. The test's supercell is smaller than the phonons', and has harmonic constants of its own. Perturbation theory is taken here to be rough where that passes 0.4.

| T (K) | All atoms | O | Na | P | V | As | Nb | Cs |
| --- | --- | --- | --- | --- | --- | --- | --- | --- |
| 100 | 0.206 | 0.216 | 0.257 | 0.226 | 0.179 | 0.221 | 0.163 | 0.229 |
| 300 | 0.379 | 0.453 | 0.385 | 0.271 | 0.221 | 0.272 | 0.240 | 0.421 |
| 600 | 0.540 | 0.624 | 0.550 | 0.392 | 0.272 | 0.379 | 0.289 | 0.631 |

#### Third-order force constants

Each atom of the primitive cell was moved by ±0.03 Å along each axis, together with each atom within 6.08 Å of it, in a supercell of 144 atoms. That took 74,160 supercells. From the force F on a third atom, Φ = −[F(+,+) − F(+,−) − F(−,+) + F(−,−)]/(4h²), where h is the step. The constants were kept for the 43,212 ordered sets of three atoms, the first in the primitive cell, that all lie within that range of one another. They should not depend on the order of the three, and averaging over the orders changed them by 0.34%. They should also sum to zero over any one atom, since moving the whole crystal costs nothing. The cut-off breaks that rule slightly, and restoring it changed them by 0.37%.

#### Widths

A mode decays into two others, or merges with one, at a rate given by the golden rule, and its width is that rate over 2π. The sum runs over a mesh of 100 wave vectors, of which 51 are distinct, with tetrahedra for the conservation of energy. Natural isotopes add a width that doesn't depend on temperature. Widths here are full widths in THz, and a lifetime is τ = 1/(2π × width). These are the optical modes at Γ. The rule fails for a mode that is wider than its frequency, and overstates the isotopes' width in a flat branch. No separate long-range electric term is added to the phonons, so the splitting of longitudinal from transverse optical modes is missing at Γ and rough near it.

| Mode | THz | Width at 100 K | 300 K | 600 K | From isotopes | Lifetime at 300 K (ps) |
| --- | --- | --- | --- | --- | --- | --- |
| 4 | 0.75 | 0.0475 | 0.1526 | 0.3073 | 0.0000 | 1.04 |
| 5 | 0.85 | 0.0796 | 0.2492 | 0.5007 | 0.0000 | 0.639 |
| 6 | 0.98 | 0.0600 | 0.1897 | 0.3816 | 0.0000 | 0.839 |
| 7 | 1.03 | 0.0487 | 0.1562 | 0.3145 | 0.0000 | 1.02 |
| 8 | 1.10 | 0.0391 | 0.1274 | 0.2571 | 0.0000 | 1.25 |
| 9 | 1.17 | 0.0395 | 0.1262 | 0.2542 | 0.0000 | 1.26 |
| 10 | 1.26 | 0.0536 | 0.1713 | 0.3448 | 0.0000 | 0.929 |
| 11 | 1.28 | 0.0479 | 0.1535 | 0.3092 | 0.0000 | 1.04 |
| 12 | 1.34 | 0.0427 | 0.1362 | 0.2742 | 0.0000 | 1.17 |
| 13 | 1.38 | 0.0498 | 0.1572 | 0.3161 | 0.0000 | 1.01 |
| 14 | 1.41 | 0.0456 | 0.1471 | 0.2965 | 0.0000 | 1.08 |
| 15 | 1.44 | 0.0615 | 0.1925 | 0.3867 | 0.0000 | 0.827 |
| 16 | 1.54 | 0.0380 | 0.1225 | 0.2468 | 0.0000 | 1.30 |
| 17 | 1.54 | 0.0459 | 0.1469 | 0.2957 | 0.0000 | 1.08 |
| 18 | 1.57 | 0.0376 | 0.1212 | 0.2443 | 0.0000 | 1.31 |
| 19 | 1.63 | 0.0416 | 0.1335 | 0.2689 | 0.0000 | 1.19 |
| 20 | 1.67 | 0.0366 | 0.1172 | 0.2360 | 0.0000 | 1.36 |
| 21 | 1.73 | 0.0324 | 0.1041 | 0.2096 | 0.0000 | 1.53 |
| 22 | 1.74 | 0.0383 | 0.1239 | 0.2496 | 0.0000 | 1.29 |
| 23 | 1.76 | 0.0465 | 0.1480 | 0.2979 | 0.0000 | 1.08 |
| 24 | 1.83 | 0.0553 | 0.1739 | 0.3495 | 0.0000 | 0.915 |
| 25 | 1.87 | 0.0436 | 0.1380 | 0.2775 | 0.0000 | 1.15 |
| 26 | 1.88 | 0.0518 | 0.1641 | 0.3301 | 0.0000 | 0.970 |
| 27 | 1.92 | 0.0360 | 0.1145 | 0.2305 | 0.0000 | 1.39 |
| 28 | 1.95 | 0.0618 | 0.1931 | 0.3878 | 0.0000 | 0.824 |
| 29 | 1.97 | 0.0364 | 0.1166 | 0.2347 | 0.0000 | 1.37 |
| 30 | 1.98 | 0.0378 | 0.1202 | 0.2418 | 0.0000 | 1.32 |
| 31 | 2.04 | 0.0450 | 0.1426 | 0.2869 | 0.0000 | 1.12 |
| 32 | 2.08 | 0.0378 | 0.1201 | 0.2418 | 0.0000 | 1.32 |
| 33 | 2.10 | 0.0388 | 0.1212 | 0.2434 | 0.0000 | 1.31 |
| 34 | 2.14 | 0.0408 | 0.1286 | 0.2586 | 0.0000 | 1.24 |
| 35 | 2.19 | 0.0513 | 0.1601 | 0.3216 | 0.0000 | 0.994 |
| 36 | 2.21 | 0.0464 | 0.1455 | 0.2924 | 0.0000 | 1.09 |
| 37 | 2.29 | 0.0468 | 0.1472 | 0.2960 | 0.0000 | 1.08 |
| 38 | 2.30 | 0.0448 | 0.1400 | 0.2814 | 0.0000 | 1.14 |
| 39 | 2.32 | 0.0534 | 0.1665 | 0.3346 | 0.0000 | 0.956 |
| 40 | 2.45 | 0.0854 | 0.2646 | 0.5312 | 0.0000 | 0.601 |
| 41 | 2.45 | 0.0768 | 0.2410 | 0.4846 | 0.0000 | 0.660 |
| 42 | 2.51 | 0.0801 | 0.2459 | 0.4930 | 0.0000 | 0.647 |
| 43 | 2.54 | 0.0629 | 0.1940 | 0.3893 | 0.0000 | 0.820 |
| 44 | 2.55 | 0.0696 | 0.2169 | 0.4358 | 0.0000 | 0.734 |
| 45 | 2.58 | 0.0655 | 0.2012 | 0.4036 | 0.0000 | 0.791 |
| 46 | 2.63 | 0.1015 | 0.3167 | 0.6365 | 0.0000 | 0.502 |
| 47 | 2.65 | 0.0942 | 0.2901 | 0.5821 | 0.0000 | 0.549 |
| 48 | 2.77 | 0.1024 | 0.3158 | 0.6342 | 0.0001 | 0.504 |
| 49 | 2.82 | 0.1085 | 0.3295 | 0.6602 | 0.0000 | 0.483 |
| 50 | 2.89 | 0.1088 | 0.3353 | 0.6731 | 0.0001 | 0.475 |
| 51 | 2.92 | 0.0866 | 0.2711 | 0.5456 | 0.0000 | 0.587 |
| 52 | 2.95 | 0.1044 | 0.3195 | 0.6410 | 0.0001 | 0.498 |
| 53 | 2.97 | 0.1067 | 0.3266 | 0.6549 | 0.0001 | 0.487 |
| 54 | 3.07 | 0.1039 | 0.3156 | 0.6325 | 0.0000 | 0.504 |
| 55 | 3.11 | 0.1171 | 0.3536 | 0.7082 | 0.0001 | 0.450 |
| 56 | 3.17 | 0.1114 | 0.3334 | 0.6673 | 0.0001 | 0.477 |
| 57 | 3.25 | 0.1233 | 0.3761 | 0.7541 | 0.0001 | 0.423 |
| 58 | 3.28 | 0.1067 | 0.3249 | 0.6527 | 0.0001 | 0.490 |
| 59 | 3.35 | 0.1108 | 0.3303 | 0.6606 | 0.0001 | 0.482 |
| 60 | 3.43 | 0.0965 | 0.2962 | 0.5945 | 0.0002 | 0.537 |
| 61 | 3.48 | 0.1403 | 0.4193 | 0.8388 | 0.0001 | 0.379 |
| 62 | 3.52 | 0.1234 | 0.3702 | 0.7410 | 0.0001 | 0.430 |
| 63 | 3.54 | 0.1314 | 0.3894 | 0.7782 | 0.0002 | 0.409 |
| 64 | 3.64 | 0.1253 | 0.3732 | 0.7465 | 0.0002 | 0.426 |
| 65 | 3.74 | 0.1152 | 0.3398 | 0.6788 | 0.0001 | 0.468 |
| 66 | 3.78 | 0.1181 | 0.3506 | 0.7009 | 0.0002 | 0.454 |
| 67 | 3.83 | 0.1120 | 0.3312 | 0.6621 | 0.0002 | 0.480 |
| 68 | 3.89 | 0.1504 | 0.4403 | 0.8789 | 0.0004 | 0.361 |
| 69 | 3.95 | 0.0952 | 0.2809 | 0.5614 | 0.0002 | 0.566 |
| 70 | 3.99 | 0.1066 | 0.3280 | 0.6588 | 0.0000 | 0.485 |
| 71 | 4.04 | 0.1408 | 0.4176 | 0.8378 | 0.0005 | 0.381 |
| 72 | 4.14 | 0.1162 | 0.3423 | 0.6841 | 0.0001 | 0.465 |
| 73 | 4.23 | 0.1059 | 0.3151 | 0.6304 | 0.0006 | 0.504 |
| 74 | 4.26 | 0.0948 | 0.2805 | 0.5611 | 0.0002 | 0.567 |
| 75 | 4.27 | 0.1077 | 0.3224 | 0.6453 | 0.0002 | 0.493 |
| 76 | 4.38 | 0.1160 | 0.3487 | 0.6991 | 0.0002 | 0.456 |
| 77 | 4.46 | 0.1149 | 0.3506 | 0.7044 | 0.0003 | 0.454 |
| 78 | 4.60 | 0.1110 | 0.3350 | 0.6724 | 0.0002 | 0.475 |
| 79 | 4.72 | 0.1161 | 0.3454 | 0.6921 | 0.0000 | 0.461 |
| 80 | 4.83 | 0.1335 | 0.3915 | 0.7835 | 0.0000 | 0.407 |
| 81 | 4.91 | 0.1622 | 0.4928 | 0.9903 | 0.0010 | 0.322 |
| 82 | 5.43 | 0.2764 | 0.8436 | 1.6951 | 0.0000 | 0.189 |
| 83 | 5.83 | 0.1526 | 0.4881 | 0.9892 | 0.0001 | 0.326 |
| 84 | 6.13 | 0.0809 | 0.2372 | 0.4746 | 0.0000 | 0.671 |
| 85 | 6.27 | 0.0965 | 0.2847 | 0.5698 | 0.0000 | 0.559 |
| 86 | 6.40 | 0.1181 | 0.3450 | 0.6898 | 0.0001 | 0.461 |
| 87 | 6.65 | 0.0960 | 0.2715 | 0.5410 | 0.0000 | 0.586 |
| 88 | 6.75 | 0.1362 | 0.4157 | 0.8389 | 0.0001 | 0.383 |
| 89 | 7.03 | 0.1244 | 0.3660 | 0.7328 | 0.0001 | 0.435 |
| 90 | 7.18 | 0.1320 | 0.3769 | 0.7523 | 0.0001 | 0.422 |
| 91 | 8.39 | 0.0565 | 0.1439 | 0.2829 | 0.0007 | 1.10 |
| 92 | 8.46 | 0.0412 | 0.1053 | 0.2072 | 0.0012 | 1.49 |
| 93 | 8.72 | 0.0351 | 0.0926 | 0.1828 | 0.0031 | 1.66 |
| 94 | 8.90 | 0.0645 | 0.1608 | 0.3153 | 0.0004 | 0.987 |
| 95 | 8.97 | 0.0450 | 0.1181 | 0.2330 | 0.0112 | 1.23 |
| 96 | 9.03 | 0.0292 | 0.0769 | 0.1518 | 0.0040 | 1.97 |
| 97 | 9.14 | 0.0546 | 0.1353 | 0.2650 | 0.0027 | 1.15 |
| 98 | 9.27 | 0.0337 | 0.0947 | 0.1890 | 0.0040 | 1.61 |
| 99 | 9.35 | 0.0414 | 0.1037 | 0.2033 | 0.0039 | 1.48 |
| 100 | 9.49 | 0.0729 | 0.1811 | 0.3546 | 0.0026 | 0.866 |
| 101 | 9.50 | 0.0424 | 0.1084 | 0.2131 | 0.0026 | 1.43 |
| 102 | 9.62 | 0.0473 | 0.1192 | 0.2341 | 0.0002 | 1.33 |
| 103 | 9.82 | 0.0372 | 0.0947 | 0.1861 | 0.0265 | 1.31 |
| 104 | 9.93 | 0.0822 | 0.1982 | 0.3869 | 0.0047 | 0.784 |
| 105 | 9.99 | 0.0527 | 0.1349 | 0.2653 | 0.0140 | 1.07 |
| 106 | 10.13 | 0.0918 | 0.2234 | 0.4367 | 0.0367 | 0.612 |
| 107 | 10.57 | 0.0196 | 0.0503 | 0.0988 | 0.0000 | 3.17 |
| 108 | 10.88 | 0.0303 | 0.0759 | 0.1492 | 0.0087 | 1.88 |
| 109 | 10.97 | 0.0531 | 0.1211 | 0.2350 | 0.0043 | 1.27 |
| 110 | 11.09 | 0.0383 | 0.0907 | 0.1769 | 0.0179 | 1.47 |
| 111 | 11.12 | 0.0629 | 0.1410 | 0.2722 | 0.0000 | 1.13 |
| 112 | 11.38 | 0.1578 | 0.3381 | 0.6495 | 0.0200 | 0.444 |
| 113 | 11.79 | 0.0425 | 0.1018 | 0.1992 | 0.0000 | 1.56 |
| 114 | 11.83 | 0.0149 | 0.0388 | 0.0782 | 0.0049 | 3.64 |
| 115 | 12.01 | 0.0151 | 0.0468 | 0.0987 | 0.0070 | 2.96 |
| 116 | 12.36 | 0.0220 | 0.0969 | 0.2083 | 0.0039 | 1.58 |
| 117 | 12.60 | 0.1455 | 0.3006 | 0.5771 | 0.0282 | 0.484 |
| 118 | 16.64 | 0.0489 | 0.1063 | 0.2027 | 0.0950 | 0.791 |
| 119 | 16.78 | 0.0141 | 0.0265 | 0.0491 | 0.0594 | 1.85 |
| 120 | 17.10 | 0.0367 | 0.0764 | 0.1445 | 0.0156 | 1.73 |
| 121 | 21.80 | 0.0181 | 0.0766 | 0.1643 | 0.0764 | 1.04 |
| 122 | 21.87 | 0.0078 | 0.0320 | 0.0682 | 0.0291 | 2.60 |
| 123 | 22.00 | 0.0104 | 0.0386 | 0.0813 | 0.0000 | 4.12 |
| 124 | 22.09 | 0.0173 | 0.0713 | 0.1522 | 0.0127 | 1.90 |
| 125 | 22.52 | 0.0239 | 0.0676 | 0.1364 | 0.0000 | 2.35 |
| 126 | 22.65 | 0.0215 | 0.0752 | 0.1558 | 0.0005 | 2.10 |
| 127 | 23.26 | 0.0371 | 0.1083 | 0.2181 | 0.0000 | 1.47 |
| 128 | 23.60 | 0.0277 | 0.0868 | 0.1757 | 0.0000 | 1.83 |
| 129 | 23.90 | 0.0228 | 0.0588 | 0.1155 | 0.0126 | 2.23 |
| 130 | 23.98 | 0.0272 | 0.0787 | 0.1573 | 0.0092 | 1.81 |
| 131 | 24.22 | 0.0211 | 0.0569 | 0.1120 | 0.0194 | 2.09 |
| 132 | 24.32 | 0.0190 | 0.0498 | 0.0975 | 0.0041 | 2.95 |
| 133 | 24.50 | 0.0200 | 0.0414 | 0.0778 | 0.0000 | 3.84 |
| 134 | 24.53 | 0.0628 | 0.0993 | 0.1746 | 0.0922 | 0.831 |
| 135 | 24.66 | 0.0397 | 0.0660 | 0.1175 | 0.0346 | 1.58 |
| 136 | 24.72 | 0.0386 | 0.0948 | 0.1832 | 0.0400 | 1.18 |
| 137 | 24.81 | 0.0411 | 0.0871 | 0.1624 | 0.1457 | 0.684 |
| 138 | 24.91 | 0.0209 | 0.0530 | 0.1028 | 0.0150 | 2.34 |
| 139 | 25.05 | 0.0662 | 0.1392 | 0.2590 | 0.1346 | 0.581 |
| 140 | 25.31 | 0.0455 | 0.1093 | 0.2094 | 0.0099 | 1.34 |
| 141 | 27.75 | 0.0078 | 0.0346 | 0.0752 | the rule fails | none |
| 142 | 30.13 | 0.0134 | 0.0362 | 0.0711 | 0.0660 | 1.56 |
| 143 | 30.28 | 0.0117 | 0.0284 | 0.0544 | 0.0000 | 5.61 |
| 144 | 30.49 | 0.0116 | 0.0245 | 0.0453 | 0.0000 | 6.50 |

Over the whole mesh at 300 K, with the branches numbered by frequency and the means weighted by heat capacity:

| Branch | Mean THz | Heat capacity (kJ/(m³ K)) | Mean speed (km/s) | Mean width (THz) | Particle conductivity (mW/(m K)) |
| --- | --- | --- | --- | --- | --- |
| 1 | 0.53 | 13.4 | 0.882 | 0.1302 | 15.7 |
| 2 | 0.70 | 13.4 | 0.854 | 0.0903 | 21.0 |
| 3 | 0.81 | 13.4 | 0.545 | 0.1254 | 4.1 |
| 4 | 0.89 | 13.5 | 0.508 | 0.1192 | 2.8 |
| 5 | 0.97 | 13.5 | 0.423 | 0.1302 | 1.4 |
| 6 | 1.04 | 13.5 | 0.388 | 0.1364 | 1.5 |
| 7 | 1.11 | 13.5 | 0.344 | 0.1248 | 1.2 |
| 8 | 1.16 | 13.5 | 0.336 | 0.1169 | 1.3 |
| 9 | 1.22 | 13.5 | 0.308 | 0.1224 | 0.7 |
| 10 | 1.27 | 13.5 | 0.282 | 0.1290 | 0.5 |
| 11 | 1.31 | 13.5 | 0.293 | 0.1255 | 0.6 |
| 12 | 1.36 | 13.5 | 0.251 | 0.1287 | 0.5 |
| 13 | 1.40 | 13.5 | 0.218 | 0.1245 | 0.3 |
| 14 | 1.44 | 13.5 | 0.257 | 0.1298 | 0.5 |
| 15 | 1.48 | 13.5 | 0.224 | 0.1328 | 0.4 |
| 16 | 1.52 | 13.5 | 0.204 | 0.1372 | 0.3 |
| 17 | 1.55 | 13.5 | 0.245 | 0.1337 | 0.4 |
| 18 | 1.59 | 13.5 | 0.242 | 0.1304 | 0.4 |
| 19 | 1.62 | 13.5 | 0.211 | 0.1354 | 0.3 |
| 20 | 1.66 | 13.5 | 0.207 | 0.1371 | 0.3 |
| 21 | 1.69 | 13.5 | 0.201 | 0.1345 | 0.3 |
| 22 | 1.72 | 13.5 | 0.199 | 0.1350 | 0.3 |
| 23 | 1.75 | 13.5 | 0.186 | 0.1411 | 0.2 |
| 24 | 1.79 | 13.5 | 0.238 | 0.1397 | 0.4 |
| 25 | 1.82 | 13.5 | 0.236 | 0.1436 | 0.4 |
| 26 | 1.85 | 13.5 | 0.214 | 0.1416 | 0.3 |
| 27 | 1.88 | 13.5 | 0.224 | 0.1440 | 0.3 |
| 28 | 1.91 | 13.4 | 0.221 | 0.1461 | 0.3 |
| 29 | 1.95 | 13.4 | 0.212 | 0.1400 | 0.3 |
| 30 | 1.98 | 13.4 | 0.174 | 0.1382 | 0.2 |
| 31 | 2.02 | 13.4 | 0.231 | 0.1426 | 0.3 |
| 32 | 2.05 | 13.4 | 0.213 | 0.1390 | 0.3 |
| 33 | 2.09 | 13.4 | 0.224 | 0.1422 | 0.3 |
| 34 | 2.13 | 13.4 | 0.229 | 0.1534 | 0.3 |
| 35 | 2.17 | 13.4 | 0.252 | 0.1511 | 0.4 |
| 36 | 2.21 | 13.4 | 0.267 | 0.1583 | 0.4 |
| 37 | 2.26 | 13.4 | 0.196 | 0.1771 | 0.2 |
| 38 | 2.31 | 13.4 | 0.246 | 0.1762 | 0.4 |
| 39 | 2.35 | 13.4 | 0.310 | 0.1840 | 0.5 |
| 40 | 2.40 | 13.4 | 0.277 | 0.1938 | 0.3 |
| 41 | 2.45 | 13.4 | 0.273 | 0.2048 | 0.3 |
| 42 | 2.51 | 13.4 | 0.286 | 0.2104 | 0.4 |
| 43 | 2.56 | 13.4 | 0.252 | 0.2348 | 0.3 |
| 44 | 2.61 | 13.4 | 0.235 | 0.2523 | 0.2 |
| 45 | 2.67 | 13.4 | 0.264 | 0.2555 | 0.2 |
| 46 | 2.71 | 13.3 | 0.303 | 0.2707 | 0.3 |
| 47 | 2.75 | 13.3 | 0.255 | 0.2774 | 0.2 |
| 48 | 2.80 | 13.3 | 0.212 | 0.2908 | 0.1 |
| 49 | 2.85 | 13.3 | 0.238 | 0.3002 | 0.2 |
| 50 | 2.90 | 13.3 | 0.188 | 0.2953 | 0.1 |
| 51 | 2.94 | 13.3 | 0.191 | 0.3076 | 0.1 |
| 52 | 2.99 | 13.3 | 0.225 | 0.3266 | 0.1 |
| 53 | 3.03 | 13.3 | 0.221 | 0.3194 | 0.1 |
| 54 | 3.08 | 13.3 | 0.221 | 0.3219 | 0.1 |
| 55 | 3.13 | 13.3 | 0.221 | 0.3295 | 0.1 |
| 56 | 3.20 | 13.3 | 0.239 | 0.3675 | 0.1 |
| 57 | 3.28 | 13.2 | 0.256 | 0.3808 | 0.1 |
| 58 | 3.34 | 13.2 | 0.226 | 0.3732 | 0.1 |
| 59 | 3.40 | 13.2 | 0.267 | 0.3503 | 0.2 |
| 60 | 3.44 | 13.2 | 0.247 | 0.3674 | 0.2 |
| 61 | 3.51 | 13.2 | 0.217 | 0.3740 | 0.1 |
| 62 | 3.58 | 13.2 | 0.211 | 0.3662 | 0.1 |
| 63 | 3.64 | 13.2 | 0.258 | 0.3686 | 0.2 |
| 64 | 3.70 | 13.2 | 0.227 | 0.3662 | 0.1 |
| 65 | 3.76 | 13.2 | 0.208 | 0.3347 | 0.1 |
| 66 | 3.81 | 13.1 | 0.230 | 0.3302 | 0.1 |
| 67 | 3.86 | 13.1 | 0.220 | 0.3494 | 0.1 |
| 68 | 3.91 | 13.1 | 0.205 | 0.3503 | 0.1 |
| 69 | 3.96 | 13.1 | 0.236 | 0.3661 | 0.1 |
| 70 | 4.03 | 13.1 | 0.197 | 0.3578 | 0.1 |
| 71 | 4.09 | 13.1 | 0.261 | 0.3661 | 0.2 |
| 72 | 4.16 | 13.1 | 0.247 | 0.3753 | 0.1 |
| 73 | 4.22 | 13.1 | 0.222 | 0.2960 | 0.1 |
| 74 | 4.28 | 13.0 | 0.297 | 0.3233 | 0.2 |
| 75 | 4.36 | 13.0 | 0.267 | 0.3508 | 0.2 |
| 76 | 4.45 | 13.0 | 0.214 | 0.3431 | 0.1 |
| 77 | 4.53 | 13.0 | 0.326 | 0.3597 | 0.3 |
| 78 | 4.63 | 13.0 | 0.319 | 0.3794 | 0.2 |
| 79 | 4.77 | 12.9 | 0.228 | 0.3943 | 0.1 |
| 80 | 4.91 | 12.9 | 0.258 | 0.4577 | 0.1 |
| 81 | 5.05 | 12.8 | 0.277 | 0.4964 | 0.2 |
| 82 | 5.52 | 12.7 | 0.344 | 0.8268 | 0.1 |
| 83 | 5.83 | 12.6 | 0.194 | 0.5215 | 0.1 |
| 84 | 6.19 | 12.5 | 0.178 | 0.2677 | 0.1 |
| 85 | 6.31 | 12.5 | 0.195 | 0.2784 | 0.1 |
| 86 | 6.43 | 12.4 | 0.266 | 0.3151 | 0.2 |
| 87 | 6.69 | 12.3 | 0.148 | 0.3394 | 0.1 |
| 88 | 6.78 | 12.3 | 0.219 | 0.3645 | 0.1 |
| 89 | 7.07 | 12.2 | 0.179 | 0.3376 | 0.1 |
| 90 | 7.23 | 12.1 | 0.376 | 0.3671 | 0.4 |
| 91 | 8.43 | 11.7 | 0.124 | 0.1663 | 0.1 |
| 92 | 8.50 | 11.6 | 0.119 | 0.0822 | 0.1 |
| 93 | 8.67 | 11.6 | 0.205 | 0.1086 | 0.3 |
| 94 | 8.79 | 11.5 | 0.393 | 0.1165 | 1.0 |
| 95 | 8.96 | 11.5 | 0.147 | 0.1417 | 0.1 |
| 96 | 9.05 | 11.4 | 0.159 | 0.1126 | 0.2 |
| 97 | 9.13 | 11.4 | 0.240 | 0.0971 | 0.5 |
| 98 | 9.26 | 11.3 | 0.230 | 0.1483 | 0.3 |
| 99 | 9.37 | 11.3 | 0.168 | 0.1214 | 0.2 |
| 100 | 9.48 | 11.2 | 0.252 | 0.1194 | 0.4 |
| 101 | 9.57 | 11.2 | 0.242 | 0.1578 | 0.3 |
| 102 | 9.67 | 11.1 | 0.193 | 0.1888 | 0.2 |
| 103 | 9.81 | 11.1 | 0.109 | 0.1275 | 0.1 |
| 104 | 9.90 | 11.0 | 0.199 | 0.1614 | 0.2 |
| 105 | 10.00 | 11.0 | 0.097 | 0.1606 | 0.0 |
| 106 | 10.13 | 10.9 | 0.087 | 0.2333 | 0.0 |
| 107 | 10.62 | 10.7 | 0.164 | 0.0546 | 0.3 |
| 108 | 10.84 | 10.6 | 0.217 | 0.0921 | 0.3 |
| 109 | 10.93 | 10.6 | 0.185 | 0.1089 | 0.2 |
| 110 | 11.09 | 10.5 | 0.093 | 0.1515 | 0.0 |
| 111 | 11.16 | 10.5 | 0.119 | 0.1150 | 0.1 |
| 112 | 11.36 | 10.4 | 0.125 | 0.2911 | 0.0 |
| 113 | 11.85 | 10.1 | 0.164 | 0.0724 | 0.3 |
| 114 | 11.92 | 10.1 | 0.159 | 0.0604 | 0.3 |
| 115 | 12.03 | 10.0 | 0.297 | 0.0656 | 0.9 |
| 116 | 12.32 | 9.9 | 0.112 | 0.0828 | 0.1 |
| 117 | 12.62 | 9.8 | 0.187 | 0.2250 | 0.2 |
| 118 | 16.65 | 7.7 | 0.080 | 0.2051 | 0.0 |
| 119 | 16.80 | 7.7 | 0.100 | 0.0731 | 0.1 |
| 120 | 17.12 | 7.5 | 0.068 | 0.1240 | 0.0 |
| 121 | 21.80 | 5.4 | 0.153 | 0.1231 | 0.1 |
| 122 | 21.90 | 5.3 | 0.210 | 0.0936 | 0.2 |
| 123 | 22.06 | 5.3 | 0.208 | 0.0895 | 0.2 |
| 124 | 22.21 | 5.2 | 0.437 | 0.0888 | 1.1 |
| 125 | 22.60 | 5.0 | 0.229 | 0.1036 | 0.2 |
| 126 | 22.76 | 5.0 | 0.469 | 0.1017 | 0.8 |
| 127 | 23.42 | 4.7 | 0.511 | 0.1072 | 0.8 |
| 128 | 23.73 | 4.6 | 0.571 | 0.0915 | 1.1 |
| 129 | 23.94 | 4.5 | 0.261 | 0.0934 | 0.2 |
| 130 | 24.09 | 4.5 | 0.382 | 0.0759 | 0.5 |
| 131 | 24.24 | 4.4 | 0.278 | 0.0819 | 0.3 |
| 132 | 24.40 | 4.3 | 0.320 | 0.0781 | 0.4 |
| 133 | 24.55 | 4.3 | 0.152 | 0.1495 | 0.1 |
| 134 | 24.64 | 4.3 | 0.192 | 0.1146 | 0.1 |
| 135 | 24.71 | 4.2 | 0.215 | 0.0887 | 0.2 |
| 136 | 24.80 | 4.2 | 0.203 | 0.1943 | 0.2 |
| 137 | 24.86 | 4.2 | 0.304 | 0.1192 | 0.3 |
| 138 | 25.04 | 4.1 | 0.278 | 0.2138 | 0.4 |
| 139 | 25.15 | 4.1 | 0.515 | 0.1304 | 0.9 |
| 140 | 25.37 | 4.0 | 0.476 | 0.1312 | 0.5 |
| 141 | 27.75 | 3.2 | 0.039 | the rule fails | 0.0 |
| 142 | 30.14 | 2.6 | 0.280 | 0.1157 | 0.1 |
| 143 | 30.37 | 2.5 | 0.366 | 0.0621 | 0.5 |
| 144 | 30.70 | 2.4 | 0.599 | 0.1250 | 0.6 |

The heat capacity comes to 1.61 MJ/(m³ K), and the last column to 0.0853 W/(m K). The mean mode moves at 0.25 km/s and has a width of 0.22 THz, against a mean spacing between branches of 30.88/144 = 0.21 THz. Weighted by the particle conductivity, the median speed is 0.94 km/s, the median lifetime 2.0 ps and the median mean free path 1.7 nm.

#### The conductivity

Conductivities are in W/(m K). x, y and z are the Cartesian axes in which the conventional cell's unit vectors are a = (1.000, 0.000, 0.000), b = (−0.412, 0.911, 0.000), c = (−0.021, −0.263, 0.965).

| T (K) | xx | yy | zz | yz | xz | xy | Mean as particles | Mean between branches | Mean in total | Width ÷ frequency, capped at 100%, mean by heat capacity |
| --- | --- | --- | --- | --- | --- | --- | --- | --- | --- | --- |
| 50 | 0.570 | 0.560 | 0.543 | 0.030 | 0.061 | −0.030 | 0.462 | 0.096 | 0.557 | 1.4% |
| 100 | 0.419 | 0.369 | 0.389 | 0.014 | 0.038 | −0.021 | 0.215 | 0.177 | 0.392 | 2.8% |
| 150 | 0.391 | 0.332 | 0.360 | 0.010 | 0.031 | −0.020 | 0.147 | 0.214 | 0.361 | 4.0% |
| 200 | 0.382 | 0.321 | 0.351 | 0.008 | 0.027 | −0.019 | 0.115 | 0.236 | 0.351 | 5.1% |
| 300 | 0.379 | 0.319 | 0.350 | 0.007 | 0.022 | −0.019 | 0.085 | 0.264 | 0.350 | 7.0% |
| 400 | 0.380 | 0.323 | 0.353 | 0.006 | 0.018 | −0.018 | 0.070 | 0.282 | 0.352 | 8.9% |
| 500 | 0.381 | 0.326 | 0.356 | 0.004 | 0.016 | −0.017 | 0.060 | 0.295 | 0.354 | 10.8% |
| 600 | 0.381 | 0.329 | 0.357 | 0.003 | 0.014 | −0.016 | 0.052 | 0.304 | 0.356 | 12.7% |
| 750 | 0.381 | 0.332 | 0.359 | 0.002 | 0.012 | −0.015 | 0.043 | 0.314 | 0.358 | 15.6% |
| 900 | 0.382 | 0.335 | 0.361 | 0.001 | 0.010 | −0.014 | 0.037 | 0.322 | 0.359 | 18.4% |

At 300 K the principal values are 0.309, 0.346 and 0.393, and the terms between branches give 76% of the mean. From 300 to 600 K the mean goes as T to the power 0.03, where particles with a classical heat capacity would give −1. The value at 50 K hangs on few modes, and is the least sure.

With the heat capacity C, the mean conductivity gives the diffusivity κ/C, which sets how fast a change of temperature spreads, and the effusivity √(κC), which sets how much heat a surface takes up.

| T (K) | κ (W/(m K)) | C (MJ/(m³ K)) | Diffusivity (mm²/s) | Effusivity (W √s/(m² K)) |
| --- | --- | --- | --- | --- |
| 100 | 0.392 | 1.08 | 0.364 | 650 |
| 300 | 0.350 | 1.61 | 0.217 | 750 |
| 600 | 0.356 | 1.83 | 0.194 | 810 |

#### Which phonons carry it

| Frequency (THz) | Particle conductivity at 300 K (mW/(m K)) |
| --- | --- |
| 0.00 to 1.54 | 53.0 |
| 1.54 to 3.09 | 10.5 |
| 3.09 to 4.63 | 3.4 |
| 4.63 to 6.17 | 0.8 |
| 6.17 to 7.72 | 1.0 |
| 7.72 to 9.26 | 2.3 |
| 9.26 to 10.80 | 1.9 |
| 10.80 to 12.35 | 2.2 |
| 12.35 to 13.89 | 0.2 |
| 13.89 to 15.43 | 0.0 |
| 15.43 to 16.98 | 0.1 |
| 16.98 to 18.52 | 0.0 |
| 18.52 to 20.06 | 0.0 |
| 20.06 to 21.61 | 0.0 |
| 21.61 to 23.15 | 2.6 |
| 23.15 to 24.69 | 3.6 |
| 24.69 to 26.24 | 2.4 |
| 26.24 to 27.78 | 0.0 |
| 27.78 to 29.32 | 0.0 |
| 29.32 to 30.87 | 1.3 |

| Mean free path up to (nm) | Share of the particle conductivity |
| --- | --- |
| 0.060 | 0.2% |
| 0.12 | 2.5% |
| 0.24 | 10.5% |
| 0.48 | 24.4% |
| 0.96 | 39.8% |
| 1.9 | 51.5% |
| 3.9 | 62.8% |
| 7.7 | 70.4% |
| 15 | 89.4% |

Walls a distance L apart add a rate of about v/L to each mode. This is the mean conductivity with them, taking the terms between branches as unchanged, beside that of an isotopically pure crystal.

| T (K) | Large crystal | L = 10 nm | L = 30 nm | L = 100 nm | L = 1,000 nm | No isotopes |
| --- | --- | --- | --- | --- | --- | --- |
| 100 | 0.392 | 0.289 | 0.326 | 0.360 | 0.388 | 0.393 |
| 300 | 0.350 | 0.328 | 0.339 | 0.346 | 0.349 | 0.354 |
| 600 | 0.356 | 0.348 | 0.352 | 0.355 | 0.356 | 0.360 |

#### Convergence

At 300 K, as means over directions in W/(m K):

| Run | Wave vectors | Range of the constants (Å) | As particles | Between branches | Total |
| --- | --- | --- | --- | --- | --- |
| Main | 100 | 6.08 | 0.085 | 0.264 | 0.350 |
| Coarser mesh | 36 | 6.08 | 0.066 | 0.262 | 0.327 |
| Coarser mesh and shorter range | 36 | 4.98 | 0.063 | 0.263 | 0.326 |

The bar below also uses the test against r²SCAN+rVV10 that was made for the thermal expansion, in which the potential's harmonic forces were 1.01 times DFT's, and its anharmonic ones 1.01 times.

The runs' differences give an error bar on the mean at 300 K. Where the finer mesh gives more, what a mesh misses is taken to go as its spacing. The particle part goes as the harmonic constants to the power 3.5, over the square of the cubic ones, and the coherence roughly as the root of the harmonic ones. Scaling each set to match DFT's forces gives the last two rows.

| Source | Arithmetic | Change (W/(m K)) |
| --- | --- | --- |
| Mesh, carried on to an endless one | (0.350 − 0.327)/(∛(100/36) − 1) | 0.057 |
| Range of the constants | 0.326 − 0.327 | −0.001 |
| The potential against DFT, in the particle part | 0.085 × (1.01²/1.01^3.5 − 1) | −0.001 |
| The potential against DFT, in the coherence | 0.264 × (1/√1.01 − 1) | −0.001 |

The root of the sum of their squares is 0.057 W/(m K).

A finite mesh misses the longest sound waves, and relaxation times treat collisions that keep the crystal momentum as if they resisted the flow. Both tend to make the value too low, and leaving out four-phonon scattering and defects makes it too high.

### Ordering F3-92

The structure (48 atoms in the primitive cell) is at rest in the potential, and its harmonic constants come from a supercell of 2016 atoms.

#### How anharmonic it is

Six supercells were drawn at each temperature from the harmonic phonons' own distribution of displacements, with zero-point motion and without modes under 0.3 THz. The measure is the rms of the force that the harmonic constants miss, over the rms of the whole force. The test's supercell is smaller than the phonons', and has harmonic constants of its own. Perturbation theory is taken here to be rough where that passes 0.4.

| T (K) | All atoms | O | Na | V | Nb | As | P | Cs |
| --- | --- | --- | --- | --- | --- | --- | --- | --- |
| 100 | 0.214 | 0.235 | 0.264 | 0.175 | 0.188 | 0.215 | 0.178 | 0.241 |
| 300 | 0.376 | 0.446 | 0.403 | 0.250 | 0.265 | 0.292 | 0.259 | 0.453 |
| 600 | 0.608 | 0.685 | 0.478 | 0.313 | 0.322 | 0.345 | 0.296 | 0.767 |

#### Third-order force constants

Each atom of the primitive cell was moved by ±0.03 Å along each axis, together with each atom within 6.37 Å of it, in a supercell of 144 atoms. That took 85,752 supercells. From the force F on a third atom, Φ = −[F(+,+) − F(+,−) − F(−,+) + F(−,−)]/(4h²), where h is the step. The constants were kept for the 59,112 ordered sets of three atoms, the first in the primitive cell, that all lie within that range of one another. They should not depend on the order of the three, and averaging over the orders changed them by 0.34%. They should also sum to zero over any one atom, since moving the whole crystal costs nothing. The cut-off breaks that rule slightly, and restoring it changed them by 0.35%.

#### Widths

A mode decays into two others, or merges with one, at a rate given by the golden rule, and its width is that rate over 2π. The sum runs over a mesh of 100 wave vectors, of which 51 are distinct, with tetrahedra for the conservation of energy. Natural isotopes add a width that doesn't depend on temperature. Widths here are full widths in THz, and a lifetime is τ = 1/(2π × width). These are the optical modes at Γ. The rule fails for a mode that is wider than its frequency, and overstates the isotopes' width in a flat branch. No separate long-range electric term is added to the phonons, so the splitting of longitudinal from transverse optical modes is missing at Γ and rough near it.

| Mode | THz | Width at 100 K | 300 K | 600 K | From isotopes | Lifetime at 300 K (ps) |
| --- | --- | --- | --- | --- | --- | --- |
| 4 | 0.56 | 0.1228 | 0.3812 | overdamped | 0.0000 | 0.418 |
| 5 | 0.81 | 0.0474 | 0.1486 | 0.2986 | 0.0000 | 1.07 |
| 6 | 0.91 | 0.0661 | 0.2082 | 0.4185 | 0.0000 | 0.764 |
| 7 | 1.01 | 0.0709 | 0.2236 | 0.4496 | 0.0000 | 0.712 |
| 8 | 1.06 | 0.0589 | 0.1862 | 0.3745 | 0.0000 | 0.855 |
| 9 | 1.12 | 0.0391 | 0.1240 | 0.2494 | 0.0000 | 1.28 |
| 10 | 1.19 | 0.0584 | 0.1830 | 0.3677 | 0.0000 | 0.870 |
| 11 | 1.21 | 0.0580 | 0.1847 | 0.3717 | 0.0000 | 0.862 |
| 12 | 1.30 | 0.0459 | 0.1463 | 0.2944 | 0.0000 | 1.09 |
| 13 | 1.36 | 0.0466 | 0.1492 | 0.3004 | 0.0000 | 1.07 |
| 14 | 1.41 | 0.0666 | 0.2067 | 0.4150 | 0.0000 | 0.770 |
| 15 | 1.42 | 0.0669 | 0.2097 | 0.4214 | 0.0000 | 0.759 |
| 16 | 1.50 | 0.0932 | 0.2878 | 0.5773 | 0.0000 | 0.553 |
| 17 | 1.55 | 0.0596 | 0.1878 | 0.3774 | 0.0000 | 0.848 |
| 18 | 1.58 | 0.0580 | 0.1816 | 0.3648 | 0.0000 | 0.876 |
| 19 | 1.60 | 0.0390 | 0.1244 | 0.2504 | 0.0000 | 1.28 |
| 20 | 1.63 | 0.0465 | 0.1476 | 0.2969 | 0.0000 | 1.08 |
| 21 | 1.69 | 0.0481 | 0.1519 | 0.3055 | 0.0000 | 1.05 |
| 22 | 1.74 | 0.0393 | 0.1262 | 0.2541 | 0.0000 | 1.26 |
| 23 | 1.76 | 0.0679 | 0.2143 | 0.4309 | 0.0000 | 0.743 |
| 24 | 1.79 | 0.0399 | 0.1260 | 0.2534 | 0.0000 | 1.26 |
| 25 | 1.84 | 0.0588 | 0.1836 | 0.3688 | 0.0000 | 0.867 |
| 26 | 1.88 | 0.0516 | 0.1631 | 0.3279 | 0.0000 | 0.976 |
| 27 | 1.90 | 0.0651 | 0.2043 | 0.4107 | 0.0000 | 0.779 |
| 28 | 1.92 | 0.0454 | 0.1432 | 0.2880 | 0.0000 | 1.11 |
| 29 | 1.95 | 0.0361 | 0.1153 | 0.2321 | 0.0000 | 1.38 |
| 30 | 1.99 | 0.0533 | 0.1676 | 0.3369 | 0.0000 | 0.950 |
| 31 | 2.01 | 0.0516 | 0.1624 | 0.3264 | 0.0000 | 0.980 |
| 32 | 2.05 | 0.0454 | 0.1415 | 0.2842 | 0.0000 | 1.12 |
| 33 | 2.09 | 0.0655 | 0.2039 | 0.4094 | 0.0000 | 0.781 |
| 34 | 2.16 | 0.0588 | 0.1835 | 0.3686 | 0.0000 | 0.867 |
| 35 | 2.20 | 0.0598 | 0.1871 | 0.3760 | 0.0000 | 0.851 |
| 36 | 2.23 | 0.0626 | 0.1939 | 0.3894 | 0.0000 | 0.821 |
| 37 | 2.27 | 0.0501 | 0.1559 | 0.3132 | 0.0000 | 1.02 |
| 38 | 2.29 | 0.0508 | 0.1586 | 0.3186 | 0.0000 | 1.00 |
| 39 | 2.35 | 0.0539 | 0.1662 | 0.3334 | 0.0000 | 0.958 |
| 40 | 2.39 | 0.1301 | 0.4109 | 0.8269 | 0.0000 | 0.387 |
| 41 | 2.47 | 0.0796 | 0.2474 | 0.4970 | 0.0000 | 0.643 |
| 42 | 2.48 | 0.0587 | 0.1818 | 0.3650 | 0.0000 | 0.876 |
| 43 | 2.53 | 0.1113 | 0.3381 | 0.6773 | 0.0000 | 0.471 |
| 44 | 2.56 | 0.0637 | 0.1958 | 0.3928 | 0.0000 | 0.813 |
| 45 | 2.61 | 0.0824 | 0.2539 | 0.5093 | 0.0000 | 0.627 |
| 46 | 2.63 | 0.1049 | 0.3228 | 0.6476 | 0.0000 | 0.493 |
| 47 | 2.66 | 0.1216 | 0.3712 | 0.7446 | 0.0000 | 0.429 |
| 48 | 2.73 | 0.1189 | 0.3636 | 0.7293 | 0.0000 | 0.438 |
| 49 | 2.83 | 0.1043 | 0.3261 | 0.6560 | 0.0000 | 0.488 |
| 50 | 2.86 | 0.1400 | 0.4357 | 0.8755 | 0.0000 | 0.365 |
| 51 | 2.98 | 0.1018 | 0.3083 | 0.6177 | 0.0001 | 0.516 |
| 52 | 3.03 | 0.1174 | 0.3598 | 0.7217 | 0.0001 | 0.442 |
| 53 | 3.05 | 0.1291 | 0.3930 | 0.7877 | 0.0001 | 0.405 |
| 54 | 3.12 | 0.1215 | 0.3721 | 0.7465 | 0.0001 | 0.428 |
| 55 | 3.18 | 0.1268 | 0.3855 | 0.7724 | 0.0001 | 0.413 |
| 56 | 3.20 | 0.1369 | 0.4104 | 0.8211 | 0.0001 | 0.388 |
| 57 | 3.26 | 0.1332 | 0.3984 | 0.7974 | 0.0002 | 0.399 |
| 58 | 3.28 | 0.1105 | 0.3302 | 0.6608 | 0.0001 | 0.482 |
| 59 | 3.39 | 0.1229 | 0.3684 | 0.7374 | 0.0001 | 0.432 |
| 60 | 3.44 | 0.1001 | 0.3067 | 0.6158 | 0.0002 | 0.519 |
| 61 | 3.49 | 0.1221 | 0.3628 | 0.7254 | 0.0001 | 0.439 |
| 62 | 3.54 | 0.1338 | 0.4020 | 0.8046 | 0.0002 | 0.396 |
| 63 | 3.59 | 0.1212 | 0.3642 | 0.7297 | 0.0002 | 0.437 |
| 64 | 3.62 | 0.1300 | 0.3852 | 0.7699 | 0.0005 | 0.413 |
| 65 | 3.69 | 0.1616 | 0.4809 | 0.9615 | 0.0005 | 0.331 |
| 66 | 3.71 | 0.1028 | 0.3085 | 0.6174 | 0.0001 | 0.516 |
| 67 | 3.77 | 0.1172 | 0.3498 | 0.7000 | 0.0002 | 0.455 |
| 68 | 3.85 | 0.1067 | 0.3194 | 0.6393 | 0.0001 | 0.498 |
| 69 | 3.91 | 0.1165 | 0.3412 | 0.6811 | 0.0002 | 0.466 |
| 70 | 3.94 | 0.1223 | 0.3642 | 0.7285 | 0.0001 | 0.437 |
| 71 | 4.03 | 0.1045 | 0.3064 | 0.6118 | 0.0001 | 0.519 |
| 72 | 4.11 | 0.1385 | 0.4113 | 0.8227 | 0.0002 | 0.387 |
| 73 | 4.17 | 0.1237 | 0.3633 | 0.7255 | 0.0002 | 0.438 |
| 74 | 4.22 | 0.1112 | 0.3275 | 0.6544 | 0.0002 | 0.486 |
| 75 | 4.32 | 0.0969 | 0.2893 | 0.5805 | 0.0001 | 0.550 |
| 76 | 4.34 | 0.1145 | 0.3357 | 0.6705 | 0.0001 | 0.474 |
| 77 | 4.40 | 0.1120 | 0.3326 | 0.6657 | 0.0002 | 0.478 |
| 78 | 4.58 | 0.1341 | 0.3935 | 0.7865 | 0.0003 | 0.404 |
| 79 | 4.64 | 0.1255 | 0.3855 | 0.7778 | 0.0003 | 0.413 |
| 80 | 4.70 | 0.1445 | 0.4198 | 0.8387 | 0.0008 | 0.378 |
| 81 | 4.82 | 0.1703 | 0.5366 | 1.0934 | 0.0007 | 0.296 |
| 82 | 5.35 | 0.3357 | 1.0017 | 2.0085 | 0.0000 | 0.159 |
| 83 | 5.97 | 0.1696 | 0.5084 | 1.0183 | 0.0000 | 0.313 |
| 84 | 6.10 | 0.1196 | 0.3506 | 0.7016 | 0.0000 | 0.454 |
| 85 | 6.42 | 0.0955 | 0.2835 | 0.5681 | 0.0001 | 0.561 |
| 86 | 6.48 | 0.2050 | 0.5934 | 1.1865 | 0.0000 | 0.268 |
| 87 | 6.72 | 0.1516 | 0.4498 | 0.9004 | 0.0002 | 0.354 |
| 88 | 6.85 | 0.0795 | 0.2357 | 0.4723 | 0.0000 | 0.675 |
| 89 | 7.18 | 0.1002 | 0.2818 | 0.5614 | 0.0002 | 0.564 |
| 90 | 7.21 | 0.1204 | 0.3479 | 0.6952 | 0.0001 | 0.457 |
| 91 | 8.44 | 0.0674 | 0.1757 | 0.3465 | 0.0000 | 0.906 |
| 92 | 8.57 | 0.0396 | 0.1027 | 0.2024 | 0.0070 | 1.45 |
| 93 | 8.63 | 0.0243 | 0.0684 | 0.1361 | 0.0069 | 2.11 |
| 94 | 8.90 | 0.0399 | 0.1018 | 0.2001 | 0.0000 | 1.56 |
| 95 | 8.97 | 0.0510 | 0.1363 | 0.2695 | 0.0027 | 1.14 |
| 96 | 9.03 | 0.0618 | 0.1647 | 0.3260 | 0.0018 | 0.956 |
| 97 | 9.14 | 0.0562 | 0.1460 | 0.2878 | 0.0075 | 1.04 |
| 98 | 9.31 | 0.0466 | 0.1245 | 0.2463 | 0.0065 | 1.21 |
| 99 | 9.42 | 0.0706 | 0.1768 | 0.3465 | 0.0093 | 0.855 |
| 100 | 9.51 | 0.0383 | 0.0990 | 0.1948 | 0.0039 | 1.55 |
| 101 | 9.60 | 0.0609 | 0.1508 | 0.2954 | 0.0038 | 1.03 |
| 102 | 9.71 | 0.0453 | 0.1146 | 0.2251 | 0.0012 | 1.37 |
| 103 | 9.77 | 0.0804 | 0.2015 | 0.3950 | 0.0014 | 0.784 |
| 104 | 9.84 | 0.0414 | 0.1043 | 0.2047 | 0.0038 | 1.47 |
| 105 | 9.93 | 0.0446 | 0.1136 | 0.2234 | 0.0043 | 1.35 |
| 106 | 10.12 | 0.0864 | 0.2149 | 0.4212 | 0.0281 | 0.655 |
| 107 | 10.59 | 0.0133 | 0.0360 | 0.0713 | 0.0000 | 4.42 |
| 108 | 10.71 | 0.0177 | 0.0470 | 0.0930 | 0.0070 | 2.95 |
| 109 | 10.84 | 0.0357 | 0.0888 | 0.1739 | 0.0147 | 1.54 |
| 110 | 10.98 | 0.0384 | 0.0890 | 0.1725 | 0.0072 | 1.66 |
| 111 | 11.11 | 0.0490 | 0.1115 | 0.2165 | 0.0059 | 1.36 |
| 112 | 11.46 | 0.0508 | 0.1190 | 0.2313 | 0.0258 | 1.10 |
| 113 | 11.83 | 0.0335 | 0.0888 | 0.1771 | 0.0179 | 1.49 |
| 114 | 11.95 | 0.0362 | 0.0886 | 0.1761 | 0.0064 | 1.68 |
| 115 | 12.00 | 0.0362 | 0.1033 | 0.2107 | 0.0121 | 1.38 |
| 116 | 12.39 | 0.0293 | 0.0891 | 0.1833 | 0.0011 | 1.76 |
| 117 | 12.54 | 0.0575 | 0.1374 | 0.2740 | 0.0100 | 1.08 |
| 118 | 16.64 | 0.0233 | 0.0441 | 0.0820 | 0.0154 | 2.67 |
| 119 | 16.85 | 0.1311 | 0.2400 | 0.4428 | 0.0023 | 0.657 |
| 120 | 16.98 | 0.0345 | 0.0637 | 0.1178 | 0.0987 | 0.980 |
| 121 | 21.69 | 0.0093 | 0.0331 | 0.0693 | 0.0987 | 1.21 |
| 122 | 21.82 | 0.0149 | 0.0571 | 0.1206 | 0.0317 | 1.79 |
| 123 | 21.95 | 0.0123 | 0.0551 | 0.1188 | 0.0020 | 2.79 |
| 124 | 22.15 | 0.0260 | 0.0941 | 0.1970 | 0.0027 | 1.64 |
| 125 | 22.47 | 0.0122 | 0.0451 | 0.0940 | 0.0000 | 3.53 |
| 126 | 22.67 | 0.0197 | 0.0674 | 0.1395 | 0.0170 | 1.89 |
| 127 | 23.45 | 0.0261 | 0.0886 | 0.1816 | 0.0000 | 1.80 |
| 128 | 24.02 | 0.0245 | 0.0685 | 0.1362 | 0.0658 | 1.19 |
| 129 | 24.06 | 0.0330 | 0.0838 | 0.1639 | 0.0136 | 1.63 |
| 130 | 24.12 | 0.0282 | 0.0801 | 0.1597 | 0.0263 | 1.50 |
| 131 | 24.29 | 0.0175 | 0.0524 | 0.1050 | 0.0218 | 2.15 |
| 132 | 24.35 | 0.0221 | 0.0596 | 0.1179 | 0.0011 | 2.62 |
| 133 | 24.49 | 0.0244 | 0.0643 | 0.1265 | 0.0001 | 2.47 |
| 134 | 24.59 | 0.0372 | 0.0818 | 0.1551 | 0.0023 | 1.89 |
| 135 | 24.66 | 0.0372 | 0.0760 | 0.1421 | 0.0204 | 1.65 |
| 136 | 24.70 | 0.0255 | 0.0609 | 0.1169 | 0.0488 | 1.45 |
| 137 | 24.75 | 0.0335 | 0.0747 | 0.1411 | 0.0628 | 1.16 |
| 138 | 24.92 | 0.0240 | 0.0608 | 0.1178 | 0.0105 | 2.23 |
| 139 | 25.12 | 0.0629 | 0.1331 | 0.2481 | 0.0559 | 0.842 |
| 140 | 25.24 | 0.0331 | 0.0836 | 0.1619 | 0.0062 | 1.77 |
| 141 | 27.55 | 0.0079 | 0.0356 | 0.0777 | the rule fails | none |
| 142 | 30.00 | 0.0139 | 0.0317 | 0.0601 | 0.0165 | 3.30 |
| 143 | 30.10 | 0.0173 | 0.0447 | 0.0870 | 0.0008 | 3.49 |
| 144 | 30.55 | 0.0155 | 0.0344 | 0.0645 | 0.0635 | 1.63 |

Over the whole mesh at 300 K, with the branches numbered by frequency and the means weighted by heat capacity:

| Branch | Mean THz | Heat capacity (kJ/(m³ K)) | Mean speed (km/s) | Mean width (THz) | Particle conductivity (mW/(m K)) |
| --- | --- | --- | --- | --- | --- |
| 1 | 0.48 | 13.1 | 0.952 | 0.1698 | 16.6 |
| 2 | 0.64 | 13.4 | 0.843 | 0.1629 | 10.4 |
| 3 | 0.75 | 13.4 | 0.596 | 0.1746 | 2.1 |
| 4 | 0.85 | 13.5 | 0.621 | 0.1474 | 6.1 |
| 5 | 0.92 | 13.5 | 0.450 | 0.1552 | 1.7 |
| 6 | 0.99 | 13.5 | 0.392 | 0.1550 | 1.0 |
| 7 | 1.07 | 13.5 | 0.381 | 0.1501 | 1.1 |
| 8 | 1.13 | 13.5 | 0.339 | 0.1764 | 0.6 |
| 9 | 1.18 | 13.5 | 0.289 | 0.1874 | 0.4 |
| 10 | 1.23 | 13.5 | 0.265 | 0.1764 | 0.4 |
| 11 | 1.28 | 13.5 | 0.275 | 0.1630 | 0.4 |
| 12 | 1.32 | 13.5 | 0.275 | 0.1624 | 0.4 |
| 13 | 1.37 | 13.5 | 0.250 | 0.1605 | 0.4 |
| 14 | 1.41 | 13.5 | 0.251 | 0.1716 | 0.3 |
| 15 | 1.45 | 13.5 | 0.225 | 0.1623 | 0.3 |
| 16 | 1.49 | 13.5 | 0.205 | 0.1698 | 0.3 |
| 17 | 1.53 | 13.5 | 0.226 | 0.1657 | 0.3 |
| 18 | 1.56 | 13.5 | 0.236 | 0.1629 | 0.3 |
| 19 | 1.60 | 13.4 | 0.192 | 0.1636 | 0.2 |
| 20 | 1.63 | 13.4 | 0.213 | 0.1742 | 0.2 |
| 21 | 1.66 | 13.4 | 0.244 | 0.1594 | 0.4 |
| 22 | 1.70 | 13.4 | 0.190 | 0.1666 | 0.2 |
| 23 | 1.73 | 13.4 | 0.204 | 0.1742 | 0.2 |
| 24 | 1.76 | 13.4 | 0.240 | 0.1709 | 0.3 |
| 25 | 1.81 | 13.4 | 0.227 | 0.1689 | 0.3 |
| 26 | 1.84 | 13.4 | 0.203 | 0.1760 | 0.2 |
| 27 | 1.87 | 13.4 | 0.190 | 0.1698 | 0.2 |
| 28 | 1.90 | 13.4 | 0.222 | 0.1731 | 0.3 |
| 29 | 1.94 | 13.4 | 0.230 | 0.1773 | 0.3 |
| 30 | 1.98 | 13.4 | 0.230 | 0.1826 | 0.3 |
| 31 | 2.02 | 13.4 | 0.228 | 0.1813 | 0.2 |
| 32 | 2.05 | 13.4 | 0.203 | 0.1870 | 0.2 |
| 33 | 2.09 | 13.4 | 0.209 | 0.1854 | 0.2 |
| 34 | 2.12 | 13.4 | 0.241 | 0.1853 | 0.3 |
| 35 | 2.17 | 13.4 | 0.246 | 0.1899 | 0.3 |
| 36 | 2.21 | 13.4 | 0.232 | 0.2072 | 0.2 |
| 37 | 2.25 | 13.4 | 0.230 | 0.2050 | 0.2 |
| 38 | 2.29 | 13.4 | 0.234 | 0.2099 | 0.2 |
| 39 | 2.33 | 13.4 | 0.256 | 0.2025 | 0.3 |
| 40 | 2.38 | 13.4 | 0.283 | 0.2166 | 0.4 |
| 41 | 2.44 | 13.4 | 0.261 | 0.2098 | 0.3 |
| 42 | 2.50 | 13.3 | 0.289 | 0.2280 | 0.3 |
| 43 | 2.55 | 13.3 | 0.258 | 0.2553 | 0.2 |
| 44 | 2.60 | 13.3 | 0.236 | 0.2700 | 0.2 |
| 45 | 2.65 | 13.3 | 0.217 | 0.3143 | 0.1 |
| 46 | 2.70 | 13.3 | 0.310 | 0.3174 | 0.3 |
| 47 | 2.76 | 13.3 | 0.270 | 0.3260 | 0.2 |
| 48 | 2.80 | 13.3 | 0.250 | 0.3399 | 0.2 |
| 49 | 2.86 | 13.3 | 0.248 | 0.3252 | 0.2 |
| 50 | 2.91 | 13.3 | 0.208 | 0.3327 | 0.1 |
| 51 | 2.98 | 13.3 | 0.188 | 0.3440 | 0.1 |
| 52 | 3.03 | 13.3 | 0.188 | 0.3613 | 0.1 |
| 53 | 3.08 | 13.3 | 0.211 | 0.3534 | 0.1 |
| 54 | 3.13 | 13.2 | 0.207 | 0.3679 | 0.1 |
| 55 | 3.18 | 13.2 | 0.201 | 0.3614 | 0.1 |
| 56 | 3.23 | 13.2 | 0.259 | 0.3687 | 0.1 |
| 57 | 3.30 | 13.2 | 0.241 | 0.4263 | 0.1 |
| 58 | 3.35 | 13.2 | 0.245 | 0.3762 | 0.1 |
| 59 | 3.43 | 13.2 | 0.251 | 0.4114 | 0.1 |
| 60 | 3.48 | 13.2 | 0.259 | 0.3789 | 0.2 |
| 61 | 3.54 | 13.2 | 0.183 | 0.3769 | 0.1 |
| 62 | 3.60 | 13.2 | 0.178 | 0.4078 | 0.1 |
| 63 | 3.64 | 13.1 | 0.184 | 0.4126 | 0.1 |
| 64 | 3.67 | 13.1 | 0.220 | 0.3891 | 0.1 |
| 65 | 3.72 | 13.1 | 0.228 | 0.3738 | 0.1 |
| 66 | 3.78 | 13.1 | 0.222 | 0.3554 | 0.1 |
| 67 | 3.83 | 13.1 | 0.242 | 0.3362 | 0.2 |
| 68 | 3.88 | 13.1 | 0.241 | 0.3326 | 0.2 |
| 69 | 3.93 | 13.1 | 0.231 | 0.3339 | 0.1 |
| 70 | 4.00 | 13.1 | 0.239 | 0.3338 | 0.2 |
| 71 | 4.05 | 13.1 | 0.213 | 0.3402 | 0.1 |
| 72 | 4.11 | 13.0 | 0.291 | 0.3567 | 0.2 |
| 73 | 4.18 | 13.0 | 0.232 | 0.3392 | 0.1 |
| 74 | 4.26 | 13.0 | 0.248 | 0.3304 | 0.2 |
| 75 | 4.35 | 13.0 | 0.241 | 0.3234 | 0.2 |
| 76 | 4.42 | 13.0 | 0.220 | 0.3487 | 0.1 |
| 77 | 4.51 | 13.0 | 0.291 | 0.3906 | 0.2 |
| 78 | 4.60 | 12.9 | 0.301 | 0.4118 | 0.2 |
| 79 | 4.70 | 12.9 | 0.209 | 0.4642 | 0.1 |
| 80 | 4.80 | 12.9 | 0.264 | 0.4791 | 0.1 |
| 81 | 4.94 | 12.8 | 0.294 | 0.5104 | 0.2 |
| 82 | 5.46 | 12.7 | 0.395 | 0.9047 | 0.2 |
| 83 | 5.99 | 12.5 | 0.139 | 0.4840 | 0.0 |
| 84 | 6.16 | 12.5 | 0.227 | 0.3545 | 0.1 |
| 85 | 6.43 | 12.4 | 0.190 | 0.3385 | 0.1 |
| 86 | 6.53 | 12.4 | 0.185 | 0.5770 | 0.1 |
| 87 | 6.75 | 12.3 | 0.181 | 0.4032 | 0.1 |
| 88 | 6.90 | 12.2 | 0.220 | 0.2684 | 0.2 |
| 89 | 7.20 | 12.1 | 0.150 | 0.3223 | 0.1 |
| 90 | 7.28 | 12.1 | 0.341 | 0.3411 | 0.3 |
| 91 | 8.48 | 11.6 | 0.144 | 0.1552 | 0.1 |
| 92 | 8.57 | 11.6 | 0.179 | 0.1024 | 0.3 |
| 93 | 8.63 | 11.6 | 0.156 | 0.0778 | 0.3 |
| 94 | 8.78 | 11.5 | 0.349 | 0.1353 | 0.6 |
| 95 | 8.97 | 11.4 | 0.214 | 0.1126 | 0.3 |
| 96 | 9.04 | 11.4 | 0.225 | 0.1483 | 0.3 |
| 97 | 9.14 | 11.4 | 0.154 | 0.1558 | 0.1 |
| 98 | 9.32 | 11.3 | 0.138 | 0.1821 | 0.1 |
| 99 | 9.43 | 11.2 | 0.138 | 0.1629 | 0.1 |
| 100 | 9.53 | 11.2 | 0.211 | 0.1186 | 0.3 |
| 101 | 9.62 | 11.1 | 0.166 | 0.1308 | 0.2 |
| 102 | 9.69 | 11.1 | 0.164 | 0.1160 | 0.2 |
| 103 | 9.79 | 11.1 | 0.185 | 0.1380 | 0.2 |
| 104 | 9.85 | 11.0 | 0.167 | 0.1554 | 0.1 |
| 105 | 9.95 | 11.0 | 0.234 | 0.1051 | 0.4 |
| 106 | 10.13 | 10.9 | 0.102 | 0.2423 | 0.0 |
| 107 | 10.62 | 10.7 | 0.130 | 0.0464 | 0.2 |
| 108 | 10.70 | 10.7 | 0.180 | 0.0549 | 0.4 |
| 109 | 10.83 | 10.6 | 0.086 | 0.0950 | 0.1 |
| 110 | 10.95 | 10.5 | 0.202 | 0.1216 | 0.2 |
| 111 | 11.13 | 10.4 | 0.096 | 0.0832 | 0.1 |
| 112 | 11.46 | 10.3 | 0.101 | 0.1110 | 0.1 |
| 113 | 11.86 | 10.1 | 0.199 | 0.1043 | 0.3 |
| 114 | 11.98 | 10.0 | 0.130 | 0.1369 | 0.1 |
| 115 | 12.05 | 10.0 | 0.230 | 0.1271 | 0.4 |
| 116 | 12.36 | 9.9 | 0.120 | 0.1455 | 0.1 |
| 117 | 12.58 | 9.8 | 0.233 | 0.1772 | 0.2 |
| 118 | 16.66 | 7.7 | 0.084 | 0.1019 | 0.0 |
| 119 | 16.86 | 7.6 | 0.081 | 0.2534 | 0.0 |
| 120 | 16.99 | 7.6 | 0.072 | 0.1334 | 0.0 |
| 121 | 21.71 | 5.4 | 0.152 | 0.1379 | 0.1 |
| 122 | 21.84 | 5.3 | 0.166 | 0.1079 | 0.1 |
| 123 | 22.03 | 5.3 | 0.283 | 0.1031 | 0.3 |
| 124 | 22.25 | 5.2 | 0.324 | 0.0971 | 0.5 |
| 125 | 22.63 | 5.0 | 0.338 | 0.0910 | 0.5 |
| 126 | 22.79 | 4.9 | 0.413 | 0.1088 | 0.6 |
| 127 | 23.56 | 4.6 | 0.407 | 0.1311 | 0.4 |
| 128 | 24.02 | 4.5 | 0.168 | 0.1161 | 0.1 |
| 129 | 24.08 | 4.4 | 0.165 | 0.1084 | 0.1 |
| 130 | 24.14 | 4.4 | 0.260 | 0.1012 | 0.2 |
| 131 | 24.26 | 4.4 | 0.313 | 0.0854 | 0.4 |
| 132 | 24.40 | 4.3 | 0.233 | 0.1221 | 0.2 |
| 133 | 24.56 | 4.3 | 0.224 | 0.1243 | 0.1 |
| 134 | 24.67 | 4.2 | 0.249 | 0.1182 | 0.2 |
| 135 | 24.72 | 4.2 | 0.147 | 0.1879 | 0.1 |
| 136 | 24.79 | 4.2 | 0.338 | 0.1106 | 0.4 |
| 137 | 24.95 | 4.1 | 0.467 | 0.0879 | 0.9 |
| 138 | 25.07 | 4.1 | 0.325 | 0.1596 | 0.7 |
| 139 | 25.17 | 4.1 | 0.398 | 0.1416 | 0.4 |
| 140 | 25.42 | 4.0 | 0.771 | 0.1258 | 1.4 |
| 141 | 27.55 | 3.3 | 0.033 | the rule fails | 0.0 |
| 142 | 30.04 | 2.6 | 0.204 | 0.1125 | 0.1 |
| 143 | 30.26 | 2.5 | 0.499 | 0.0472 | 0.9 |
| 144 | 30.61 | 2.5 | 0.431 | 0.0845 | 0.3 |

The heat capacity comes to 1.61 MJ/(m³ K), and the last column to 0.0705 W/(m K). The mean mode moves at 0.25 km/s and has a width of 0.24 THz, against a mean spacing between branches of 30.75/144 = 0.21 THz. Weighted by the particle conductivity, the median speed is 0.94 km/s, the median lifetime 1.6 ps and the median mean free path 1.3 nm.

#### The conductivity

Conductivities are in W/(m K). x, y and z are the Cartesian axes in which the conventional cell's unit vectors are a = (1.000, −0.002, −0.009), b = (0.428, −0.904, −0.008), c = (0.008, −0.275, −0.962).

| T (K) | xx | yy | zz | yz | xz | xy | Mean as particles | Mean between branches | Mean in total | Width ÷ frequency, capped at 100%, mean by heat capacity |
| --- | --- | --- | --- | --- | --- | --- | --- | --- | --- | --- |
| 50 | 0.427 | 0.399 | 0.516 | 0.064 | 0.063 | 0.080 | 0.344 | 0.103 | 0.447 | 1.8% |
| 100 | 0.363 | 0.317 | 0.385 | 0.028 | 0.036 | 0.043 | 0.171 | 0.184 | 0.355 | 3.4% |
| 150 | 0.354 | 0.304 | 0.358 | 0.017 | 0.028 | 0.033 | 0.118 | 0.221 | 0.339 | 4.8% |
| 200 | 0.354 | 0.303 | 0.350 | 0.012 | 0.024 | 0.028 | 0.093 | 0.242 | 0.336 | 6.0% |
| 300 | 0.360 | 0.311 | 0.348 | 0.007 | 0.020 | 0.022 | 0.070 | 0.269 | 0.340 | 8.3% |
| 400 | 0.366 | 0.319 | 0.350 | 0.004 | 0.017 | 0.019 | 0.059 | 0.286 | 0.345 | 10.5% |
| 500 | 0.370 | 0.325 | 0.352 | 0.003 | 0.016 | 0.016 | 0.051 | 0.298 | 0.349 | 12.7% |
| 600 | 0.372 | 0.330 | 0.353 | 0.002 | 0.014 | 0.015 | 0.044 | 0.307 | 0.352 | 14.9% |
| 750 | 0.374 | 0.335 | 0.354 | 0.001 | 0.012 | 0.013 | 0.037 | 0.317 | 0.354 | 18.2% |
| 900 | 0.376 | 0.339 | 0.355 | 0.001 | 0.011 | 0.012 | 0.032 | 0.325 | 0.357 | 21.5% |

At 300 K the principal values are 0.302, 0.335 and 0.381, and the terms between branches give 79% of the mean. From 300 to 600 K the mean goes as T to the power 0.05, where particles with a classical heat capacity would give −1. The value at 50 K hangs on few modes, and is the least sure.

With the heat capacity C, the mean conductivity gives the diffusivity κ/C, which sets how fast a change of temperature spreads, and the effusivity √(κC), which sets how much heat a surface takes up.

| T (K) | κ (W/(m K)) | C (MJ/(m³ K)) | Diffusivity (mm²/s) | Effusivity (W √s/(m² K)) |
| --- | --- | --- | --- | --- |
| 100 | 0.355 | 1.08 | 0.330 | 620 |
| 300 | 0.340 | 1.61 | 0.212 | 740 |
| 600 | 0.352 | 1.82 | 0.193 | 800 |

#### Which phonons carry it

| Frequency (THz) | Particle conductivity at 300 K (mW/(m K)) |
| --- | --- |
| 0.00 to 1.54 | 42.9 |
| 1.54 to 3.07 | 8.1 |
| 3.07 to 4.61 | 3.4 |
| 4.61 to 6.15 | 0.7 |
| 6.15 to 7.69 | 0.9 |
| 7.69 to 9.22 | 2.0 |
| 9.22 to 10.76 | 2.1 |
| 10.76 to 12.30 | 1.2 |
| 12.30 to 13.84 | 0.3 |
| 13.84 to 15.37 | 0.0 |
| 15.37 to 16.91 | 0.1 |
| 16.91 to 18.45 | 0.0 |
| 18.45 to 19.98 | 0.0 |
| 19.98 to 21.52 | 0.0 |
| 21.52 to 23.06 | 2.1 |
| 23.06 to 24.60 | 1.4 |
| 24.60 to 26.13 | 4.1 |
| 26.13 to 27.67 | 0.0 |
| 27.67 to 29.21 | 0.0 |
| 29.21 to 30.74 | 1.4 |

| Mean free path up to (nm) | Share of the particle conductivity |
| --- | --- |
| 0.060 | 0.4% |
| 0.12 | 3.5% |
| 0.24 | 14.1% |
| 0.48 | 29.8% |
| 0.96 | 44.4% |
| 1.9 | 55.9% |
| 3.9 | 64.3% |
| 7.7 | 75.1% |

Walls a distance L apart add a rate of about v/L to each mode. This is the mean conductivity with them, taking the terms between branches as unchanged, beside that of an isotopically pure crystal.

| T (K) | Large crystal | L = 10 nm | L = 30 nm | L = 100 nm | L = 1,000 nm | No isotopes |
| --- | --- | --- | --- | --- | --- | --- |
| 100 | 0.355 | 0.281 | 0.310 | 0.335 | 0.353 | 0.356 |
| 300 | 0.340 | 0.324 | 0.332 | 0.337 | 0.339 | 0.344 |
| 600 | 0.352 | 0.346 | 0.349 | 0.351 | 0.351 | 0.355 |

#### Convergence

At 300 K, as means over directions in W/(m K):

| Run | Wave vectors | Range of the constants (Å) | As particles | Between branches | Total |
| --- | --- | --- | --- | --- | --- |
| Main | 100 | 6.37 | 0.070 | 0.269 | 0.340 |
| Coarser mesh | 36 | 6.37 | 0.052 | 0.268 | 0.321 |
| Coarser mesh and shorter range | 36 | 5.22 | 0.050 | 0.269 | 0.319 |

The bar below also uses the test against r²SCAN+rVV10 that was made for the thermal expansion, in which the potential's harmonic forces were 1.01 times DFT's, and its anharmonic ones 1.02 times.

The runs' differences give an error bar on the mean at 300 K. Where the finer mesh gives more, what a mesh misses is taken to go as its spacing. The particle part goes as the harmonic constants to the power 3.5, over the square of the cubic ones, and the coherence roughly as the root of the harmonic ones. Scaling each set to match DFT's forces gives the last two rows.

| Source | Arithmetic | Change (W/(m K)) |
| --- | --- | --- |
| Mesh, carried on to an endless one | (0.340 − 0.321)/(∛(100/36) − 1) | 0.047 |
| Range of the constants | 0.319 − 0.321 | −0.002 |
| The potential against DFT, in the particle part | 0.070 × (1.02²/1.01^3.5 − 1) | 0.000 |
| The potential against DFT, in the coherence | 0.269 × (1/√1.01 − 1) | −0.001 |

The root of the sum of their squares is 0.047 W/(m K).

A finite mesh misses the longest sound waves, and relaxation times treat collisions that keep the crystal momentum as if they resisted the flow. Both tend to make the value too low, and leaving out four-phonon scattering and defects makes it too high.

### The polymorph's values

| T (K) | Mean over directions (W/(m K)) | Share from coherence between branches | Spread among orderings |
| --- | --- | --- | --- |
| 100 | 0.419 | 43% | 0.100 |
| 200 | 0.365 | 65% | 0.049 |
| 300 | 0.360 | 74% | 0.034 |
| 600 | 0.361 | 84% | 0.018 |
| 900 | 0.362 | 89% | 0.012 |

At 300 K the mean is 0.36 ± 0.04 W/(m K). That bar is the mean's alone, and covers the mesh and the range of the third-order constants, and the potential's difference from DFT. It doesn't cover the harmonic supercell's size, four-phonon scattering, the shift of frequencies with temperature or defects, which may matter more.

At 300 K ordering F3-5 conducts 0.340, 0.321 and 0.334 W/(m K) along its conventional axes a, b and c. Half of its particle part comes from mean free paths under 1.2 nm, and grains of 30 nm would bring the average over the orderings down to 0.347 W/(m K).

The error bar is the weighted mean of the orderings' own, which are 0.027 for ordering F3-5, 0.038 for ordering F3-1, 0.057 for ordering F3-36 and 0.047 for ordering F3-92. In ordering F3-5 the modes' widths at 300 K average 9% of their frequencies, counting none as over 100%, and modes wider than their frequency hold 0.0% of the heat capacity. The theory takes the widths to be small, so the value is far rougher than its bar. In ordering F3-92 the modes' widths at 300 K average 8% of their frequencies, counting none as over 100%, and modes wider than their frequency hold 0.0% of the heat capacity. The theory takes the widths to be small, so the value is far rougher than its bar. With the force constants interpolated between the supercell's own wave vectors, ordering F3-1 has imaginary modes down to 0.26i THz, which are left out of any sum that meets them. At q = (−3/17, 1/17, 1/17) in the conventional cell's reciprocal axes, interpolation gives 0.26i THz, and a supercell that holds that wave vector gives 0.36 THz. So that mode is an artefact of the interpolation. For these phonons DFT's structure of ordering F3-92 was relaxed afresh in the learned potential, which changed it by 0.2% in volume and up to 0.38 Å in an atom's place. The phonons are those of the result, which can differ from the search's structure too. With the force constants interpolated between the supercell's own wave vectors, ordering F3-92 has imaginary modes down to 0.39i THz, which are left out of any sum that meets them. At q = (1/6, 1/6, 0) in the conventional cell's reciprocal axes, interpolation gives 0.39i THz, and a supercell that holds that wave vector gives 0.30 THz. So that mode is an artefact of the interpolation. False softness tends to overstate the atoms' thermal motion, and makes other values that hang on the lowest modes less sure. In ordering F3-5 59% of the rms force at 600 K isn't harmonic, so its values at that temperature and above are rough. For Cs in ordering F3-5 46% of the rms force isn't harmonic at 300 K, so that element's motion is rough from there. In ordering F3-1 50% of the rms force at 600 K isn't harmonic, so its values at that temperature and above are rough. For O in ordering F3-1 44% of the rms force isn't harmonic at 300 K, so that element's motion is rough from there. In ordering F3-36 54% of the rms force at 600 K isn't harmonic, so its values at that temperature and above are rough. For O in ordering F3-36 45% of the rms force isn't harmonic at 300 K, so that element's motion is rough from there. In ordering F3-92 61% of the rms force at 600 K isn't harmonic, so its values at that temperature and above are rough. For Cs in ordering F3-92 45% of the rms force isn't harmonic at 300 K, so that element's motion is rough from there. No separate long-range electric term is added to the phonons, so the splitting of longitudinal from transverse optical modes is missing at Γ and rough near it. The values are for a perfect crystal, and assume that the phase survives at each temperature.

The terms between branches here have Lorentzian lines, which overstate the pairs of modes that lie far apart in frequency. A rough test took the modes as damped oscillators instead, with 16 wave vectors, a small supercell and the widths found before. At 300 K it lowers the mean conductivity of ordering F3-5 by 7%, or 8% in the worst direction; and the mean conductivity of ordering F3-36 by 6%, or 6% in the worst direction; and the mean conductivity of ordering F3-92 by 7%, or 8% in the worst direction. So the values with Lorentzians are probably too high by about that much, which their bars don't cover.

Further known sources of error: the Lorentzian lines, which overstate the terms between branches.

## Inelastic neutron scattering of polymorph F3

The phonons here are calculated in the learned interatomic potential that was used for the structure search.

A neutron that creates a phonon loses that phonon's energy, so the scattering at each momentum transfer Q maps the spectrum. For one mode of angular frequency ω and eigenvector e, the strength is |Σ b·exp(−Q·U·Q/2)·(Q·e)/√m|²·(n + 1)·ħ/(2ω). Σ runs over the primitive cell's N atoms, b is the natural element's coherent scattering length in pymatgen's table, U the atom's mean square displacement, m its mass and n the mode's occupation. The dynamical matrix is taken at Q with the atoms' positions in its phases, so e already holds the phase factor through which the atoms interfere. S(Q, E) is the sum of the strengths in an energy bin, averaged over the directions of Q, and divided by N and by the bin's width. Modes under 0.1 THz are left out.

Polymorph F3 is an ensemble of orderings. This covers ordering F3-5 (P1, 48 atoms), ordering F3-1 (P1, 48 atoms), ordering F3-36 (P1, 48 atoms) and ordering F3-92 (P1, 48 atoms), which stand for 38%, 28%, 27% and 7% of its weight at 300 K, each for itself and for any uncalculated orderings that are assigned to it.

### Ordering F3-5

The phonons are the learned potential's, from a supercell of 2016 atoms. In each of 40 shells of Q, 0.25 1/Å thick, 100 vectors were drawn at random. The table gives S(Q, E) in thousandths of fm² per meV and atom, averaged over ranges of Q in 1/Å. Empty rows are skipped. Below the optical modes the scattering comes from few of the vectors, and is the least sure. Warming fills the low modes, but its thermal factor also weakens every one-phonon line, so the warm spectrum can lie under the cold one at high energies.

| Energy (meV) | 20 K, Q 0 to 2 | 20 K, Q 2 to 4 | 20 K, Q 4 to 6 | 20 K, Q 6 to 8 | 20 K, Q 8 to 10 | 300 K, Q 2 to 10 |
| --- | --- | --- | --- | --- | --- | --- |
| 0.0 to 2.6 | 1.9 | 27.7 | 67.1 | 119.5 | 191.4 | 312.3 |
| 2.6 to 5.2 | 4.7 | 49.6 | 133.3 | 223.7 | 333.6 | 406.7 |
| 5.2 to 7.9 | 5.5 | 50.7 | 133.7 | 233.0 | 334.4 | 308.9 |
| 7.9 to 10.5 | 4.5 | 40.0 | 102.6 | 178.8 | 256.9 | 184.4 |
| 10.5 to 13.1 | 6.1 | 50.3 | 126.6 | 210.5 | 293.1 | 164.7 |
| 13.1 to 15.7 | 5.8 | 48.9 | 123.9 | 204.0 | 284.1 | 145.4 |
| 15.7 to 18.4 | 5.1 | 43.0 | 108.0 | 180.8 | 248.2 | 119.5 |
| 18.4 to 21.0 | 2.9 | 20.9 | 53.6 | 86.6 | 123.6 | 56.8 |
| 21.0 to 23.6 | 0.2 | 1.2 | 3.0 | 6.1 | 7.4 | 3.4 |
| 23.6 to 26.2 | 0.6 | 3.6 | 10.1 | 16.8 | 23.5 | 9.9 |
| 26.2 to 28.8 | 0.8 | 5.1 | 13.5 | 23.8 | 32.0 | 12.8 |
| 28.8 to 31.5 | 0.3 | 1.8 | 4.7 | 8.3 | 12.0 | 4.4 |
| 31.5 to 34.1 | 0.2 | 1.5 | 4.0 | 6.7 | 9.2 | 3.4 |
| 34.1 to 36.7 | 1.6 | 10.8 | 25.7 | 43.3 | 57.6 | 15.8 |
| 36.7 to 39.3 | 2.1 | 12.2 | 29.6 | 49.9 | 67.5 | 18.9 |
| 39.3 to 42.0 | 2.5 | 14.1 | 35.1 | 59.2 | 79.6 | 21.0 |
| 42.0 to 44.6 | 1.2 | 6.1 | 15.2 | 24.2 | 33.8 | 10.0 |
| 44.6 to 47.2 | 1.5 | 6.7 | 16.5 | 27.8 | 38.8 | 10.8 |
| 47.2 to 49.8 | 0.5 | 3.3 | 8.2 | 13.7 | 18.1 | 4.3 |
| 49.8 to 52.5 | 1.0 | 5.4 | 13.7 | 23.2 | 31.5 | 8.0 |
| 68.2 to 70.8 | 0.3 | 2.0 | 7.0 | 10.7 | 17.2 | 4.4 |
| 70.8 to 73.4 | 0.2 | 0.9 | 3.3 | 5.2 | 8.1 | 2.1 |
| 86.5 to 89.2 | 0.0 | 0.0 | 0.0 | 0.0 | 0.1 | 0.0 |
| 89.2 to 91.8 | 0.4 | 3.4 | 9.0 | 14.3 | 23.1 | 6.2 |
| 91.8 to 94.4 | 0.3 | 2.3 | 5.7 | 9.6 | 15.0 | 4.0 |
| 94.4 to 97.0 | 0.0 | 0.0 | 0.1 | 0.2 | 0.3 | 0.1 |
| 97.0 to 99.7 | 0.2 | 1.8 | 4.6 | 8.5 | 11.3 | 3.0 |
| 99.7 to 102.3 | 0.8 | 4.6 | 10.9 | 19.3 | 27.0 | 7.0 |
| 102.3 to 104.9 | 1.1 | 4.7 | 11.4 | 20.0 | 28.8 | 7.3 |
| 104.9 to 107.5 | 0.1 | 0.9 | 1.9 | 3.7 | 4.6 | 1.0 |
| 112.8 to 115.4 | 0.3 | 0.7 | 2.1 | 4.2 | 5.9 | 1.6 |
| 123.3 to 125.9 | 0.1 | 1.7 | 2.4 | 6.5 | 6.7 | 2.3 |
| 125.9 to 128.5 | 0.1 | 0.9 | 1.2 | 3.3 | 3.4 | 1.1 |
| 128.5 to 131.1 | 0.0 | 0.0 | 0.0 | 0.1 | 0.2 | 0.0 |

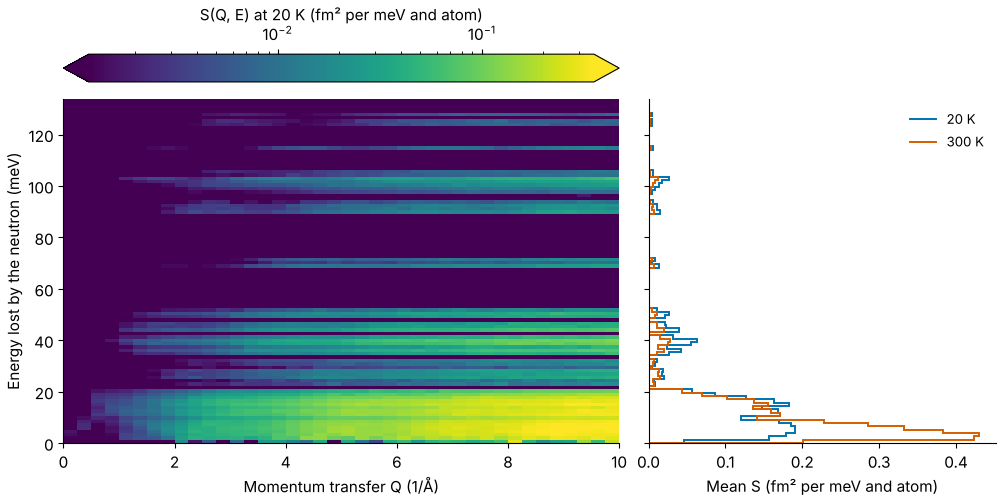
The coherent one-phonon scattering by a powder of ordering F3-5 at 20 K (left, on a logarithmic scale), and its mean over Q from 2 to 10 1/Å at two temperatures (right). The speckle comes from sampling 100 vectors in each shell of Q.

These are the peaks of the mean spectrum at 20 K. A peak is a bin, 1.31 meV wide, that stands over three combined standard errors above the dip between it and any higher one. The search starts after the first bin that lies wholly above 0.1 THz, and at most the ten highest are listed.

| Energy (meV) | THz | S (fm² per meV and atom) | Standard error of S over ten batches of directions |
| --- | --- | --- | --- |
| 4.6 | 1.11 | 0.1910 | ±0.0017 |
| 11.1 | 2.70 | 0.1717 | ±0.0017 |
| 15.1 | 3.65 | 0.1832 | ±0.0019 |
| 25.6 | 6.18 | 0.0200 | ±0.0004 |
| 28.2 | 6.82 | 0.0194 | ±0.0003 |
| 36.1 | 8.72 | 0.0423 | ±0.0004 |
| 40.0 | 9.67 | 0.0624 | ±0.0005 |
| 43.9 | 10.62 | 0.0396 | ±0.0005 |
| 50.5 | 12.21 | 0.0261 | ±0.0005 |
| 102.9 | 24.89 | 0.0269 | ±0.0003 |

### Ordering F3-1

The phonons are the learned potential's, from a supercell of 288 atoms. In each of 40 shells of Q, 0.25 1/Å thick, 100 vectors were drawn at random. The table gives S(Q, E) in thousandths of fm² per meV and atom, averaged over ranges of Q in 1/Å. Empty rows are skipped. Below the optical modes the scattering comes from few of the vectors, and is the least sure. Warming fills the low modes, but its thermal factor also weakens every one-phonon line, so the warm spectrum can lie under the cold one at high energies.

| Energy (meV) | 20 K, Q 0 to 2 | 20 K, Q 2 to 4 | 20 K, Q 4 to 6 | 20 K, Q 6 to 8 | 20 K, Q 8 to 10 | 300 K, Q 2 to 10 |
| --- | --- | --- | --- | --- | --- | --- |
| 0.0 to 2.6 | 1.8 | 21.5 | 49.7 | 112.1 | 142.0 | 337.9 |
| 2.6 to 5.2 | 4.6 | 48.7 | 134.7 | 223.1 | 338.0 | 418.5 |
| 5.2 to 7.8 | 5.5 | 53.6 | 138.7 | 243.0 | 350.8 | 318.1 |
| 7.8 to 10.4 | 4.2 | 38.3 | 100.6 | 176.6 | 248.1 | 180.1 |
| 10.4 to 13.0 | 6.4 | 50.5 | 130.5 | 220.2 | 301.5 | 167.2 |
| 13.0 to 15.6 | 5.8 | 47.2 | 118.6 | 198.2 | 271.3 | 138.9 |
| 15.6 to 18.2 | 5.3 | 43.6 | 110.9 | 184.5 | 258.3 | 119.4 |
| 18.2 to 20.8 | 3.4 | 23.8 | 64.0 | 102.5 | 140.8 | 62.7 |
| 20.8 to 23.4 | 0.4 | 2.1 | 5.7 | 10.3 | 12.8 | 5.5 |
| 23.4 to 26.0 | 0.5 | 3.2 | 8.5 | 14.5 | 19.2 | 7.9 |
| 26.0 to 28.6 | 0.7 | 4.6 | 12.1 | 20.2 | 28.4 | 10.7 |
| 28.6 to 31.1 | 0.4 | 2.6 | 6.8 | 11.8 | 17.0 | 6.2 |
| 31.1 to 33.7 | 0.2 | 1.6 | 4.0 | 7.1 | 10.4 | 3.3 |
| 33.7 to 36.3 | 1.3 | 8.4 | 19.5 | 32.4 | 44.0 | 11.4 |
| 36.3 to 38.9 | 1.7 | 10.7 | 25.2 | 43.8 | 56.6 | 17.0 |
| 38.9 to 41.5 | 2.8 | 16.7 | 40.5 | 68.8 | 93.3 | 25.1 |
| 41.5 to 44.1 | 1.3 | 6.4 | 16.2 | 27.7 | 38.3 | 10.3 |
| 44.1 to 46.7 | 1.5 | 6.6 | 16.6 | 28.4 | 39.8 | 10.6 |
| 46.7 to 49.3 | 0.6 | 3.5 | 8.0 | 14.3 | 19.8 | 5.1 |
| 49.3 to 51.9 | 1.1 | 6.3 | 16.0 | 26.0 | 36.5 | 8.7 |
| 51.9 to 54.5 | 0.2 | 1.0 | 2.7 | 3.5 | 5.5 | 1.4 |
| 67.5 to 70.1 | 0.4 | 2.0 | 6.9 | 11.0 | 16.5 | 3.8 |
| 70.1 to 72.7 | 0.2 | 0.9 | 3.4 | 4.9 | 8.6 | 1.8 |
| 88.2 to 90.8 | 0.3 | 2.8 | 7.1 | 11.7 | 17.9 | 4.8 |
| 90.8 to 93.4 | 0.4 | 2.8 | 7.3 | 12.3 | 19.2 | 4.9 |
| 93.4 to 96.0 | 0.0 | 0.2 | 0.5 | 0.9 | 1.4 | 0.3 |
| 96.0 to 98.6 | 0.1 | 0.8 | 2.0 | 3.3 | 4.5 | 1.2 |
| 98.6 to 101.2 | 0.5 | 3.7 | 8.7 | 15.9 | 21.8 | 5.7 |
| 101.2 to 103.8 | 1.4 | 6.6 | 15.6 | 27.5 | 40.3 | 10.2 |
| 103.8 to 106.4 | 0.2 | 1.2 | 3.2 | 5.5 | 8.0 | 2.0 |
| 114.2 to 116.8 | 0.3 | 0.7 | 2.2 | 4.2 | 6.2 | 1.4 |
| 124.6 to 127.2 | 0.2 | 2.5 | 3.4 | 9.1 | 9.3 | 2.8 |
| 127.2 to 129.8 | 0.0 | 0.1 | 0.2 | 0.4 | 0.4 | 0.1 |

These are the peaks of the mean spectrum at 20 K. A peak is a bin, 1.30 meV wide, that stands over three combined standard errors above the dip between it and any higher one. The search starts after the first bin that lies wholly above 0.1 THz, and at most the ten highest are listed.

| Energy (meV) | THz | S (fm² per meV and atom) | Standard error of S over ten batches of directions |
| --- | --- | --- | --- |
| 4.5 | 1.10 | 0.2174 | ±0.0023 |
| 12.3 | 2.98 | 0.1993 | ±0.0015 |
| 16.2 | 3.92 | 0.1610 | ±0.0012 |
| 25.3 | 6.12 | 0.0215 | ±0.0003 |
| 35.7 | 8.63 | 0.0352 | ±0.0004 |
| 39.6 | 9.57 | 0.0682 | ±0.0008 |
| 44.8 | 10.83 | 0.0329 | ±0.0008 |
| 50.0 | 12.08 | 0.0332 | ±0.0005 |
| 69.4 | 16.79 | 0.0182 | ±0.0003 |
| 101.9 | 24.63 | 0.0271 | ±0.0003 |

### Ordering F3-36

The phonons are the learned potential's, from a supercell of 2016 atoms. In each of 40 shells of Q, 0.25 1/Å thick, 100 vectors were drawn at random. The table gives S(Q, E) in thousandths of fm² per meV and atom, averaged over ranges of Q in 1/Å. Empty rows are skipped. Below the optical modes the scattering comes from few of the vectors, and is the least sure. Warming fills the low modes, but its thermal factor also weakens every one-phonon line, so the warm spectrum can lie under the cold one at high energies.

| Energy (meV) | 20 K, Q 0 to 2 | 20 K, Q 2 to 4 | 20 K, Q 4 to 6 | 20 K, Q 6 to 8 | 20 K, Q 8 to 10 | 300 K, Q 2 to 10 |
| --- | --- | --- | --- | --- | --- | --- |
| 0.0 to 2.6 | 2.0 | 23.3 | 53.0 | 98.9 | 139.2 | 289.5 |
| 2.6 to 5.2 | 4.5 | 48.9 | 132.5 | 223.8 | 326.1 | 404.7 |
| 5.2 to 7.8 | 5.4 | 52.5 | 137.3 | 240.8 | 347.0 | 319.5 |
| 7.8 to 10.4 | 4.0 | 35.2 | 94.6 | 162.0 | 234.0 | 168.4 |
| 10.4 to 13.0 | 6.3 | 50.3 | 126.2 | 216.2 | 302.6 | 171.8 |
| 13.0 to 15.6 | 5.9 | 48.5 | 122.1 | 198.8 | 282.6 | 144.3 |
| 15.6 to 18.2 | 5.7 | 46.1 | 118.7 | 196.9 | 271.9 | 130.9 |
| 18.2 to 20.8 | 2.8 | 19.6 | 51.4 | 84.1 | 120.9 | 53.4 |
| 20.8 to 23.4 | 0.7 | 4.5 | 11.9 | 18.8 | 26.0 | 11.3 |
| 23.4 to 26.0 | 0.5 | 3.7 | 9.7 | 16.1 | 22.6 | 9.2 |
| 26.0 to 28.6 | 0.8 | 5.4 | 14.1 | 23.8 | 31.9 | 12.7 |
| 28.6 to 31.2 | 0.4 | 2.4 | 6.7 | 11.6 | 16.5 | 6.2 |
| 33.9 to 36.5 | 1.6 | 9.9 | 23.9 | 39.9 | 53.3 | 14.2 |
| 36.5 to 39.1 | 2.2 | 14.1 | 32.8 | 57.3 | 76.2 | 21.1 |
| 39.1 to 41.7 | 2.3 | 13.8 | 34.1 | 58.2 | 76.8 | 22.2 |
| 41.7 to 44.3 | 0.8 | 4.3 | 10.1 | 17.1 | 23.9 | 6.6 |
| 44.3 to 46.9 | 1.6 | 7.3 | 18.2 | 30.8 | 43.6 | 12.2 |
| 46.9 to 49.5 | 0.9 | 5.3 | 13.5 | 23.0 | 30.8 | 7.6 |
| 49.5 to 52.1 | 0.6 | 3.6 | 9.4 | 15.9 | 20.7 | 5.4 |
| 52.1 to 54.7 | 0.2 | 1.6 | 3.7 | 7.1 | 9.4 | 2.5 |
| 67.7 to 70.3 | 0.4 | 2.0 | 6.9 | 10.7 | 16.8 | 3.9 |
| 70.3 to 72.9 | 0.2 | 1.0 | 3.5 | 4.7 | 8.2 | 1.9 |
| 88.5 to 91.1 | 0.3 | 2.2 | 5.4 | 8.8 | 14.2 | 3.7 |
| 91.1 to 93.7 | 0.3 | 2.6 | 6.8 | 11.4 | 17.3 | 4.5 |
| 93.7 to 96.3 | 0.1 | 1.0 | 2.5 | 4.0 | 6.4 | 1.7 |
| 96.3 to 98.9 | 0.2 | 1.7 | 4.3 | 7.6 | 10.5 | 2.9 |
| 98.9 to 101.6 | 0.6 | 3.7 | 8.9 | 15.7 | 22.2 | 6.0 |
| 101.6 to 104.2 | 1.2 | 5.8 | 13.5 | 24.5 | 34.8 | 9.2 |
| 104.2 to 106.8 | 0.2 | 1.0 | 2.6 | 4.7 | 6.8 | 1.7 |
| 114.6 to 117.2 | 0.3 | 0.7 | 2.2 | 4.3 | 5.9 | 1.5 |
| 122.4 to 125.0 | 0.1 | 0.8 | 1.1 | 3.1 | 3.1 | 1.0 |
| 125.0 to 127.6 | 0.1 | 1.8 | 2.4 | 6.2 | 6.7 | 2.1 |
| 127.6 to 130.2 | 0.0 | 0.0 | 0.0 | 0.1 | 0.1 | 0.0 |

These are the peaks of the mean spectrum at 20 K. A peak is a bin, 1.30 meV wide, that stands over three combined standard errors above the dip between it and any higher one. The search starts after the first bin that lies wholly above 0.1 THz, and at most the ten highest are listed.

| Energy (meV) | THz | S (fm² per meV and atom) | Standard error of S over ten batches of directions |
| --- | --- | --- | --- |
| 5.9 | 1.42 | 0.1977 | ±0.0014 |
| 12.4 | 2.99 | 0.1937 | ±0.0017 |
| 16.3 | 3.94 | 0.1795 | ±0.0023 |
| 28.0 | 6.77 | 0.0203 | ±0.0003 |
| 37.1 | 8.97 | 0.0491 | ±0.0007 |
| 41.0 | 9.92 | 0.0472 | ±0.0006 |
| 46.2 | 11.18 | 0.0257 | ±0.0003 |
| 48.8 | 11.81 | 0.0255 | ±0.0002 |
| 90.5 | 21.88 | 0.0153 | ±0.0001 |
| 102.2 | 24.71 | 0.0257 | ±0.0003 |

### Ordering F3-92

The phonons are the learned potential's, from a supercell of 2016 atoms. In each of 40 shells of Q, 0.25 1/Å thick, 100 vectors were drawn at random. The table gives S(Q, E) in thousandths of fm² per meV and atom, averaged over ranges of Q in 1/Å. Empty rows are skipped. Below the optical modes the scattering comes from few of the vectors, and is the least sure. Warming fills the low modes, but its thermal factor also weakens every one-phonon line, so the warm spectrum can lie under the cold one at high energies.

| Energy (meV) | 20 K, Q 0 to 2 | 20 K, Q 2 to 4 | 20 K, Q 4 to 6 | 20 K, Q 6 to 8 | 20 K, Q 8 to 10 | 300 K, Q 2 to 10 |
| --- | --- | --- | --- | --- | --- | --- |
| 0.0 to 2.6 | 2.0 | 31.1 | 75.4 | 119.7 | 175.8 | 335.3 |
| 2.6 to 5.2 | 4.7 | 50.1 | 136.7 | 235.1 | 329.9 | 392.3 |
| 5.2 to 7.8 | 5.5 | 50.4 | 133.7 | 229.8 | 336.7 | 295.3 |
| 7.8 to 10.4 | 4.1 | 36.0 | 92.5 | 160.2 | 229.8 | 159.2 |
| 10.4 to 13.0 | 5.7 | 44.7 | 114.4 | 186.7 | 268.7 | 148.5 |
| 13.0 to 15.6 | 6.6 | 57.3 | 146.0 | 243.1 | 323.9 | 165.7 |
| 15.6 to 18.2 | 5.5 | 43.9 | 110.8 | 184.7 | 259.4 | 117.7 |
| 18.2 to 20.7 | 3.0 | 22.9 | 58.5 | 96.9 | 133.9 | 58.4 |
| 20.7 to 23.3 | 0.3 | 1.5 | 3.8 | 7.1 | 9.5 | 3.9 |
| 23.3 to 25.9 | 0.5 | 3.0 | 8.1 | 12.3 | 18.6 | 7.5 |
| 25.9 to 28.5 | 0.8 | 4.9 | 13.0 | 23.0 | 31.0 | 11.9 |
| 28.5 to 31.1 | 0.6 | 3.5 | 9.2 | 15.2 | 21.8 | 7.9 |
| 33.7 to 36.3 | 1.5 | 9.7 | 23.3 | 37.8 | 48.8 | 11.7 |
| 36.3 to 38.9 | 1.9 | 11.4 | 27.6 | 46.7 | 61.3 | 15.7 |
| 38.9 to 41.5 | 2.9 | 16.7 | 40.9 | 69.3 | 92.9 | 25.4 |
| 41.5 to 44.1 | 0.8 | 4.2 | 10.2 | 18.1 | 24.5 | 6.5 |
| 44.1 to 46.7 | 1.5 | 7.1 | 17.9 | 30.1 | 41.6 | 11.8 |
| 46.7 to 49.3 | 0.6 | 3.3 | 8.2 | 14.3 | 19.0 | 4.9 |
| 49.3 to 51.9 | 1.1 | 5.7 | 15.3 | 25.2 | 36.6 | 8.5 |
| 51.9 to 54.5 | 0.2 | 1.5 | 3.2 | 6.2 | 8.8 | 2.1 |
| 67.4 to 70.0 | 0.4 | 2.1 | 6.9 | 10.7 | 17.2 | 4.0 |
| 70.0 to 72.6 | 0.2 | 1.0 | 3.5 | 5.1 | 7.8 | 1.8 |
| 88.2 to 90.8 | 0.2 | 1.9 | 5.1 | 8.4 | 13.0 | 3.1 |
| 90.8 to 93.4 | 0.2 | 2.0 | 5.2 | 8.5 | 12.8 | 3.1 |
| 93.4 to 95.9 | 0.2 | 1.8 | 4.4 | 7.2 | 11.5 | 2.8 |
| 95.9 to 98.5 | 0.1 | 0.8 | 2.0 | 3.3 | 4.7 | 1.3 |
| 98.5 to 101.1 | 0.5 | 4.1 | 9.7 | 17.7 | 24.2 | 6.3 |
| 101.1 to 103.7 | 1.1 | 5.0 | 12.2 | 21.9 | 31.8 | 7.9 |
| 103.7 to 106.3 | 0.5 | 2.3 | 5.6 | 9.6 | 13.6 | 3.6 |
| 106.3 to 108.9 | 0.0 | 0.0 | 0.0 | 0.0 | 0.1 | 0.0 |
| 111.5 to 114.1 | 0.3 | 0.7 | 2.2 | 4.1 | 6.4 | 1.5 |
| 121.9 to 124.5 | 0.1 | 0.9 | 1.1 | 3.2 | 3.4 | 1.1 |
| 124.5 to 127.1 | 0.1 | 1.7 | 2.5 | 6.5 | 6.5 | 2.1 |
| 127.1 to 129.7 | 0.0 | 0.1 | 0.0 | 0.1 | 0.2 | 0.1 |

These are the peaks of the mean spectrum at 20 K. A peak is a bin, 1.30 meV wide, that stands over three combined standard errors above the dip between it and any higher one. The search starts after the first bin that lies wholly above 0.1 THz, and at most the ten highest are listed.

| Energy (meV) | THz | S (fm² per meV and atom) | Standard error of S over ten batches of directions |
| --- | --- | --- | --- |
| 5.8 | 1.41 | 0.1966 | ±0.0011 |
| 14.9 | 3.61 | 0.2134 | ±0.0017 |
| 25.3 | 6.11 | 0.0209 | ±0.0002 |
| 35.7 | 8.62 | 0.0560 | ±0.0007 |
| 39.5 | 9.56 | 0.0629 | ±0.0008 |
| 44.7 | 10.82 | 0.0324 | ±0.0005 |
| 49.9 | 12.07 | 0.0263 | ±0.0004 |
| 69.4 | 16.77 | 0.0184 | ±0.0003 |
| 90.1 | 21.79 | 0.0142 | ±0.0003 |
| 101.8 | 24.61 | 0.0232 | ±0.0003 |

### Limits

As a test, six supercells were drawn from the harmonic phonons' own distribution of displacements, with zero-point motion. This is the rms force that the harmonic constants miss in them, as a share of the whole, at the first of 100, 300 and 600 K where it passes 40%. A large share need not shift an element's mean frequency much.

| T (K) | All atoms of ordering F3-5 | O | Na | P | V | As | Nb | Cs |
| --- | --- | --- | --- | --- | --- | --- | --- | --- |
| 300 | 38% | 45% | 41% | 20% | 23% | 37% | 25% | 46% |
| 600 | 59% | 68% | 53% | 32% | 31% | 42% | 26% | 72% |

| T (K) | All atoms of ordering F3-1 | O | Na | P | V | As | Nb | Cs |
| --- | --- | --- | --- | --- | --- | --- | --- | --- |
| 300 | 36% | 44% | 32% | 26% | 22% | 24% | 23% | 43% |
| 600 | 50% | 59% | 43% | 35% | 36% | 31% | 27% | 51% |

| T (K) | All atoms of ordering F3-36 | O | Na | P | V | As | Nb | Cs |
| --- | --- | --- | --- | --- | --- | --- | --- | --- |
| 300 | 38% | 45% | 38% | 27% | 22% | 27% | 24% | 42% |
| 600 | 54% | 62% | 55% | 39% | 27% | 38% | 29% | 63% |

| T (K) | All atoms of ordering F3-92 | O | Na | V | Nb | As | P | Cs |
| --- | --- | --- | --- | --- | --- | --- | --- | --- |
| 300 | 38% | 45% | 40% | 25% | 27% | 29% | 26% | 45% |
| 600 | 61% | 69% | 48% | 31% | 32% | 34% | 30% | 77% |

The bars cover the sampling alone. Incoherent scattering, absorption, scattering by several phonons and the modes' widths are left out, as is which Q and E an instrument can reach. With the force constants interpolated between the supercell's own wave vectors, ordering F3-1 has imaginary modes down to 0.26i THz, which are left out of any sum that meets them. At q = (−3/17, 1/17, 1/17) in the conventional cell's reciprocal axes, interpolation gives 0.26i THz, and a supercell that holds that wave vector gives 0.36 THz. So that mode is an artefact of the interpolation. For these phonons DFT's structure of ordering F3-92 was relaxed afresh in the learned potential, which changed it by 0.2% in volume and up to 0.38 Å in an atom's place. The phonons are those of the result, which can differ from the search's structure too. With the force constants interpolated between the supercell's own wave vectors, ordering F3-92 has imaginary modes down to 0.39i THz, which are left out of any sum that meets them. At q = (1/6, 1/6, 0) in the conventional cell's reciprocal axes, interpolation gives 0.39i THz, and a supercell that holds that wave vector gives 0.30 THz. So that mode is an artefact of the interpolation. False softness tends to overstate the atoms' thermal motion, and makes other values that hang on the lowest modes less sure. In ordering F3-5 59% of the rms force at 600 K isn't harmonic, so its values at that temperature and above are rough. For Cs in ordering F3-5 46% of the rms force isn't harmonic at 300 K, so that element's motion is rough from there. In ordering F3-1 50% of the rms force at 600 K isn't harmonic, so its values at that temperature and above are rough. For O in ordering F3-1 44% of the rms force isn't harmonic at 300 K, so that element's motion is rough from there. In ordering F3-36 54% of the rms force at 600 K isn't harmonic, so its values at that temperature and above are rough. For O in ordering F3-36 45% of the rms force isn't harmonic at 300 K, so that element's motion is rough from there. In ordering F3-92 61% of the rms force at 600 K isn't harmonic, so its values at that temperature and above are rough. For Cs in ordering F3-92 45% of the rms force isn't harmonic at 300 K, so that element's motion is rough from there. No separate long-range electric term is added to the phonons, so the splitting of longitudinal from transverse optical modes is missing at Γ and rough near it.

## Local structure and the atoms' vibrations of polymorph F3

The phonons here are calculated in the learned interatomic potential that was used for the structure search.

Total scattering and X-ray absorption fine structure see distances between atoms, blurred by vibration. Neighbours tend to move together, so the blur is less than their separate motions would give. For two atoms joined by the unit vector d, the mean square relative displacement is σ² = d·U₁·d + d·U₂·d − 2⟨(d·u₁)(d·u₂)⟩, where U is an atom's own mean square displacement and the last term is summed over all the phonons with their phases.

Polymorph F3 is an ensemble of orderings. This covers ordering F3-5 (P1, 48 atoms), ordering F3-1 (P1, 48 atoms), ordering F3-36 (P1, 48 atoms) and ordering F3-92 (P1, 48 atoms), which stand for 38%, 28%, 27% and 7% of its weight at 300 K, each for itself and for any uncalculated orderings that are assigned to it.

### Ordering F3-5

The phonons are the learned potential's, from a supercell of 2016 atoms and a mesh of 8×8×6 wave vectors. Distances are those of its static structure, with no thermal expansion.

#### Near contacts

Each row is a set of contacts that symmetry makes equal, in the first shell of its two elements. Two elements are listed if their shortest distance is within 1.25 times the larger of their nearest-neighbour distances. A shell ends at the widest gap in their distances that begins within 1.35 times the shortest. σ² is in Å². The last column is the share of the two atoms' separate motion at 300 K that their moving together removes.

| Pair | Length (Å) | In the primitive cell | σ² at 20 K | σ² at 100 K | σ² at 200 K | σ² at 300 K | σ² at 450 K | σ² at 600 K | Correlation |
| --- | --- | --- | --- | --- | --- | --- | --- | --- | --- |
| Na–O | 2.183 | 1 | 0.0044 | 0.0049 | 0.0064 | 0.0083 | 0.0114 | 0.0147 | 71% |
| Na–O | 2.211 | 1 | 0.0050 | 0.0053 | 0.0068 | 0.0089 | 0.0123 | 0.0158 | 77% |
| Na–O | 2.250 | 1 | 0.0052 | 0.0056 | 0.0073 | 0.0094 | 0.0131 | 0.0169 | 69% |
| Na–O | 2.277 | 1 | 0.0052 | 0.0059 | 0.0079 | 0.0105 | 0.0147 | 0.0191 | 60% |
| Na–O | 2.302 | 1 | 0.0059 | 0.0067 | 0.0092 | 0.0123 | 0.0174 | 0.0227 | 65% |
| Na–O | 2.304 | 1 | 0.0059 | 0.0067 | 0.0092 | 0.0124 | 0.0175 | 0.0228 | 65% |
| Na–O | 2.309 | 1 | 0.0060 | 0.0069 | 0.0097 | 0.0131 | 0.0185 | 0.0242 | 63% |
| Na–O | 2.317 | 1 | 0.0063 | 0.0070 | 0.0095 | 0.0127 | 0.0179 | 0.0234 | 64% |
| Na–O | 2.325 | 1 | 0.0066 | 0.0078 | 0.0113 | 0.0156 | 0.0223 | 0.0292 | 61% |
| Na–O | 2.328 | 1 | 0.0059 | 0.0069 | 0.0098 | 0.0133 | 0.0189 | 0.0247 | 56% |
| Na–O | 2.336 | 1 | 0.0060 | 0.0071 | 0.0101 | 0.0138 | 0.0196 | 0.0256 | 56% |
| Na–O | 2.368 | 1 | 0.0068 | 0.0080 | 0.0116 | 0.0159 | 0.0228 | 0.0299 | 55% |
| P–O | 1.546 | 1 | 0.0016 | 0.0016 | 0.0016 | 0.0016 | 0.0018 | 0.0020 | 94% |
| P–O | 1.546 | 1 | 0.0016 | 0.0016 | 0.0016 | 0.0016 | 0.0018 | 0.0020 | 93% |
| P–O | 1.552 | 1 | 0.0016 | 0.0016 | 0.0016 | 0.0017 | 0.0018 | 0.0020 | 92% |
| P–O | 1.554 | 1 | 0.0016 | 0.0016 | 0.0016 | 0.0017 | 0.0018 | 0.0020 | 93% |
| V–O | 1.708 | 1 | 0.0017 | 0.0017 | 0.0017 | 0.0018 | 0.0020 | 0.0024 | 92% |
| V–O | 1.714 | 1 | 0.0017 | 0.0017 | 0.0018 | 0.0018 | 0.0021 | 0.0024 | 92% |
| V–O | 1.718 | 1 | 0.0017 | 0.0017 | 0.0018 | 0.0018 | 0.0021 | 0.0024 | 92% |
| V–O | 1.720 | 1 | 0.0017 | 0.0018 | 0.0018 | 0.0019 | 0.0021 | 0.0025 | 93% |
| V–O | 1.724 | 1 | 0.0017 | 0.0017 | 0.0018 | 0.0018 | 0.0021 | 0.0024 | 92% |
| V–O | 1.728 | 1 | 0.0018 | 0.0018 | 0.0018 | 0.0019 | 0.0022 | 0.0025 | 93% |
| V–O | 1.731 | 1 | 0.0018 | 0.0018 | 0.0018 | 0.0019 | 0.0022 | 0.0025 | 91% |
| V–O | 1.738 | 1 | 0.0018 | 0.0018 | 0.0018 | 0.0019 | 0.0022 | 0.0026 | 91% |
| As–O | 1.688 | 1 | 0.0016 | 0.0016 | 0.0016 | 0.0016 | 0.0018 | 0.0021 | 96% |
| As–O | 1.691 | 1 | 0.0015 | 0.0015 | 0.0016 | 0.0016 | 0.0018 | 0.0021 | 94% |
| As–O | 1.691 | 1 | 0.0016 | 0.0016 | 0.0016 | 0.0017 | 0.0018 | 0.0021 | 94% |
| As–O | 1.693 | 1 | 0.0016 | 0.0016 | 0.0016 | 0.0017 | 0.0019 | 0.0021 | 94% |
| Nb–O | 1.837 | 1 | 0.0016 | 0.0016 | 0.0017 | 0.0018 | 0.0020 | 0.0024 | 93% |
| Nb–O | 1.840 | 1 | 0.0016 | 0.0016 | 0.0017 | 0.0018 | 0.0020 | 0.0024 | 92% |
| Nb–O | 1.844 | 1 | 0.0016 | 0.0017 | 0.0017 | 0.0018 | 0.0020 | 0.0024 | 92% |
| Nb–O | 1.852 | 1 | 0.0017 | 0.0017 | 0.0017 | 0.0018 | 0.0021 | 0.0025 | 91% |
| Nb–O | 1.856 | 1 | 0.0017 | 0.0017 | 0.0017 | 0.0018 | 0.0021 | 0.0024 | 92% |
| Nb–O | 1.858 | 1 | 0.0017 | 0.0017 | 0.0017 | 0.0018 | 0.0021 | 0.0024 | 92% |
| Nb–O | 1.862 | 1 | 0.0017 | 0.0017 | 0.0017 | 0.0018 | 0.0021 | 0.0025 | 91% |
| Nb–O | 1.865 | 1 | 0.0017 | 0.0017 | 0.0017 | 0.0018 | 0.0021 | 0.0025 | 92% |
| Cs–O | 2.839 | 1 | 0.0045 | 0.0060 | 0.0093 | 0.0130 | 0.0188 | 0.0247 | 70% |
| Cs–O | 2.839 | 1 | 0.0039 | 0.0062 | 0.0104 | 0.0148 | 0.0215 | 0.0284 | 57% |
| Cs–O | 2.843 | 1 | 0.0037 | 0.0057 | 0.0093 | 0.0132 | 0.0191 | 0.0252 | 51% |
| Cs–O | 2.853 | 1 | 0.0047 | 0.0085 | 0.0149 | 0.0215 | 0.0316 | 0.0418 | 69% |
| Cs–O | 2.855 | 1 | 0.0043 | 0.0057 | 0.0089 | 0.0124 | 0.0179 | 0.0235 | 66% |
| Cs–O | 2.859 | 1 | 0.0043 | 0.0072 | 0.0122 | 0.0175 | 0.0256 | 0.0338 | 62% |
| Cs–O | 2.888 | 1 | 0.0054 | 0.0067 | 0.0102 | 0.0142 | 0.0206 | 0.0271 | 62% |
| Cs–O | 2.913 | 1 | 0.0042 | 0.0070 | 0.0119 | 0.0170 | 0.0249 | 0.0329 | 48% |
| Cs–O | 2.923 | 1 | 0.0061 | 0.0095 | 0.0159 | 0.0229 | 0.0336 | 0.0444 | 78% |
| Cs–O | 2.943 | 1 | 0.0055 | 0.0071 | 0.0110 | 0.0155 | 0.0226 | 0.0297 | 56% |
| Cs–O | 2.944 | 1 | 0.0062 | 0.0082 | 0.0131 | 0.0186 | 0.0271 | 0.0358 | 61% |
| Cs–O | 2.947 | 1 | 0.0064 | 0.0087 | 0.0140 | 0.0199 | 0.0291 | 0.0384 | 54% |
| Cs–O | 2.949 | 1 | 0.0047 | 0.0085 | 0.0148 | 0.0214 | 0.0315 | 0.0416 | 46% |
| Cs–O | 2.949 | 1 | 0.0061 | 0.0085 | 0.0136 | 0.0194 | 0.0283 | 0.0374 | 58% |
| Cs–O | 2.950 | 1 | 0.0061 | 0.0079 | 0.0125 | 0.0176 | 0.0256 | 0.0338 | 54% |
| Cs–O | 2.953 | 1 | 0.0040 | 0.0063 | 0.0104 | 0.0147 | 0.0215 | 0.0283 | 40% |
| Cs–O | 2.966 | 1 | 0.0061 | 0.0085 | 0.0136 | 0.0194 | 0.0284 | 0.0374 | 63% |
| Cs–O | 2.979 | 1 | 0.0065 | 0.0089 | 0.0143 | 0.0204 | 0.0299 | 0.0395 | 56% |
| Cs–O | 2.980 | 1 | 0.0044 | 0.0074 | 0.0127 | 0.0182 | 0.0266 | 0.0351 | 42% |
| Cs–O | 3.002 | 1 | 0.0048 | 0.0089 | 0.0155 | 0.0224 | 0.0330 | 0.0436 | 35% |
| Cs–O | 3.003 | 1 | 0.0068 | 0.0095 | 0.0156 | 0.0223 | 0.0328 | 0.0433 | 53% |
| Cs–O | 3.011 | 1 | 0.0070 | 0.0101 | 0.0166 | 0.0239 | 0.0350 | 0.0464 | 48% |
| Cs–O | 3.011 | 1 | 0.0066 | 0.0094 | 0.0153 | 0.0219 | 0.0321 | 0.0424 | 52% |
| Cs–O | 3.012 | 1 | 0.0062 | 0.0110 | 0.0192 | 0.0278 | 0.0411 | 0.0544 | 48% |
| Cs–O | 3.016 | 1 | 0.0066 | 0.0097 | 0.0163 | 0.0234 | 0.0343 | 0.0454 | 48% |
| Cs–O | 3.019 | 1 | 0.0063 | 0.0103 | 0.0178 | 0.0257 | 0.0379 | 0.0501 | 44% |
| Cs–O | 3.019 | 1 | 0.0062 | 0.0086 | 0.0141 | 0.0201 | 0.0294 | 0.0388 | 49% |
| Cs–O | 3.022 | 1 | 0.0065 | 0.0091 | 0.0148 | 0.0212 | 0.0310 | 0.0410 | 47% |
| Cs–O | 3.031 | 1 | 0.0067 | 0.0097 | 0.0159 | 0.0228 | 0.0335 | 0.0443 | 50% |
| Cs–O | 3.033 | 1 | 0.0060 | 0.0119 | 0.0212 | 0.0309 | 0.0456 | 0.0605 | 40% |
| Cs–O | 3.033 | 1 | 0.0058 | 0.0091 | 0.0154 | 0.0221 | 0.0324 | 0.0429 | 47% |
| Cs–O | 3.037 | 1 | 0.0073 | 0.0121 | 0.0208 | 0.0301 | 0.0444 | 0.0589 | 55% |
| Cs–O | 3.040 | 1 | 0.0057 | 0.0085 | 0.0141 | 0.0202 | 0.0296 | 0.0391 | 44% |
| Cs–O | 3.047 | 1 | 0.0076 | 0.0124 | 0.0213 | 0.0308 | 0.0455 | 0.0602 | 59% |
| Cs–O | 3.055 | 1 | 0.0065 | 0.0092 | 0.0151 | 0.0216 | 0.0316 | 0.0418 | 45% |
| Cs–O | 3.062 | 1 | 0.0070 | 0.0108 | 0.0183 | 0.0264 | 0.0389 | 0.0515 | 51% |
| Cs–O | 3.077 | 1 | 0.0068 | 0.0105 | 0.0177 | 0.0255 | 0.0376 | 0.0497 | 45% |
| Cs–O | 3.078 | 1 | 0.0051 | 0.0103 | 0.0184 | 0.0267 | 0.0394 | 0.0522 | 31% |
| Cs–O | 3.082 | 1 | 0.0063 | 0.0093 | 0.0154 | 0.0220 | 0.0323 | 0.0427 | 47% |
| Cs–O | 3.083 | 1 | 0.0067 | 0.0097 | 0.0161 | 0.0230 | 0.0338 | 0.0447 | 44% |
| Cs–O | 3.085 | 1 | 0.0080 | 0.0125 | 0.0214 | 0.0310 | 0.0457 | 0.0605 | 36% |
| Cs–O | 3.086 | 1 | 0.0075 | 0.0112 | 0.0188 | 0.0270 | 0.0398 | 0.0527 | 45% |
| Cs–O | 3.093 | 1 | 0.0067 | 0.0098 | 0.0162 | 0.0232 | 0.0340 | 0.0450 | 42% |
| Cs–O | 3.096 | 1 | 0.0077 | 0.0120 | 0.0206 | 0.0297 | 0.0439 | 0.0581 | 38% |
| Cs–O | 3.096 | 1 | 0.0065 | 0.0097 | 0.0162 | 0.0233 | 0.0342 | 0.0452 | 40% |
| Cs–O | 3.105 | 1 | 0.0074 | 0.0111 | 0.0188 | 0.0271 | 0.0399 | 0.0528 | 34% |
| Cs–O | 3.107 | 1 | 0.0065 | 0.0128 | 0.0232 | 0.0340 | 0.0503 | 0.0667 | 28% |
| Cs–O | 3.116 | 1 | 0.0071 | 0.0125 | 0.0221 | 0.0321 | 0.0474 | 0.0629 | 36% |
| Cs–O | 3.121 | 1 | 0.0066 | 0.0096 | 0.0159 | 0.0228 | 0.0335 | 0.0443 | 44% |
| Cs–O | 3.126 | 1 | 0.0074 | 0.0113 | 0.0192 | 0.0277 | 0.0408 | 0.0541 | 36% |
| Cs–O | 3.135 | 1 | 0.0083 | 0.0133 | 0.0230 | 0.0334 | 0.0493 | 0.0654 | 37% |
| Cs–O | 3.149 | 1 | 0.0074 | 0.0127 | 0.0220 | 0.0320 | 0.0472 | 0.0625 | 27% |
| Cs–O | 3.153 | 1 | 0.0076 | 0.0122 | 0.0209 | 0.0303 | 0.0447 | 0.0593 | 31% |
| Cs–O | 3.158 | 1 | 0.0081 | 0.0128 | 0.0221 | 0.0320 | 0.0472 | 0.0626 | 32% |
| Cs–O | 3.169 | 1 | 0.0078 | 0.0124 | 0.0212 | 0.0308 | 0.0454 | 0.0602 | 34% |
| Cs–O | 3.169 | 1 | 0.0066 | 0.0118 | 0.0206 | 0.0300 | 0.0443 | 0.0587 | 24% |
| Cs–O | 3.170 | 1 | 0.0089 | 0.0154 | 0.0272 | 0.0397 | 0.0589 | 0.0781 | 25% |
| Cs–O | 3.170 | 1 | 0.0078 | 0.0126 | 0.0219 | 0.0318 | 0.0469 | 0.0622 | 32% |
| Cs–O | 3.173 | 1 | 0.0077 | 0.0130 | 0.0226 | 0.0329 | 0.0485 | 0.0644 | 32% |
| Cs–O | 3.175 | 1 | 0.0078 | 0.0124 | 0.0213 | 0.0309 | 0.0456 | 0.0604 | 34% |
| Cs–O | 3.186 | 1 | 0.0086 | 0.0164 | 0.0295 | 0.0432 | 0.0641 | 0.0850 | 32% |
| Cs–O | 3.187 | 1 | 0.0072 | 0.0148 | 0.0271 | 0.0397 | 0.0589 | 0.0782 | 20% |
| Cs–O | 3.191 | 1 | 0.0091 | 0.0164 | 0.0292 | 0.0427 | 0.0633 | 0.0841 | 20% |
| Cs–O | 3.192 | 1 | 0.0085 | 0.0150 | 0.0267 | 0.0389 | 0.0577 | 0.0765 | 28% |
| Cs–O | 3.194 | 1 | 0.0076 | 0.0117 | 0.0199 | 0.0287 | 0.0423 | 0.0561 | 34% |
| Cs–O | 3.220 | 1 | 0.0092 | 0.0166 | 0.0295 | 0.0431 | 0.0639 | 0.0848 | 31% |
| Cs–O | 3.224 | 1 | 0.0073 | 0.0126 | 0.0220 | 0.0320 | 0.0472 | 0.0626 | 31% |
| Cs–O | 3.237 | 1 | 0.0075 | 0.0127 | 0.0221 | 0.0320 | 0.0473 | 0.0627 | 27% |
| Cs–O | 3.244 | 1 | 0.0087 | 0.0156 | 0.0278 | 0.0406 | 0.0601 | 0.0798 | 17% |
| Cs–O | 3.249 | 1 | 0.0076 | 0.0124 | 0.0212 | 0.0307 | 0.0453 | 0.0601 | 25% |
| Cs–O | 3.259 | 1 | 0.0099 | 0.0188 | 0.0339 | 0.0497 | 0.0738 | 0.0980 | 24% |
| Cs–O | 3.266 | 1 | 0.0083 | 0.0154 | 0.0274 | 0.0401 | 0.0593 | 0.0787 | 25% |
| Cs–O | 3.270 | 1 | 0.0078 | 0.0134 | 0.0234 | 0.0341 | 0.0504 | 0.0668 | 25% |
| Cs–O | 3.272 | 1 | 0.0126 | 0.0296 | 0.0555 | 0.0822 | 0.1225 | 0.1630 | 7% |
| Cs–O | 3.289 | 1 | 0.0098 | 0.0181 | 0.0325 | 0.0477 | 0.0707 | 0.0939 | 18% |
| Cs–O | 3.292 | 1 | 0.0099 | 0.0186 | 0.0335 | 0.0492 | 0.0730 | 0.0970 | 17% |
| Cs–O | 3.300 | 1 | 0.0082 | 0.0145 | 0.0255 | 0.0372 | 0.0550 | 0.0729 | 19% |
| Cs–O | 3.301 | 1 | 0.0099 | 0.0186 | 0.0336 | 0.0493 | 0.0731 | 0.0971 | 16% |
| Cs–O | 3.319 | 1 | 0.0113 | 0.0252 | 0.0466 | 0.0688 | 0.1025 | 0.1363 | 11% |
| Cs–O | 3.336 | 1 | 0.0117 | 0.0260 | 0.0484 | 0.0714 | 0.1064 | 0.1415 | 9% |
| Cs–O | 3.340 | 1 | 0.0104 | 0.0207 | 0.0377 | 0.0555 | 0.0825 | 0.1096 | 4% |
| Cs–O | 3.341 | 1 | 0.0088 | 0.0155 | 0.0275 | 0.0402 | 0.0595 | 0.0789 | 22% |
| Cs–O | 3.356 | 1 | 0.0102 | 0.0230 | 0.0426 | 0.0628 | 0.0934 | 0.1242 | 11% |
| Cs–O | 3.384 | 1 | 0.0100 | 0.0195 | 0.0353 | 0.0519 | 0.0770 | 0.1023 | 8% |
| Cs–O | 3.386 | 1 | 0.0101 | 0.0209 | 0.0383 | 0.0563 | 0.0837 | 0.1112 | 1% |
| Cs–O | 3.386 | 1 | 0.0094 | 0.0175 | 0.0313 | 0.0458 | 0.0679 | 0.0902 | 13% |
| Cs–O | 3.401 | 1 | 0.0115 | 0.0247 | 0.0458 | 0.0676 | 0.1006 | 0.1337 | −5% |
| Cs–O | 3.422 | 1 | 0.0097 | 0.0198 | 0.0360 | 0.0529 | 0.0786 | 0.1045 | 7% |
| Cs–O | 3.424 | 1 | 0.0202 | 0.0640 | 0.1244 | 0.1855 | 0.2775 | 0.3696 | −16% |
| Cs–O | 3.431 | 1 | 0.0106 | 0.0222 | 0.0407 | 0.0600 | 0.0892 | 0.1186 | 5% |
| Cs–O | 3.435 | 1 | 0.0107 | 0.0254 | 0.0473 | 0.0699 | 0.1040 | 0.1383 | 3% |
| Cs–O | 3.437 | 1 | 0.0093 | 0.0174 | 0.0311 | 0.0456 | 0.0676 | 0.0897 | 11% |
| Cs–O | 3.459 | 1 | 0.0096 | 0.0181 | 0.0327 | 0.0479 | 0.0711 | 0.0944 | 4% |
| Cs–O | 3.491 | 1 | 0.0100 | 0.0190 | 0.0344 | 0.0505 | 0.0750 | 0.0996 | 17% |
| Cs–O | 3.499 | 1 | 0.0096 | 0.0189 | 0.0341 | 0.0501 | 0.0744 | 0.0988 | 3% |
| Cs–O | 3.502 | 1 | 0.0110 | 0.0249 | 0.0464 | 0.0686 | 0.1021 | 0.1358 | 5% |
| Cs–O | 3.546 | 1 | 0.0141 | 0.0420 | 0.0805 | 0.1197 | 0.1788 | 0.2380 | −3% |
| Cs–O | 3.549 | 1 | 0.0116 | 0.0258 | 0.0480 | 0.0708 | 0.1055 | 0.1403 | −2% |
| Cs–Na | 3.302 | 1 | 0.0057 | 0.0113 | 0.0199 | 0.0291 | 0.0431 | 0.0572 | 48% |
| Cs–Na | 3.317 | 1 | 0.0052 | 0.0077 | 0.0127 | 0.0182 | 0.0268 | 0.0354 | 47% |
| Cs–Na | 3.318 | 1 | 0.0050 | 0.0074 | 0.0123 | 0.0176 | 0.0258 | 0.0342 | 47% |
| Cs–Na | 3.358 | 1 | 0.0050 | 0.0077 | 0.0129 | 0.0185 | 0.0272 | 0.0360 | 50% |
| Cs–Na | 3.478 | 1 | 0.0057 | 0.0096 | 0.0164 | 0.0238 | 0.0352 | 0.0467 | 43% |
| Cs–Na | 3.484 | 1 | 0.0056 | 0.0087 | 0.0147 | 0.0213 | 0.0314 | 0.0416 | 43% |
| Cs–Na | 3.502 | 1 | 0.0058 | 0.0098 | 0.0170 | 0.0247 | 0.0365 | 0.0484 | 41% |
| Cs–Na | 3.522 | 1 | 0.0058 | 0.0100 | 0.0174 | 0.0253 | 0.0374 | 0.0496 | 46% |
| Cs–Na | 3.576 | 1 | 0.0058 | 0.0096 | 0.0165 | 0.0240 | 0.0354 | 0.0469 | 45% |

Where a shell is narrow, a measurement sees its thermal σ² and the static variance of its lengths added together. By kind, and split at any gap of over 0.2 Å, these are:

| Pair | Contacts in the primitive cell | Mean length (Å) | Static variance (Å²) | Thermal σ² at 20 K (Å²) | At 300 K | Range of lengths (Å) | Range of σ² at 300 K |
| --- | --- | --- | --- | --- | --- | --- | --- |
| Na–O | 12 | 2.292 | 0.0026 | 0.0058 | 0.0122 | 2.183 to 2.368 | 0.0083 to 0.0159 |
| P–O | 4 | 1.550 | 0.0000 | 0.0016 | 0.0017 | 1.546 to 1.554 | 0.0016 to 0.0017 |
| V–O | 8 | 1.723 | 0.0001 | 0.0017 | 0.0019 | 1.708 to 1.738 | 0.0018 to 0.0019 |
| As–O | 4 | 1.691 | 0.0000 | 0.0016 | 0.0016 | 1.688 to 1.693 | 0.0016 to 0.0017 |
| Nb–O | 8 | 1.852 | 0.0001 | 0.0017 | 0.0018 | 1.837 to 1.865 | 0.0018 to 0.0018 |
| Cs–O | 98 | 3.149 | 0.0323 | 0.0077 | 0.0362 | 2.839 to 3.549 | 0.0124 to 0.1855 |
| Cs–Na | 9 | 3.429 | 0.0097 | 0.0055 | 0.0225 | 3.302 to 3.576 | 0.0176 to 0.0291 |

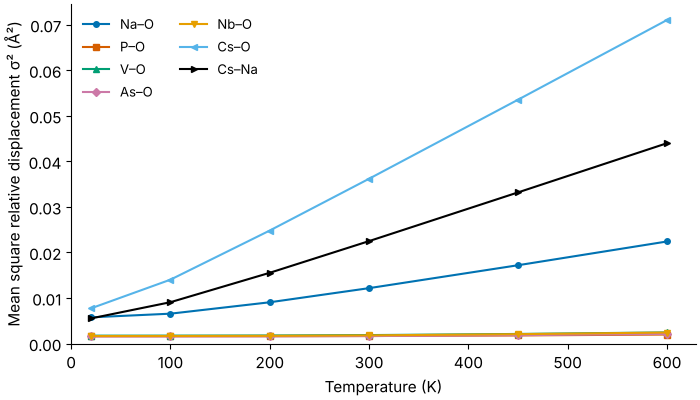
The mean σ² of each kind of near contact in ordering F3-5. A stiff bond has a small value that rises slowly.

#### Pair distribution

Every pair within 13.5 Å adds a Gaussian of variance σ² at its distance. With ρᵢⱼ(r) the pairs of two elements per Å and per atom, each counted from both of its atoms, ρ the atoms per Å³ and w an element's weight, G(r) = Σ wᵢ·wⱼ·ρᵢⱼ(r)/(⟨w⟩²·r) − 4πr·ρ. Here ρ = 1/21.281. For X-rays w is taken as the atomic number, and for neutrons it is the natural element's scattering length in pymatgen's table. That length is negative for V, whose pairs with the other elements give negative peaks. At 300 K, in 1/Å²:

| r (Å) | X-rays | neutrons |
| --- | --- | --- |
| 1.20 | −0.71 | −0.71 |
| 1.30 | −0.77 | −0.77 |
| 1.40 | −0.83 | −0.83 |
| 1.50 | −0.79 | −0.34 |
| 1.60 | −0.81 | −0.34 |
| 1.70 | −0.18 | 0.14 |
| 1.80 | −0.53 | 0.14 |
| 1.90 | −0.68 | 0.13 |
| 2.00 | −1.17 | −1.15 |
| 2.10 | −1.21 | −1.07 |
| 2.20 | −1.22 | −0.87 |
| 2.30 | −1.26 | −0.84 |
| 2.40 | −1.35 | −0.99 |
| 2.50 | −1.39 | −0.67 |
| 2.60 | −1.42 | −0.91 |
| 2.70 | −1.24 | −0.28 |
| 2.80 | −0.82 | 1.05 |
| 2.90 | −0.44 | 1.24 |
| 3.00 | −0.21 | 1.54 |
| 3.10 | −0.28 | 1.18 |
| 3.20 | −0.52 | 0.39 |
| 3.30 | −0.72 | −0.08 |
| 3.40 | −0.69 | −0.28 |
| 3.50 | −0.11 | −0.22 |
| 3.60 | 1.28 | 0.08 |
| 3.70 | 2.87 | 0.41 |
| 3.80 | 3.59 | 0.51 |
| 3.90 | 3.31 | 0.31 |
| 4.00 | 2.61 | −0.02 |
| 4.10 | 1.88 | −0.29 |
| 4.20 | 1.28 | −0.45 |
| 4.30 | 0.95 | −0.44 |
| 4.40 | 0.85 | −0.28 |
| 4.50 | 0.64 | −0.19 |
| 4.60 | 0.19 | −0.26 |
| 4.70 | −0.30 | −0.32 |
| 4.80 | −0.72 | −0.25 |
| 4.90 | −1.08 | −0.11 |
| 5.00 | −1.37 | 0.01 |
| 5.10 | −1.56 | 0.06 |
| 5.20 | −1.68 | 0.06 |
| 5.30 | −1.74 | 0.05 |
| 5.40 | −1.72 | 0.04 |
| 5.50 | −1.65 | −0.01 |
| 5.60 | −1.55 | −0.13 |
| 5.70 | −1.38 | −0.26 |
| 5.80 | −1.08 | −0.29 |
| 5.90 | −0.67 | −0.23 |
| 6.00 | −0.23 | −0.11 |
| 6.10 | 0.17 | 0.05 |
| 6.20 | 0.43 | 0.24 |
| 6.30 | 0.48 | 0.40 |
| 6.40 | 0.37 | 0.45 |
| 6.50 | 0.20 | 0.39 |
| 6.60 | 0.05 | 0.29 |
| 6.70 | 0.02 | 0.19 |
| 6.80 | 0.17 | 0.11 |
| 6.90 | 0.53 | 0.08 |
| 7.00 | 1.08 | 0.12 |
| 7.10 | 1.74 | 0.24 |
| 7.20 | 2.43 | 0.42 |
| 7.30 | 2.96 | 0.58 |
| 7.40 | 3.10 | 0.61 |
| 7.50 | 2.67 | 0.49 |
| 7.60 | 1.81 | 0.31 |
| 7.70 | 0.85 | 0.14 |
| 7.80 | −0.05 | −0.04 |
| 7.90 | −0.85 | −0.25 |
| 8.00 | −1.48 | −0.48 |

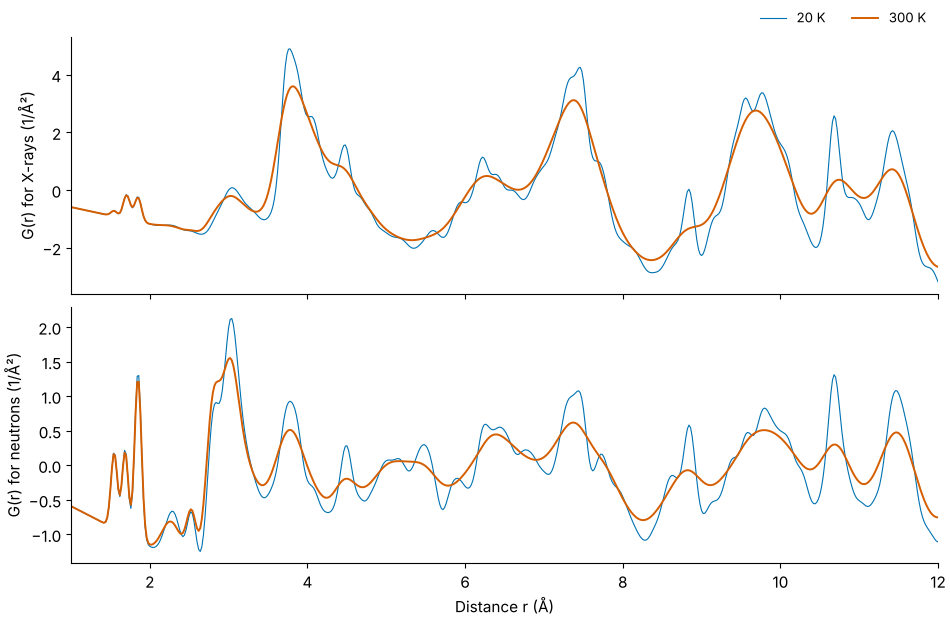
The reduced pair distribution function of ordering F3-5 at 20 and 300 K, weighted for X-rays and for neutrons. The peaks' widths come from harmonic vibration alone, with no instrument's blur.

#### Kinetic energies and isotopes

An atom's kinetic energy K is half of its share of every mode's energy, and its mean force constant is its mass times its mean square angular frequency. K exceeds the classical 3kT/2 by an amount that, when hot, goes as the force constant over the mass, so among one element's sites the stiffest draws the heavy isotopes most. Modes too soft to count elsewhere are given their classical energy here. For a nominal isotope one unit heavier than the element's mean mass m, whether or not it has one, ln β = (K/kT − 3/2)/(m + 1), to first order in the mass. For the first site below at 300 K that is (53.964/25.852 − 1.5)/(16.00 + 1) = 34.56×10⁻³. Between two phases at equilibrium the difference of their 1000 ln β is the vibrational part of the fractionation, per thousand. In the heaviest elements the nucleus's size matters more.

| Element | Atoms | Nearest neighbour (Å) | K at 20 K (meV) | K at 300 K | K at 600 K | Force constant (N/m) | 1000 ln β at 300 K | At 600 K |
| --- | --- | --- | --- | --- | --- | --- | --- | --- |
| O | 1 | 1.693 | 37.760 | 53.964 | 86.109 | 228 | 34.56 | 9.73 |
| O | 1 | 1.720 | 35.695 | 52.408 | 85.195 | 203 | 31.02 | 8.69 |
| O | 1 | 1.718 | 34.257 | 52.126 | 85.084 | 201 | 30.37 | 8.57 |
| O | 1 | 1.856 | 33.173 | 51.480 | 84.673 | 189 | 28.90 | 8.10 |
| O | 1 | 1.688 | 37.371 | 54.011 | 86.170 | 230 | 34.66 | 9.80 |
| O | 1 | 1.546 | 41.965 | 57.421 | 88.394 | 294 | 42.42 | 12.33 |
| O | 1 | 1.738 | 33.515 | 51.630 | 84.767 | 192 | 29.24 | 8.20 |
| O | 1 | 1.691 | 35.503 | 53.829 | 86.149 | 230 | 34.25 | 9.78 |
| O | 1 | 1.844 | 33.549 | 51.652 | 84.779 | 192 | 29.29 | 8.22 |
| O | 1 | 1.731 | 34.631 | 52.123 | 85.049 | 199 | 30.37 | 8.52 |
| O | 1 | 1.724 | 35.521 | 52.681 | 85.394 | 209 | 31.64 | 8.92 |
| O | 1 | 1.691 | 37.991 | 54.155 | 86.234 | 231 | 34.99 | 9.87 |
| O | 1 | 1.862 | 33.529 | 51.405 | 84.604 | 187 | 28.73 | 8.02 |
| O | 1 | 1.714 | 34.872 | 52.279 | 85.159 | 203 | 30.72 | 8.65 |
| O | 1 | 1.728 | 33.471 | 51.653 | 84.791 | 192 | 29.30 | 8.23 |
| O | 1 | 1.837 | 35.334 | 52.246 | 85.091 | 200 | 30.65 | 8.57 |
| O | 1 | 1.852 | 34.348 | 51.644 | 84.729 | 190 | 29.28 | 8.16 |
| O | 1 | 1.554 | 40.479 | 56.766 | 87.993 | 282 | 40.93 | 11.87 |
| O | 1 | 1.552 | 42.304 | 57.392 | 88.329 | 291 | 42.36 | 12.26 |
| O | 1 | 1.865 | 36.758 | 52.631 | 85.251 | 204 | 31.52 | 8.76 |
| O | 1 | 1.858 | 33.625 | 51.590 | 84.723 | 190 | 29.15 | 8.15 |
| O | 1 | 1.708 | 34.463 | 52.347 | 85.233 | 205 | 30.88 | 8.73 |
| O | 1 | 1.546 | 41.765 | 57.710 | 88.613 | 300 | 43.08 | 12.58 |
| O | 1 | 1.840 | 34.506 | 52.014 | 84.979 | 197 | 30.12 | 8.45 |
| Na | 1 | 2.183 | 19.564 | 42.266 | 79.334 | 65 | 5.62 | 1.43 |
| Na | 1 | 2.317 | 17.655 | 41.621 | 78.999 | 53 | 4.58 | 1.16 |
| Na | 1 | 2.211 | 20.442 | 42.629 | 79.522 | 72 | 6.21 | 1.59 |
| P | 1 | 1.546 | 58.200 | 69.584 | 96.031 | 984 | 37.27 | 11.18 |
| V | 1 | 1.714 | 38.243 | 55.100 | 86.840 | 790 | 12.16 | 3.46 |
| V | 1 | 1.708 | 38.222 | 55.079 | 86.834 | 790 | 12.14 | 3.45 |
| As | 1 | 1.688 | 30.410 | 50.447 | 84.130 | 820 | 5.95 | 1.67 |
| Nb | 1 | 1.837 | 25.358 | 47.680 | 82.511 | 762 | 3.67 | 1.02 |
| Nb | 1 | 1.840 | 25.449 | 47.706 | 82.525 | 764 | 3.68 | 1.02 |
| Cs | 1 | 3.037 | 5.815 | 39.087 | 77.711 | 33 | 0.09 | 0.02 |
| Cs | 1 | 2.923 | 6.959 | 39.275 | 77.806 | 53 | 0.14 | 0.04 |
| Cs | 1 | 2.843 | 6.701 | 39.210 | 77.773 | 46 | 0.12 | 0.03 |
| Cs | 1 | 2.839 | 6.478 | 39.175 | 77.755 | 42 | 0.11 | 0.03 |
| Cs | 1 | 3.019 | 6.677 | 39.192 | 77.764 | 44 | 0.12 | 0.03 |
| Cs | 1 | 2.947 | 6.752 | 39.212 | 77.774 | 46 | 0.13 | 0.03 |
| Cs | 1 | 2.855 | 7.304 | 39.319 | 77.828 | 57 | 0.16 | 0.04 |
| Cs | 1 | 2.953 | 6.030 | 39.142 | 77.739 | 39 | 0.11 | 0.03 |
| Cs | 1 | 3.002 | 5.486 | 39.055 | 77.695 | 29 | 0.08 | 0.02 |
| Cs | 1 | 3.031 | 6.380 | 39.158 | 77.747 | 40 | 0.11 | 0.03 |
| Cs | 1 | 3.016 | 5.725 | 39.075 | 77.705 | 31 | 0.09 | 0.02 |
| Cs | 1 | 2.859 | 6.322 | 39.156 | 77.746 | 40 | 0.11 | 0.03 |
| Cs | 1 | 2.853 | 6.623 | 39.199 | 77.768 | 45 | 0.12 | 0.03 |
| Cs | 1 | 2.839 | 6.722 | 39.221 | 77.779 | 47 | 0.13 | 0.03 |
| Cs | 1 | 3.003 | 6.795 | 39.212 | 77.774 | 46 | 0.13 | 0.03 |

### Ordering F3-1

The phonons are the learned potential's, from a supercell of 288 atoms and a mesh of 8×8×6 wave vectors. Distances are those of its static structure, with no thermal expansion.

#### Near contacts

Each row is a set of contacts that symmetry makes equal, in the first shell of its two elements. Two elements are listed if their shortest distance is within 1.25 times the larger of their nearest-neighbour distances. A shell ends at the widest gap in their distances that begins within 1.35 times the shortest. σ² is in Å². The last column is the share of the two atoms' separate motion at 300 K that their moving together removes.

| Pair | Length (Å) | In the primitive cell | σ² at 20 K | σ² at 100 K | σ² at 200 K | σ² at 300 K | σ² at 450 K | σ² at 600 K | Correlation |
| --- | --- | --- | --- | --- | --- | --- | --- | --- | --- |
| Na–O | 2.206 | 1 | 0.0046 | 0.0051 | 0.0067 | 0.0088 | 0.0122 | 0.0157 | 73% |
| Na–O | 2.207 | 1 | 0.0050 | 0.0054 | 0.0068 | 0.0087 | 0.0121 | 0.0156 | 81% |
| Na–O | 2.256 | 1 | 0.0053 | 0.0057 | 0.0074 | 0.0097 | 0.0135 | 0.0174 | 70% |
| Na–O | 2.273 | 1 | 0.0052 | 0.0059 | 0.0079 | 0.0105 | 0.0148 | 0.0192 | 63% |
| Na–O | 2.300 | 1 | 0.0059 | 0.0067 | 0.0091 | 0.0122 | 0.0172 | 0.0225 | 68% |
| Na–O | 2.310 | 1 | 0.0058 | 0.0067 | 0.0093 | 0.0125 | 0.0177 | 0.0231 | 61% |
| Na–O | 2.311 | 1 | 0.0060 | 0.0068 | 0.0095 | 0.0128 | 0.0181 | 0.0236 | 68% |
| Na–O | 2.316 | 1 | 0.0065 | 0.0076 | 0.0109 | 0.0149 | 0.0214 | 0.0279 | 67% |
| Na–O | 2.329 | 1 | 0.0065 | 0.0073 | 0.0099 | 0.0133 | 0.0189 | 0.0246 | 67% |
| Na–O | 2.339 | 1 | 0.0061 | 0.0072 | 0.0103 | 0.0141 | 0.0201 | 0.0263 | 54% |
| Na–O | 2.343 | 1 | 0.0060 | 0.0072 | 0.0104 | 0.0141 | 0.0202 | 0.0264 | 55% |
| Na–O | 2.353 | 1 | 0.0066 | 0.0077 | 0.0110 | 0.0150 | 0.0214 | 0.0280 | 60% |
| P–O | 1.547 | 1 | 0.0016 | 0.0016 | 0.0016 | 0.0017 | 0.0018 | 0.0020 | 94% |
| P–O | 1.548 | 1 | 0.0016 | 0.0016 | 0.0016 | 0.0017 | 0.0018 | 0.0020 | 94% |
| P–O | 1.549 | 1 | 0.0016 | 0.0016 | 0.0016 | 0.0017 | 0.0018 | 0.0020 | 95% |
| P–O | 1.551 | 1 | 0.0016 | 0.0016 | 0.0016 | 0.0017 | 0.0018 | 0.0020 | 94% |
| V–O | 1.711 | 1 | 0.0017 | 0.0017 | 0.0017 | 0.0018 | 0.0021 | 0.0024 | 93% |
| V–O | 1.715 | 1 | 0.0017 | 0.0017 | 0.0018 | 0.0018 | 0.0021 | 0.0024 | 93% |
| V–O | 1.719 | 1 | 0.0017 | 0.0018 | 0.0018 | 0.0019 | 0.0021 | 0.0024 | 94% |
| V–O | 1.719 | 1 | 0.0017 | 0.0017 | 0.0018 | 0.0018 | 0.0021 | 0.0024 | 92% |
| V–O | 1.721 | 1 | 0.0017 | 0.0017 | 0.0017 | 0.0018 | 0.0021 | 0.0024 | 93% |
| V–O | 1.725 | 1 | 0.0018 | 0.0018 | 0.0018 | 0.0019 | 0.0021 | 0.0025 | 95% |
| V–O | 1.733 | 1 | 0.0018 | 0.0018 | 0.0018 | 0.0019 | 0.0022 | 0.0025 | 91% |
| V–O | 1.737 | 1 | 0.0018 | 0.0018 | 0.0018 | 0.0019 | 0.0022 | 0.0025 | 93% |
| As–O | 1.688 | 1 | 0.0015 | 0.0016 | 0.0016 | 0.0016 | 0.0018 | 0.0021 | 94% |
| As–O | 1.689 | 1 | 0.0016 | 0.0016 | 0.0016 | 0.0016 | 0.0018 | 0.0021 | 95% |
| As–O | 1.695 | 1 | 0.0016 | 0.0016 | 0.0016 | 0.0017 | 0.0019 | 0.0022 | 93% |
| As–O | 1.695 | 1 | 0.0016 | 0.0016 | 0.0016 | 0.0017 | 0.0019 | 0.0022 | 93% |
| Nb–O | 1.839 | 1 | 0.0016 | 0.0016 | 0.0017 | 0.0018 | 0.0020 | 0.0023 | 93% |
| Nb–O | 1.840 | 1 | 0.0016 | 0.0017 | 0.0017 | 0.0018 | 0.0020 | 0.0024 | 94% |
| Nb–O | 1.843 | 1 | 0.0016 | 0.0016 | 0.0017 | 0.0018 | 0.0020 | 0.0024 | 93% |
| Nb–O | 1.849 | 1 | 0.0017 | 0.0017 | 0.0017 | 0.0018 | 0.0021 | 0.0024 | 92% |
| Nb–O | 1.857 | 1 | 0.0017 | 0.0017 | 0.0017 | 0.0018 | 0.0021 | 0.0025 | 92% |
| Nb–O | 1.858 | 1 | 0.0017 | 0.0017 | 0.0017 | 0.0018 | 0.0021 | 0.0025 | 93% |
| Nb–O | 1.864 | 1 | 0.0017 | 0.0017 | 0.0017 | 0.0019 | 0.0021 | 0.0025 | 92% |
| Nb–O | 1.865 | 1 | 0.0017 | 0.0017 | 0.0017 | 0.0018 | 0.0021 | 0.0025 | 93% |
| Cs–O | 2.778 | 1 | 0.0034 | 0.0050 | 0.0079 | 0.0111 | 0.0160 | 0.0210 | 60% |
| Cs–O | 2.846 | 1 | 0.0045 | 0.0061 | 0.0095 | 0.0133 | 0.0192 | 0.0253 | 72% |
| Cs–O | 2.848 | 1 | 0.0041 | 0.0066 | 0.0110 | 0.0156 | 0.0228 | 0.0301 | 63% |
| Cs–O | 2.853 | 1 | 0.0042 | 0.0057 | 0.0089 | 0.0124 | 0.0180 | 0.0236 | 67% |
| Cs–O | 2.874 | 1 | 0.0053 | 0.0065 | 0.0098 | 0.0137 | 0.0198 | 0.0260 | 66% |
| Cs–O | 2.887 | 1 | 0.0042 | 0.0069 | 0.0118 | 0.0169 | 0.0247 | 0.0326 | 55% |
| Cs–O | 2.903 | 1 | 0.0042 | 0.0067 | 0.0113 | 0.0162 | 0.0236 | 0.0312 | 53% |
| Cs–O | 2.914 | 1 | 0.0057 | 0.0074 | 0.0115 | 0.0162 | 0.0236 | 0.0311 | 64% |
| Cs–O | 2.925 | 1 | 0.0056 | 0.0074 | 0.0118 | 0.0167 | 0.0243 | 0.0320 | 66% |
| Cs–O | 2.952 | 1 | 0.0056 | 0.0090 | 0.0152 | 0.0218 | 0.0320 | 0.0423 | 56% |
| Cs–O | 2.956 | 1 | 0.0061 | 0.0080 | 0.0125 | 0.0177 | 0.0258 | 0.0340 | 54% |
| Cs–O | 2.956 | 1 | 0.0046 | 0.0083 | 0.0144 | 0.0207 | 0.0304 | 0.0403 | 43% |
| Cs–O | 2.957 | 1 | 0.0057 | 0.0077 | 0.0124 | 0.0176 | 0.0256 | 0.0338 | 67% |
| Cs–O | 2.957 | 1 | 0.0040 | 0.0065 | 0.0108 | 0.0154 | 0.0224 | 0.0296 | 44% |
| Cs–O | 2.960 | 1 | 0.0063 | 0.0083 | 0.0133 | 0.0188 | 0.0275 | 0.0363 | 64% |
| Cs–O | 2.961 | 1 | 0.0064 | 0.0088 | 0.0143 | 0.0203 | 0.0297 | 0.0393 | 55% |
| Cs–O | 2.961 | 1 | 0.0059 | 0.0078 | 0.0124 | 0.0175 | 0.0255 | 0.0337 | 60% |
| Cs–O | 2.980 | 1 | 0.0051 | 0.0094 | 0.0165 | 0.0240 | 0.0353 | 0.0468 | 49% |
| Cs–O | 2.981 | 1 | 0.0047 | 0.0084 | 0.0145 | 0.0210 | 0.0308 | 0.0407 | 42% |
| Cs–O | 3.002 | 1 | 0.0065 | 0.0090 | 0.0146 | 0.0208 | 0.0304 | 0.0402 | 54% |
| Cs–O | 3.002 | 1 | 0.0067 | 0.0093 | 0.0153 | 0.0218 | 0.0320 | 0.0423 | 57% |
| Cs–O | 3.004 | 1 | 0.0066 | 0.0092 | 0.0148 | 0.0211 | 0.0310 | 0.0409 | 52% |
| Cs–O | 3.012 | 1 | 0.0065 | 0.0096 | 0.0161 | 0.0231 | 0.0340 | 0.0450 | 58% |
| Cs–O | 3.018 | 1 | 0.0066 | 0.0095 | 0.0157 | 0.0225 | 0.0330 | 0.0436 | 53% |
| Cs–O | 3.021 | 1 | 0.0049 | 0.0090 | 0.0158 | 0.0228 | 0.0336 | 0.0445 | 38% |
| Cs–O | 3.025 | 1 | 0.0071 | 0.0107 | 0.0181 | 0.0260 | 0.0383 | 0.0507 | 53% |
| Cs–O | 3.029 | 1 | 0.0065 | 0.0107 | 0.0184 | 0.0266 | 0.0392 | 0.0520 | 45% |
| Cs–O | 3.030 | 1 | 0.0073 | 0.0106 | 0.0177 | 0.0254 | 0.0373 | 0.0494 | 44% |
| Cs–O | 3.031 | 1 | 0.0056 | 0.0100 | 0.0174 | 0.0253 | 0.0372 | 0.0493 | 37% |
| Cs–O | 3.036 | 1 | 0.0059 | 0.0089 | 0.0147 | 0.0211 | 0.0309 | 0.0408 | 49% |
| Cs–O | 3.038 | 1 | 0.0066 | 0.0096 | 0.0158 | 0.0226 | 0.0332 | 0.0439 | 44% |
| Cs–O | 3.043 | 1 | 0.0068 | 0.0097 | 0.0161 | 0.0230 | 0.0338 | 0.0446 | 50% |
| Cs–O | 3.047 | 1 | 0.0049 | 0.0095 | 0.0168 | 0.0244 | 0.0360 | 0.0476 | 36% |
| Cs–O | 3.049 | 1 | 0.0061 | 0.0086 | 0.0140 | 0.0200 | 0.0293 | 0.0387 | 48% |
| Cs–O | 3.049 | 1 | 0.0059 | 0.0098 | 0.0168 | 0.0243 | 0.0357 | 0.0473 | 43% |
| Cs–O | 3.051 | 1 | 0.0062 | 0.0088 | 0.0144 | 0.0206 | 0.0301 | 0.0398 | 50% |
| Cs–O | 3.057 | 1 | 0.0061 | 0.0103 | 0.0179 | 0.0259 | 0.0382 | 0.0506 | 42% |
| Cs–O | 3.083 | 1 | 0.0068 | 0.0099 | 0.0164 | 0.0235 | 0.0346 | 0.0457 | 44% |
| Cs–O | 3.088 | 1 | 0.0071 | 0.0111 | 0.0189 | 0.0273 | 0.0403 | 0.0533 | 47% |
| Cs–O | 3.093 | 1 | 0.0082 | 0.0141 | 0.0248 | 0.0361 | 0.0533 | 0.0707 | 55% |
| Cs–O | 3.096 | 1 | 0.0068 | 0.0100 | 0.0168 | 0.0241 | 0.0354 | 0.0468 | 44% |
| Cs–O | 3.098 | 1 | 0.0071 | 0.0112 | 0.0191 | 0.0276 | 0.0407 | 0.0539 | 44% |
| Cs–O | 3.100 | 1 | 0.0069 | 0.0156 | 0.0286 | 0.0420 | 0.0623 | 0.0828 | 26% |
| Cs–O | 3.104 | 1 | 0.0081 | 0.0128 | 0.0220 | 0.0319 | 0.0470 | 0.0623 | 35% |
| Cs–O | 3.106 | 1 | 0.0074 | 0.0110 | 0.0184 | 0.0266 | 0.0391 | 0.0517 | 46% |
| Cs–O | 3.108 | 1 | 0.0073 | 0.0110 | 0.0186 | 0.0268 | 0.0394 | 0.0522 | 39% |
| Cs–O | 3.111 | 1 | 0.0078 | 0.0123 | 0.0212 | 0.0307 | 0.0453 | 0.0600 | 44% |
| Cs–O | 3.112 | 1 | 0.0065 | 0.0097 | 0.0161 | 0.0231 | 0.0340 | 0.0449 | 38% |
| Cs–O | 3.120 | 1 | 0.0079 | 0.0122 | 0.0208 | 0.0301 | 0.0444 | 0.0588 | 40% |
| Cs–O | 3.122 | 1 | 0.0069 | 0.0104 | 0.0175 | 0.0251 | 0.0369 | 0.0489 | 40% |
| Cs–O | 3.125 | 1 | 0.0068 | 0.0104 | 0.0175 | 0.0252 | 0.0370 | 0.0490 | 38% |
| Cs–O | 3.129 | 1 | 0.0071 | 0.0109 | 0.0184 | 0.0265 | 0.0390 | 0.0516 | 42% |
| Cs–O | 3.130 | 1 | 0.0072 | 0.0120 | 0.0206 | 0.0298 | 0.0440 | 0.0583 | 33% |
| Cs–O | 3.136 | 1 | 0.0077 | 0.0122 | 0.0209 | 0.0302 | 0.0446 | 0.0591 | 38% |
| Cs–O | 3.137 | 1 | 0.0070 | 0.0105 | 0.0175 | 0.0251 | 0.0369 | 0.0489 | 48% |
| Cs–O | 3.146 | 1 | 0.0070 | 0.0106 | 0.0178 | 0.0257 | 0.0378 | 0.0501 | 36% |
| Cs–O | 3.149 | 1 | 0.0073 | 0.0134 | 0.0238 | 0.0347 | 0.0514 | 0.0682 | 28% |
| Cs–O | 3.155 | 1 | 0.0084 | 0.0136 | 0.0236 | 0.0343 | 0.0507 | 0.0673 | 36% |
| Cs–O | 3.157 | 1 | 0.0068 | 0.0117 | 0.0204 | 0.0297 | 0.0438 | 0.0580 | 28% |
| Cs–O | 3.161 | 1 | 0.0073 | 0.0110 | 0.0185 | 0.0266 | 0.0392 | 0.0518 | 39% |
| Cs–O | 3.187 | 1 | 0.0077 | 0.0126 | 0.0217 | 0.0314 | 0.0464 | 0.0615 | 35% |
| Cs–O | 3.199 | 1 | 0.0093 | 0.0170 | 0.0303 | 0.0444 | 0.0658 | 0.0873 | 26% |
| Cs–O | 3.205 | 1 | 0.0088 | 0.0152 | 0.0268 | 0.0391 | 0.0578 | 0.0767 | 22% |
| Cs–O | 3.210 | 1 | 0.0095 | 0.0177 | 0.0317 | 0.0465 | 0.0690 | 0.0916 | 20% |
| Cs–O | 3.212 | 1 | 0.0096 | 0.0184 | 0.0332 | 0.0487 | 0.0723 | 0.0961 | 30% |
| Cs–O | 3.217 | 1 | 0.0090 | 0.0157 | 0.0279 | 0.0408 | 0.0605 | 0.0802 | 27% |
| Cs–O | 3.226 | 1 | 0.0095 | 0.0173 | 0.0310 | 0.0454 | 0.0674 | 0.0895 | 28% |
| Cs–O | 3.227 | 1 | 0.0074 | 0.0116 | 0.0196 | 0.0283 | 0.0417 | 0.0552 | 32% |
| Cs–O | 3.259 | 1 | 0.0081 | 0.0153 | 0.0274 | 0.0400 | 0.0592 | 0.0786 | 29% |
| Cs–O | 3.261 | 1 | 0.0094 | 0.0173 | 0.0310 | 0.0454 | 0.0673 | 0.0894 | 18% |
| Cs–O | 3.275 | 1 | 0.0100 | 0.0193 | 0.0349 | 0.0512 | 0.0761 | 0.1010 | 13% |
| Cs–O | 3.288 | 1 | 0.0083 | 0.0154 | 0.0274 | 0.0400 | 0.0593 | 0.0787 | 26% |
| Cs–O | 3.296 | 1 | 0.0082 | 0.0158 | 0.0283 | 0.0413 | 0.0613 | 0.0813 | 29% |
| Cs–O | 3.296 | 1 | 0.0091 | 0.0189 | 0.0343 | 0.0503 | 0.0747 | 0.0992 | 27% |
| Cs–O | 3.300 | 1 | 0.0098 | 0.0187 | 0.0338 | 0.0496 | 0.0737 | 0.0979 | 11% |
| Cs–O | 3.301 | 1 | 0.0112 | 0.0233 | 0.0428 | 0.0631 | 0.0939 | 0.1248 | 15% |
| Cs–O | 3.304 | 1 | 0.0112 | 0.0238 | 0.0441 | 0.0650 | 0.0967 | 0.1286 | 11% |
| Cs–O | 3.308 | 1 | 0.0094 | 0.0179 | 0.0322 | 0.0472 | 0.0700 | 0.0929 | 25% |
| Cs–O | 3.308 | 1 | 0.0097 | 0.0182 | 0.0328 | 0.0481 | 0.0714 | 0.0948 | 18% |
| Cs–O | 3.309 | 1 | 0.0103 | 0.0195 | 0.0353 | 0.0519 | 0.0770 | 0.1023 | 18% |
| Cs–O | 3.310 | 1 | 0.0085 | 0.0150 | 0.0264 | 0.0386 | 0.0571 | 0.0757 | 24% |
| Cs–O | 3.312 | 1 | 0.0085 | 0.0154 | 0.0273 | 0.0398 | 0.0589 | 0.0782 | 22% |
| Cs–O | 3.321 | 1 | 0.0087 | 0.0154 | 0.0273 | 0.0399 | 0.0591 | 0.0784 | 29% |
| Cs–O | 3.325 | 1 | 0.0121 | 0.0279 | 0.0523 | 0.0774 | 0.1153 | 0.1534 | −2% |
| Cs–O | 3.326 | 1 | 0.0088 | 0.0174 | 0.0314 | 0.0461 | 0.0684 | 0.0908 | 21% |
| Cs–O | 3.340 | 1 | 0.0108 | 0.0232 | 0.0428 | 0.0630 | 0.0938 | 0.1247 | 8% |
| Cs–O | 3.360 | 1 | 0.0092 | 0.0179 | 0.0323 | 0.0474 | 0.0704 | 0.0935 | 19% |
| Cs–O | 3.405 | 1 | 0.0136 | 0.0339 | 0.0643 | 0.0953 | 0.1423 | 0.1893 | −7% |
| Cs–O | 3.408 | 1 | 0.0096 | 0.0185 | 0.0333 | 0.0488 | 0.0724 | 0.0962 | 15% |
| Cs–O | 3.413 | 1 | 0.0095 | 0.0178 | 0.0320 | 0.0469 | 0.0696 | 0.0924 | 9% |
| Cs–O | 3.420 | 1 | 0.0101 | 0.0203 | 0.0370 | 0.0544 | 0.0808 | 0.1073 | 6% |
| Cs–O | 3.437 | 1 | 0.0090 | 0.0163 | 0.0290 | 0.0424 | 0.0628 | 0.0834 | 16% |
| Cs–O | 3.454 | 1 | 0.0107 | 0.0232 | 0.0429 | 0.0632 | 0.0940 | 0.1250 | −3% |
| Cs–O | 3.457 | 1 | 0.0144 | 0.0369 | 0.0702 | 0.1042 | 0.1556 | 0.2071 | −16% |
| Cs–O | 3.497 | 1 | 0.0098 | 0.0195 | 0.0354 | 0.0521 | 0.0773 | 0.1028 | 21% |
| Cs–O | 3.516 | 1 | 0.0094 | 0.0178 | 0.0321 | 0.0470 | 0.0698 | 0.0927 | 7% |
| Cs–O | 3.521 | 1 | 0.0103 | 0.0217 | 0.0398 | 0.0585 | 0.0870 | 0.1157 | 3% |
| Cs–O | 3.521 | 1 | 0.0098 | 0.0205 | 0.0375 | 0.0552 | 0.0820 | 0.1089 | 4% |
| Cs–O | 3.535 | 1 | 0.0100 | 0.0192 | 0.0347 | 0.0509 | 0.0756 | 0.1004 | 16% |
| Cs–O | 3.597 | 1 | 0.0117 | 0.0268 | 0.0500 | 0.0739 | 0.1102 | 0.1465 | −6% |
| Cs–O | 3.610 | 1 | 0.0124 | 0.0312 | 0.0589 | 0.0873 | 0.1302 | 0.1733 | −13% |
| Cs–O | 3.623 | 1 | 0.0124 | 0.0304 | 0.0575 | 0.0853 | 0.1272 | 0.1692 | −1% |
| Cs–O | 3.624 | 1 | 0.0100 | 0.0198 | 0.0360 | 0.0528 | 0.0785 | 0.1043 | 9% |
| Cs–O | 3.632 | 1 | 0.0103 | 0.0237 | 0.0442 | 0.0653 | 0.0973 | 0.1294 | −5% |
| Cs–O | 3.651 | 1 | 0.0121 | 0.0274 | 0.0511 | 0.0756 | 0.1126 | 0.1497 | −11% |
| Cs–Na | 3.329 | 1 | 0.0056 | 0.0103 | 0.0179 | 0.0261 | 0.0386 | 0.0512 | 55% |
| Cs–Na | 3.332 | 1 | 0.0051 | 0.0076 | 0.0126 | 0.0180 | 0.0265 | 0.0350 | 46% |
| Cs–Na | 3.341 | 1 | 0.0053 | 0.0079 | 0.0131 | 0.0188 | 0.0277 | 0.0366 | 46% |
| Cs–Na | 3.431 | 1 | 0.0051 | 0.0076 | 0.0126 | 0.0181 | 0.0266 | 0.0353 | 49% |
| Cs–Na | 3.472 | 1 | 0.0058 | 0.0097 | 0.0166 | 0.0242 | 0.0357 | 0.0473 | 41% |
| Cs–Na | 3.477 | 1 | 0.0056 | 0.0087 | 0.0147 | 0.0212 | 0.0312 | 0.0414 | 45% |
| Cs–Na | 3.498 | 1 | 0.0058 | 0.0095 | 0.0164 | 0.0237 | 0.0350 | 0.0465 | 53% |
| Cs–Na | 3.546 | 1 | 0.0059 | 0.0103 | 0.0180 | 0.0262 | 0.0388 | 0.0515 | 46% |
| Cs–Na | 3.559 | 1 | 0.0058 | 0.0095 | 0.0163 | 0.0237 | 0.0350 | 0.0464 | 46% |

Where a shell is narrow, a measurement sees its thermal σ² and the static variance of its lengths added together. By kind, and split at any gap of over 0.2 Å, these are:

| Pair | Contacts in the primitive cell | Mean length (Å) | Static variance (Å²) | Thermal σ² at 20 K (Å²) | At 300 K | Range of lengths (Å) | Range of σ² at 300 K |
| --- | --- | --- | --- | --- | --- | --- | --- |
| Na–O | 12 | 2.295 | 0.0023 | 0.0058 | 0.0122 | 2.206 to 2.353 | 0.0087 to 0.0150 |
| P–O | 4 | 1.549 | 0.0000 | 0.0016 | 0.0017 | 1.547 to 1.551 | 0.0017 to 0.0017 |
| V–O | 8 | 1.723 | 0.0001 | 0.0017 | 0.0019 | 1.711 to 1.737 | 0.0018 to 0.0019 |
| As–O | 4 | 1.692 | 0.0000 | 0.0016 | 0.0017 | 1.688 to 1.695 | 0.0016 to 0.0017 |
| Nb–O | 8 | 1.852 | 0.0001 | 0.0017 | 0.0018 | 1.839 to 1.865 | 0.0018 to 0.0019 |
| Cs–O | 105 | 3.177 | 0.0415 | 0.0078 | 0.0365 | 2.778 to 3.651 | 0.0111 to 0.1042 |
| Cs–Na | 9 | 3.443 | 0.0072 | 0.0055 | 0.0222 | 3.329 to 3.559 | 0.0180 to 0.0262 |

#### Pair distribution

Every pair within 13.5 Å adds a Gaussian of variance σ² at its distance. With ρᵢⱼ(r) the pairs of two elements per Å and per atom, each counted from both of its atoms, ρ the atoms per Å³ and w an element's weight, G(r) = Σ wᵢ·wⱼ·ρᵢⱼ(r)/(⟨w⟩²·r) − 4πr·ρ. Here ρ = 1/21.288. For X-rays w is taken as the atomic number, and for neutrons it is the natural element's scattering length in pymatgen's table. That length is negative for V, whose pairs with the other elements give negative peaks. At 300 K, in 1/Å²:

| r (Å) | X-rays | neutrons |
| --- | --- | --- |
| 1.20 | −0.71 | −0.71 |
| 1.30 | −0.77 | −0.77 |
| 1.40 | −0.83 | −0.82 |
| 1.50 | −0.79 | −0.33 |
| 1.60 | −0.82 | −0.36 |
| 1.70 | −0.18 | 0.14 |
| 1.80 | −0.53 | 0.14 |
| 1.90 | −0.68 | 0.13 |
| 2.00 | −1.17 | −1.15 |
| 2.10 | −1.21 | −1.08 |
| 2.20 | −1.22 | −0.87 |
| 2.30 | −1.26 | −0.83 |
| 2.40 | −1.35 | −0.98 |
| 2.50 | −1.39 | −0.67 |
| 2.60 | −1.43 | −0.94 |
| 2.70 | −1.25 | −0.32 |
| 2.80 | −0.83 | 1.05 |
| 2.90 | −0.45 | 1.23 |
| 3.00 | −0.20 | 1.56 |
| 3.10 | −0.27 | 1.22 |
| 3.20 | −0.52 | 0.41 |
| 3.30 | −0.72 | −0.07 |
| 3.40 | −0.67 | −0.29 |
| 3.50 | −0.04 | −0.25 |
| 3.60 | 1.36 | 0.04 |
| 3.70 | 2.92 | 0.41 |
| 3.80 | 3.52 | 0.53 |
| 3.90 | 3.11 | 0.29 |
| 4.00 | 2.43 | −0.04 |
| 4.10 | 1.85 | −0.29 |
| 4.20 | 1.35 | −0.43 |
| 4.30 | 1.04 | −0.43 |
| 4.40 | 0.90 | −0.30 |
| 4.50 | 0.61 | −0.24 |
| 4.60 | 0.09 | −0.30 |
| 4.70 | −0.38 | −0.30 |
| 4.80 | −0.71 | −0.18 |
| 4.90 | −1.00 | −0.04 |
| 5.00 | −1.28 | 0.02 |
| 5.10 | −1.51 | −0.02 |
| 5.20 | −1.67 | −0.05 |
| 5.30 | −1.72 | 0.00 |
| 5.40 | −1.70 | 0.06 |
| 5.50 | −1.65 | 0.03 |
| 5.60 | −1.57 | −0.09 |
| 5.70 | −1.40 | −0.20 |
| 5.80 | −1.08 | −0.21 |
| 5.90 | −0.63 | −0.14 |
| 6.00 | −0.15 | −0.03 |
| 6.10 | 0.27 | 0.09 |
| 6.20 | 0.50 | 0.19 |
| 6.30 | 0.49 | 0.27 |
| 6.40 | 0.28 | 0.33 |
| 6.50 | 0.06 | 0.34 |
| 6.60 | −0.04 | 0.31 |
| 6.70 | 0.01 | 0.20 |
| 6.80 | 0.20 | 0.08 |
| 6.90 | 0.54 | 0.01 |
| 7.00 | 1.05 | 0.05 |
| 7.10 | 1.71 | 0.21 |
| 7.20 | 2.44 | 0.44 |
| 7.30 | 3.02 | 0.66 |
| 7.40 | 3.13 | 0.71 |
| 7.50 | 2.62 | 0.57 |
| 7.60 | 1.70 | 0.34 |
| 7.70 | 0.75 | 0.12 |
| 7.80 | −0.09 | −0.09 |
| 7.90 | −0.80 | −0.32 |
| 8.00 | −1.38 | −0.52 |

#### Kinetic energies and isotopes

An atom's kinetic energy K is half of its share of every mode's energy, and its mean force constant is its mass times its mean square angular frequency. K exceeds the classical 3kT/2 by an amount that, when hot, goes as the force constant over the mass, so among one element's sites the stiffest draws the heavy isotopes most. Modes too soft to count elsewhere are given their classical energy here. For a nominal isotope one unit heavier than the element's mean mass m, whether or not it has one, ln β = (K/kT − 3/2)/(m + 1), to first order in the mass. For the first site below at 300 K that is (57.271/25.852 − 1.5)/(16.00 + 1) = 42.08×10⁻³. Between two phases at equilibrium the difference of their 1000 ln β is the vibrational part of the fractionation, per thousand. In the heaviest elements the nucleus's size matters more.

| Element | Atoms | Nearest neighbour (Å) | K at 20 K (meV) | K at 300 K | K at 600 K | Force constant (N/m) | 1000 ln β at 300 K | At 600 K |
| --- | --- | --- | --- | --- | --- | --- | --- | --- |
| O | 1 | 1.549 | 41.807 | 57.271 | 88.280 | 290 | 42.08 | 12.20 |
| O | 1 | 1.719 | 35.511 | 52.375 | 85.184 | 203 | 30.94 | 8.68 |
| O | 1 | 1.719 | 34.050 | 52.037 | 85.032 | 199 | 30.17 | 8.51 |
| O | 1 | 1.857 | 33.376 | 51.464 | 84.653 | 188 | 28.87 | 8.07 |
| O | 1 | 1.547 | 41.858 | 57.369 | 88.357 | 293 | 42.30 | 12.29 |
| O | 1 | 1.689 | 37.619 | 54.050 | 86.184 | 230 | 34.75 | 9.82 |
| O | 1 | 1.737 | 33.729 | 51.693 | 84.801 | 193 | 29.39 | 8.24 |
| O | 1 | 1.551 | 39.629 | 56.918 | 88.170 | 289 | 41.28 | 12.08 |
| O | 1 | 1.839 | 33.706 | 51.824 | 84.890 | 195 | 29.69 | 8.34 |
| O | 1 | 1.733 | 34.684 | 52.104 | 85.031 | 199 | 30.32 | 8.51 |
| O | 1 | 1.721 | 35.366 | 52.686 | 85.409 | 209 | 31.65 | 8.94 |
| O | 1 | 1.548 | 42.171 | 57.541 | 88.458 | 295 | 42.70 | 12.40 |
| O | 1 | 1.864 | 33.497 | 51.325 | 84.550 | 185 | 28.55 | 7.96 |
| O | 1 | 1.715 | 34.706 | 52.203 | 85.116 | 201 | 30.55 | 8.60 |
| O | 1 | 1.725 | 33.809 | 51.813 | 84.884 | 195 | 29.66 | 8.34 |
| O | 1 | 1.840 | 35.168 | 52.121 | 85.010 | 198 | 30.36 | 8.48 |
| O | 1 | 1.849 | 34.422 | 51.703 | 84.767 | 191 | 29.41 | 8.20 |
| O | 1 | 1.695 | 36.277 | 53.518 | 85.881 | 222 | 33.54 | 9.47 |
| O | 1 | 1.695 | 38.051 | 54.080 | 86.174 | 230 | 34.82 | 9.81 |
| O | 1 | 1.865 | 36.630 | 52.559 | 85.210 | 202 | 31.36 | 8.71 |
| O | 1 | 1.858 | 33.725 | 51.591 | 84.717 | 190 | 29.16 | 8.15 |
| O | 1 | 1.711 | 34.525 | 52.250 | 85.161 | 203 | 30.66 | 8.65 |
| O | 1 | 1.688 | 38.080 | 54.507 | 86.473 | 238 | 35.79 | 10.15 |
| O | 1 | 1.843 | 34.323 | 51.878 | 84.894 | 195 | 29.81 | 8.35 |
| Na | 1 | 2.206 | 19.292 | 42.148 | 79.271 | 63 | 5.43 | 1.38 |
| Na | 1 | 2.316 | 17.580 | 41.598 | 78.987 | 52 | 4.55 | 1.15 |
| Na | 1 | 2.207 | 20.417 | 42.636 | 79.526 | 72 | 6.22 | 1.59 |
| P | 1 | 1.547 | 58.276 | 69.642 | 96.067 | 986 | 37.34 | 11.20 |
| V | 1 | 1.715 | 38.260 | 55.099 | 86.838 | 790 | 12.15 | 3.46 |
| V | 1 | 1.711 | 38.232 | 55.088 | 86.839 | 791 | 12.15 | 3.46 |
| As | 1 | 1.688 | 30.351 | 50.414 | 84.110 | 818 | 5.93 | 1.67 |
| Nb | 1 | 1.839 | 25.322 | 47.675 | 82.507 | 761 | 3.66 | 1.02 |
| Nb | 1 | 1.843 | 25.386 | 47.687 | 82.512 | 762 | 3.67 | 1.02 |
| Cs | 1 | 3.012 | 5.690 | 39.073 | 77.704 | 31 | 0.09 | 0.02 |
| Cs | 1 | 2.914 | 6.958 | 39.266 | 77.801 | 52 | 0.14 | 0.04 |
| Cs | 1 | 2.778 | 6.946 | 39.248 | 77.792 | 50 | 0.14 | 0.03 |
| Cs | 1 | 2.848 | 6.656 | 39.198 | 77.767 | 45 | 0.12 | 0.03 |
| Cs | 1 | 3.043 | 6.595 | 39.182 | 77.759 | 43 | 0.12 | 0.03 |
| Cs | 1 | 2.961 | 6.837 | 39.222 | 77.779 | 47 | 0.13 | 0.03 |
| Cs | 1 | 2.853 | 7.368 | 39.336 | 77.837 | 59 | 0.16 | 0.04 |
| Cs | 1 | 2.957 | 6.083 | 39.145 | 77.741 | 39 | 0.11 | 0.03 |
| Cs | 1 | 2.981 | 5.595 | 39.067 | 77.701 | 31 | 0.08 | 0.02 |
| Cs | 1 | 3.018 | 6.410 | 39.163 | 77.750 | 41 | 0.11 | 0.03 |
| Cs | 1 | 3.025 | 5.679 | 39.071 | 77.703 | 31 | 0.08 | 0.02 |
| Cs | 1 | 2.980 | 6.202 | 39.136 | 77.736 | 38 | 0.10 | 0.03 |
| Cs | 1 | 2.903 | 6.356 | 39.160 | 77.748 | 41 | 0.11 | 0.03 |
| Cs | 1 | 2.846 | 6.807 | 39.229 | 77.783 | 48 | 0.13 | 0.03 |
| Cs | 1 | 3.002 | 6.799 | 39.213 | 77.775 | 46 | 0.13 | 0.03 |

### Ordering F3-36

The phonons are the learned potential's, from a supercell of 2016 atoms and a mesh of 8×8×6 wave vectors. Distances are those of its static structure, with no thermal expansion.

#### Near contacts

Each row is a set of contacts that symmetry makes equal, in the first shell of its two elements. Two elements are listed if their shortest distance is within 1.25 times the larger of their nearest-neighbour distances. A shell ends at the widest gap in their distances that begins within 1.35 times the shortest. σ² is in Å². The last column is the share of the two atoms' separate motion at 300 K that their moving together removes.

| Pair | Length (Å) | In the primitive cell | σ² at 20 K | σ² at 100 K | σ² at 200 K | σ² at 300 K | σ² at 450 K | σ² at 600 K | Correlation |
| --- | --- | --- | --- | --- | --- | --- | --- | --- | --- |
| Na–O | 2.255 | 1 | 0.0050 | 0.0055 | 0.0073 | 0.0095 | 0.0133 | 0.0172 | 64% |
| Na–O | 2.269 | 1 | 0.0055 | 0.0063 | 0.0088 | 0.0118 | 0.0167 | 0.0218 | 63% |
| Na–O | 2.279 | 1 | 0.0054 | 0.0063 | 0.0088 | 0.0118 | 0.0166 | 0.0217 | 62% |
| Na–O | 2.286 | 1 | 0.0056 | 0.0063 | 0.0086 | 0.0115 | 0.0162 | 0.0211 | 64% |
| Na–O | 2.292 | 1 | 0.0059 | 0.0067 | 0.0093 | 0.0124 | 0.0176 | 0.0229 | 66% |
| Na–O | 2.295 | 1 | 0.0057 | 0.0064 | 0.0088 | 0.0117 | 0.0165 | 0.0215 | 65% |
| Na–O | 2.303 | 1 | 0.0065 | 0.0073 | 0.0100 | 0.0134 | 0.0190 | 0.0248 | 76% |
| Na–O | 2.334 | 1 | 0.0060 | 0.0070 | 0.0100 | 0.0136 | 0.0193 | 0.0253 | 57% |
| Na–O | 2.358 | 1 | 0.0070 | 0.0081 | 0.0115 | 0.0156 | 0.0222 | 0.0291 | 58% |
| Na–O | 2.367 | 1 | 0.0066 | 0.0083 | 0.0123 | 0.0170 | 0.0245 | 0.0321 | 56% |
| Na–O | 2.382 | 1 | 0.0068 | 0.0082 | 0.0120 | 0.0166 | 0.0238 | 0.0312 | 52% |
| Na–O | 2.400 | 1 | 0.0069 | 0.0090 | 0.0137 | 0.0191 | 0.0276 | 0.0363 | 46% |
| Na–O | 2.519 | 1 | 0.0102 | 0.0142 | 0.0232 | 0.0331 | 0.0485 | 0.0641 | 45% |
| P–O | 1.546 | 1 | 0.0016 | 0.0016 | 0.0016 | 0.0016 | 0.0018 | 0.0020 | 94% |
| P–O | 1.548 | 1 | 0.0016 | 0.0016 | 0.0016 | 0.0017 | 0.0018 | 0.0020 | 93% |
| P–O | 1.550 | 1 | 0.0016 | 0.0016 | 0.0016 | 0.0017 | 0.0018 | 0.0020 | 93% |
| P–O | 1.554 | 1 | 0.0016 | 0.0016 | 0.0016 | 0.0017 | 0.0018 | 0.0020 | 94% |
| V–O | 1.712 | 1 | 0.0017 | 0.0017 | 0.0017 | 0.0018 | 0.0021 | 0.0024 | 92% |
| V–O | 1.717 | 1 | 0.0017 | 0.0017 | 0.0018 | 0.0018 | 0.0021 | 0.0024 | 92% |
| V–O | 1.718 | 1 | 0.0017 | 0.0017 | 0.0018 | 0.0018 | 0.0021 | 0.0024 | 93% |
| V–O | 1.719 | 1 | 0.0017 | 0.0018 | 0.0018 | 0.0019 | 0.0021 | 0.0024 | 92% |
| V–O | 1.722 | 1 | 0.0017 | 0.0017 | 0.0018 | 0.0019 | 0.0021 | 0.0024 | 92% |
| V–O | 1.725 | 1 | 0.0018 | 0.0018 | 0.0018 | 0.0019 | 0.0021 | 0.0025 | 94% |
| V–O | 1.737 | 1 | 0.0018 | 0.0018 | 0.0018 | 0.0019 | 0.0022 | 0.0025 | 91% |
| V–O | 1.738 | 1 | 0.0018 | 0.0018 | 0.0018 | 0.0019 | 0.0022 | 0.0026 | 92% |
| As–O | 1.687 | 1 | 0.0016 | 0.0016 | 0.0016 | 0.0016 | 0.0018 | 0.0021 | 94% |
| As–O | 1.689 | 1 | 0.0016 | 0.0016 | 0.0016 | 0.0016 | 0.0018 | 0.0021 | 93% |
| As–O | 1.692 | 1 | 0.0016 | 0.0016 | 0.0016 | 0.0017 | 0.0019 | 0.0021 | 94% |
| As–O | 1.703 | 1 | 0.0016 | 0.0016 | 0.0016 | 0.0017 | 0.0019 | 0.0022 | 94% |
| Nb–O | 1.841 | 1 | 0.0016 | 0.0016 | 0.0017 | 0.0018 | 0.0020 | 0.0024 | 91% |
| Nb–O | 1.845 | 1 | 0.0017 | 0.0017 | 0.0017 | 0.0018 | 0.0021 | 0.0024 | 94% |
| Nb–O | 1.847 | 1 | 0.0016 | 0.0016 | 0.0017 | 0.0018 | 0.0020 | 0.0024 | 93% |
| Nb–O | 1.848 | 1 | 0.0017 | 0.0017 | 0.0017 | 0.0018 | 0.0021 | 0.0024 | 93% |
| Nb–O | 1.851 | 1 | 0.0017 | 0.0017 | 0.0017 | 0.0018 | 0.0021 | 0.0025 | 92% |
| Nb–O | 1.852 | 1 | 0.0016 | 0.0017 | 0.0017 | 0.0018 | 0.0020 | 0.0024 | 92% |
| Nb–O | 1.857 | 1 | 0.0017 | 0.0017 | 0.0017 | 0.0018 | 0.0021 | 0.0025 | 94% |
| Nb–O | 1.858 | 1 | 0.0017 | 0.0017 | 0.0017 | 0.0018 | 0.0021 | 0.0024 | 91% |
| Cs–O | 2.795 | 1 | 0.0043 | 0.0055 | 0.0085 | 0.0119 | 0.0172 | 0.0225 | 71% |
| Cs–O | 2.843 | 1 | 0.0042 | 0.0066 | 0.0109 | 0.0156 | 0.0227 | 0.0300 | 56% |
| Cs–O | 2.866 | 1 | 0.0048 | 0.0063 | 0.0099 | 0.0139 | 0.0201 | 0.0265 | 81% |
| Cs–O | 2.874 | 1 | 0.0047 | 0.0064 | 0.0100 | 0.0140 | 0.0203 | 0.0268 | 75% |
| Cs–O | 2.874 | 1 | 0.0038 | 0.0060 | 0.0099 | 0.0140 | 0.0204 | 0.0268 | 50% |
| Cs–O | 2.886 | 1 | 0.0053 | 0.0065 | 0.0099 | 0.0138 | 0.0200 | 0.0263 | 66% |
| Cs–O | 2.892 | 1 | 0.0040 | 0.0064 | 0.0107 | 0.0152 | 0.0223 | 0.0294 | 50% |
| Cs–O | 2.896 | 1 | 0.0042 | 0.0073 | 0.0126 | 0.0182 | 0.0266 | 0.0352 | 54% |
| Cs–O | 2.899 | 1 | 0.0054 | 0.0069 | 0.0106 | 0.0148 | 0.0215 | 0.0283 | 68% |
| Cs–O | 2.910 | 1 | 0.0040 | 0.0064 | 0.0107 | 0.0152 | 0.0221 | 0.0292 | 46% |
| Cs–O | 2.932 | 1 | 0.0056 | 0.0105 | 0.0186 | 0.0271 | 0.0400 | 0.0530 | 57% |
| Cs–O | 2.935 | 1 | 0.0044 | 0.0073 | 0.0125 | 0.0180 | 0.0263 | 0.0348 | 45% |
| Cs–O | 2.941 | 1 | 0.0052 | 0.0079 | 0.0130 | 0.0186 | 0.0272 | 0.0359 | 55% |
| Cs–O | 2.951 | 1 | 0.0063 | 0.0084 | 0.0134 | 0.0189 | 0.0276 | 0.0365 | 60% |
| Cs–O | 2.963 | 1 | 0.0049 | 0.0091 | 0.0160 | 0.0232 | 0.0341 | 0.0451 | 43% |
| Cs–O | 2.964 | 1 | 0.0056 | 0.0076 | 0.0122 | 0.0172 | 0.0251 | 0.0331 | 53% |
| Cs–O | 2.970 | 1 | 0.0044 | 0.0078 | 0.0134 | 0.0193 | 0.0283 | 0.0375 | 45% |
| Cs–O | 2.984 | 1 | 0.0064 | 0.0087 | 0.0140 | 0.0199 | 0.0291 | 0.0385 | 50% |
| Cs–O | 2.991 | 1 | 0.0064 | 0.0090 | 0.0147 | 0.0210 | 0.0308 | 0.0407 | 61% |
| Cs–O | 2.992 | 1 | 0.0057 | 0.0086 | 0.0142 | 0.0203 | 0.0298 | 0.0394 | 45% |
| Cs–O | 2.994 | 1 | 0.0067 | 0.0091 | 0.0147 | 0.0210 | 0.0307 | 0.0405 | 51% |
| Cs–O | 2.999 | 1 | 0.0065 | 0.0088 | 0.0142 | 0.0203 | 0.0296 | 0.0391 | 49% |
| Cs–O | 2.999 | 1 | 0.0065 | 0.0090 | 0.0146 | 0.0208 | 0.0305 | 0.0403 | 50% |
| Cs–O | 2.999 | 1 | 0.0063 | 0.0086 | 0.0139 | 0.0197 | 0.0288 | 0.0381 | 53% |
| Cs–O | 3.009 | 1 | 0.0068 | 0.0095 | 0.0155 | 0.0222 | 0.0325 | 0.0430 | 52% |
| Cs–O | 3.022 | 1 | 0.0064 | 0.0090 | 0.0147 | 0.0210 | 0.0308 | 0.0407 | 47% |
| Cs–O | 3.026 | 1 | 0.0045 | 0.0080 | 0.0137 | 0.0197 | 0.0289 | 0.0383 | 31% |
| Cs–O | 3.038 | 1 | 0.0075 | 0.0111 | 0.0186 | 0.0268 | 0.0394 | 0.0522 | 45% |
| Cs–O | 3.043 | 1 | 0.0068 | 0.0104 | 0.0176 | 0.0253 | 0.0372 | 0.0492 | 42% |
| Cs–O | 3.051 | 1 | 0.0052 | 0.0094 | 0.0165 | 0.0238 | 0.0351 | 0.0465 | 33% |
| Cs–O | 3.055 | 1 | 0.0065 | 0.0106 | 0.0184 | 0.0266 | 0.0391 | 0.0518 | 47% |
| Cs–O | 3.056 | 1 | 0.0074 | 0.0111 | 0.0186 | 0.0268 | 0.0395 | 0.0523 | 45% |
| Cs–O | 3.056 | 1 | 0.0079 | 0.0141 | 0.0249 | 0.0363 | 0.0537 | 0.0712 | 53% |
| Cs–O | 3.060 | 1 | 0.0066 | 0.0099 | 0.0164 | 0.0235 | 0.0344 | 0.0456 | 46% |
| Cs–O | 3.068 | 1 | 0.0072 | 0.0118 | 0.0203 | 0.0294 | 0.0434 | 0.0575 | 41% |
| Cs–O | 3.072 | 1 | 0.0082 | 0.0139 | 0.0243 | 0.0354 | 0.0523 | 0.0694 | 61% |
| Cs–O | 3.080 | 1 | 0.0065 | 0.0094 | 0.0157 | 0.0225 | 0.0330 | 0.0436 | 44% |
| Cs–O | 3.087 | 1 | 0.0068 | 0.0113 | 0.0194 | 0.0282 | 0.0415 | 0.0550 | 43% |
| Cs–O | 3.088 | 1 | 0.0074 | 0.0111 | 0.0186 | 0.0268 | 0.0395 | 0.0523 | 46% |
| Cs–O | 3.101 | 1 | 0.0084 | 0.0145 | 0.0255 | 0.0371 | 0.0549 | 0.0728 | 31% |
| Cs–O | 3.115 | 1 | 0.0070 | 0.0119 | 0.0208 | 0.0302 | 0.0445 | 0.0590 | 34% |
| Cs–O | 3.121 | 1 | 0.0073 | 0.0115 | 0.0197 | 0.0284 | 0.0419 | 0.0555 | 39% |
| Cs–O | 3.121 | 1 | 0.0072 | 0.0150 | 0.0273 | 0.0401 | 0.0595 | 0.0790 | 31% |
| Cs–O | 3.133 | 1 | 0.0078 | 0.0120 | 0.0205 | 0.0296 | 0.0436 | 0.0578 | 45% |
| Cs–O | 3.135 | 1 | 0.0071 | 0.0111 | 0.0189 | 0.0273 | 0.0403 | 0.0533 | 42% |
| Cs–O | 3.136 | 1 | 0.0075 | 0.0111 | 0.0186 | 0.0268 | 0.0395 | 0.0523 | 40% |
| Cs–O | 3.137 | 1 | 0.0068 | 0.0104 | 0.0174 | 0.0251 | 0.0369 | 0.0489 | 40% |
| Cs–O | 3.141 | 1 | 0.0068 | 0.0101 | 0.0168 | 0.0241 | 0.0354 | 0.0469 | 40% |
| Cs–O | 3.152 | 1 | 0.0079 | 0.0132 | 0.0230 | 0.0334 | 0.0494 | 0.0655 | 34% |
| Cs–O | 3.154 | 1 | 0.0095 | 0.0163 | 0.0289 | 0.0423 | 0.0627 | 0.0832 | 34% |
| Cs–O | 3.155 | 1 | 0.0078 | 0.0122 | 0.0209 | 0.0302 | 0.0445 | 0.0590 | 34% |
| Cs–O | 3.159 | 1 | 0.0072 | 0.0108 | 0.0182 | 0.0263 | 0.0386 | 0.0512 | 39% |
| Cs–O | 3.162 | 1 | 0.0087 | 0.0144 | 0.0252 | 0.0366 | 0.0542 | 0.0719 | 26% |
| Cs–O | 3.167 | 1 | 0.0086 | 0.0148 | 0.0261 | 0.0381 | 0.0563 | 0.0747 | 38% |
| Cs–O | 3.169 | 1 | 0.0070 | 0.0114 | 0.0196 | 0.0284 | 0.0418 | 0.0554 | 39% |
| Cs–O | 3.172 | 1 | 0.0075 | 0.0127 | 0.0221 | 0.0320 | 0.0473 | 0.0627 | 33% |
| Cs–O | 3.173 | 1 | 0.0085 | 0.0156 | 0.0278 | 0.0406 | 0.0602 | 0.0799 | 36% |
| Cs–O | 3.183 | 1 | 0.0083 | 0.0145 | 0.0256 | 0.0373 | 0.0552 | 0.0733 | 30% |
| Cs–O | 3.188 | 1 | 0.0070 | 0.0116 | 0.0198 | 0.0286 | 0.0422 | 0.0559 | 36% |
| Cs–O | 3.192 | 1 | 0.0085 | 0.0148 | 0.0261 | 0.0380 | 0.0562 | 0.0746 | 43% |
| Cs–O | 3.196 | 1 | 0.0083 | 0.0140 | 0.0245 | 0.0357 | 0.0528 | 0.0700 | 21% |
| Cs–O | 3.202 | 1 | 0.0087 | 0.0154 | 0.0272 | 0.0397 | 0.0588 | 0.0781 | 29% |
| Cs–O | 3.210 | 1 | 0.0085 | 0.0151 | 0.0267 | 0.0389 | 0.0576 | 0.0765 | 25% |
| Cs–O | 3.212 | 1 | 0.0085 | 0.0142 | 0.0248 | 0.0361 | 0.0534 | 0.0709 | 23% |
| Cs–O | 3.214 | 1 | 0.0071 | 0.0135 | 0.0241 | 0.0352 | 0.0520 | 0.0690 | 23% |
| Cs–O | 3.218 | 1 | 0.0089 | 0.0160 | 0.0283 | 0.0414 | 0.0613 | 0.0814 | 29% |
| Cs–O | 3.221 | 1 | 0.0081 | 0.0143 | 0.0252 | 0.0367 | 0.0544 | 0.0721 | 21% |
| Cs–O | 3.224 | 1 | 0.0078 | 0.0131 | 0.0228 | 0.0331 | 0.0490 | 0.0649 | 22% |
| Cs–O | 3.226 | 1 | 0.0078 | 0.0129 | 0.0222 | 0.0323 | 0.0476 | 0.0631 | 26% |
| Cs–O | 3.226 | 1 | 0.0081 | 0.0132 | 0.0228 | 0.0330 | 0.0488 | 0.0647 | 30% |
| Cs–O | 3.234 | 1 | 0.0076 | 0.0130 | 0.0226 | 0.0328 | 0.0484 | 0.0642 | 28% |
| Cs–O | 3.250 | 1 | 0.0105 | 0.0205 | 0.0373 | 0.0549 | 0.0815 | 0.1083 | 16% |
| Cs–O | 3.253 | 1 | 0.0091 | 0.0164 | 0.0292 | 0.0427 | 0.0633 | 0.0841 | 18% |
| Cs–O | 3.257 | 1 | 0.0076 | 0.0126 | 0.0219 | 0.0318 | 0.0469 | 0.0622 | 29% |
| Cs–O | 3.265 | 1 | 0.0080 | 0.0127 | 0.0218 | 0.0316 | 0.0467 | 0.0618 | 29% |
| Cs–O | 3.272 | 1 | 0.0085 | 0.0144 | 0.0252 | 0.0366 | 0.0542 | 0.0719 | 20% |
| Cs–O | 3.274 | 1 | 0.0097 | 0.0191 | 0.0346 | 0.0508 | 0.0755 | 0.1003 | 13% |
| Cs–O | 3.274 | 1 | 0.0089 | 0.0161 | 0.0287 | 0.0420 | 0.0622 | 0.0826 | 27% |
| Cs–O | 3.279 | 1 | 0.0091 | 0.0163 | 0.0291 | 0.0425 | 0.0630 | 0.0837 | 19% |
| Cs–O | 3.294 | 1 | 0.0078 | 0.0130 | 0.0224 | 0.0326 | 0.0481 | 0.0638 | 26% |
| Cs–O | 3.299 | 1 | 0.0097 | 0.0187 | 0.0337 | 0.0495 | 0.0734 | 0.0976 | 5% |
| Cs–O | 3.303 | 1 | 0.0124 | 0.0348 | 0.0665 | 0.0987 | 0.1473 | 0.1961 | 3% |
| Cs–O | 3.318 | 1 | 0.0093 | 0.0165 | 0.0293 | 0.0428 | 0.0634 | 0.0842 | 19% |
| Cs–O | 3.330 | 1 | 0.0102 | 0.0188 | 0.0340 | 0.0498 | 0.0740 | 0.0983 | 14% |
| Cs–O | 3.331 | 1 | 0.0080 | 0.0134 | 0.0234 | 0.0339 | 0.0501 | 0.0665 | 23% |
| Cs–O | 3.337 | 1 | 0.0105 | 0.0218 | 0.0399 | 0.0588 | 0.0874 | 0.1162 | 19% |
| Cs–O | 3.374 | 1 | 0.0074 | 0.0194 | 0.0365 | 0.0539 | 0.0802 | 0.1066 | −2% |
| Cs–O | 3.377 | 1 | 0.0088 | 0.0158 | 0.0280 | 0.0409 | 0.0607 | 0.0805 | 14% |
| Cs–O | 3.385 | 1 | 0.0121 | 0.0265 | 0.0492 | 0.0727 | 0.1082 | 0.1439 | −4% |
| Cs–O | 3.393 | 1 | 0.0106 | 0.0300 | 0.0572 | 0.0848 | 0.1266 | 0.1684 | −1% |
| Cs–O | 3.396 | 1 | 0.0099 | 0.0195 | 0.0354 | 0.0521 | 0.0773 | 0.1027 | 8% |
| Cs–O | 3.439 | 1 | 0.0099 | 0.0190 | 0.0343 | 0.0504 | 0.0748 | 0.0994 | 4% |
| Cs–O | 3.476 | 1 | 0.0093 | 0.0184 | 0.0333 | 0.0489 | 0.0726 | 0.0964 | 12% |
| Cs–O | 3.481 | 1 | 0.0099 | 0.0199 | 0.0362 | 0.0532 | 0.0791 | 0.1051 | 7% |
| Cs–O | 3.519 | 1 | 0.0118 | 0.0335 | 0.0642 | 0.0954 | 0.1424 | 0.1895 | −10% |
| Cs–O | 3.524 | 1 | 0.0105 | 0.0222 | 0.0408 | 0.0600 | 0.0893 | 0.1187 | 4% |
| Cs–O | 3.533 | 1 | 0.0093 | 0.0179 | 0.0322 | 0.0471 | 0.0700 | 0.0929 | 7% |
| Cs–O | 3.553 | 1 | 0.0104 | 0.0212 | 0.0388 | 0.0570 | 0.0848 | 0.1127 | −2% |
| Cs–O | 3.563 | 1 | 0.0101 | 0.0213 | 0.0390 | 0.0574 | 0.0854 | 0.1135 | 0% |
| Cs–O | 3.564 | 1 | 0.0117 | 0.0268 | 0.0500 | 0.0738 | 0.1100 | 0.1463 | −15% |
| Cs–O | 3.572 | 1 | 0.0096 | 0.0191 | 0.0347 | 0.0510 | 0.0757 | 0.1006 | 11% |
| Cs–O | 3.592 | 1 | 0.0115 | 0.0260 | 0.0485 | 0.0716 | 0.1066 | 0.1418 | −13% |
| Cs–O | 3.598 | 1 | 0.0117 | 0.0313 | 0.0594 | 0.0880 | 0.1313 | 0.1747 | 3% |
| Cs–O | 3.606 | 1 | 0.0104 | 0.0226 | 0.0419 | 0.0618 | 0.0920 | 0.1223 | 9% |
| Cs–O | 3.622 | 1 | 0.0108 | 0.0235 | 0.0433 | 0.0638 | 0.0949 | 0.1262 | 0% |
| Cs–O | 3.623 | 1 | 0.0102 | 0.0199 | 0.0360 | 0.0529 | 0.0786 | 0.1045 | 4% |
| Cs–Na | 3.247 | 1 | 0.0048 | 0.0070 | 0.0115 | 0.0164 | 0.0241 | 0.0318 | 50% |
| Cs–Na | 3.353 | 1 | 0.0053 | 0.0080 | 0.0133 | 0.0191 | 0.0281 | 0.0372 | 48% |
| Cs–Na | 3.426 | 1 | 0.0053 | 0.0083 | 0.0140 | 0.0202 | 0.0297 | 0.0393 | 55% |
| Cs–Na | 3.444 | 1 | 0.0055 | 0.0085 | 0.0143 | 0.0206 | 0.0304 | 0.0403 | 49% |
| Cs–Na | 3.457 | 1 | 0.0057 | 0.0098 | 0.0169 | 0.0245 | 0.0362 | 0.0480 | 36% |
| Cs–Na | 3.462 | 1 | 0.0062 | 0.0110 | 0.0193 | 0.0281 | 0.0416 | 0.0551 | 56% |
| Cs–Na | 3.474 | 1 | 0.0056 | 0.0088 | 0.0149 | 0.0215 | 0.0317 | 0.0419 | 55% |
| Cs–Na | 3.483 | 1 | 0.0062 | 0.0101 | 0.0176 | 0.0255 | 0.0377 | 0.0500 | 46% |
| Cs–Na | 3.535 | 1 | 0.0064 | 0.0121 | 0.0215 | 0.0314 | 0.0466 | 0.0618 | 39% |
| Cs–Na | 3.539 | 1 | 0.0070 | 0.0138 | 0.0249 | 0.0366 | 0.0543 | 0.0721 | 45% |
| Cs–Na | 3.646 | 1 | 0.0072 | 0.0156 | 0.0285 | 0.0420 | 0.0624 | 0.0829 | 38% |

Where a shell is narrow, a measurement sees its thermal σ² and the static variance of its lengths added together. By kind, and split at any gap of over 0.2 Å, these are:

| Pair | Contacts in the primitive cell | Mean length (Å) | Static variance (Å²) | Thermal σ² at 20 K (Å²) | At 300 K | Range of lengths (Å) | Range of σ² at 300 K |
| --- | --- | --- | --- | --- | --- | --- | --- |
| Na–O | 13 | 2.334 | 0.0048 | 0.0064 | 0.0152 | 2.255 to 2.519 | 0.0095 to 0.0331 |
| P–O | 4 | 1.550 | 0.0000 | 0.0016 | 0.0017 | 1.546 to 1.554 | 0.0016 to 0.0017 |
| V–O | 8 | 1.724 | 0.0001 | 0.0017 | 0.0019 | 1.712 to 1.738 | 0.0018 to 0.0019 |
| As–O | 4 | 1.693 | 0.0000 | 0.0016 | 0.0017 | 1.687 to 1.703 | 0.0016 to 0.0017 |
| Nb–O | 8 | 1.850 | 0.0000 | 0.0016 | 0.0018 | 1.841 to 1.858 | 0.0018 to 0.0018 |
| Cs–O | 106 | 3.181 | 0.0411 | 0.0078 | 0.0362 | 2.795 to 3.623 | 0.0119 to 0.0987 |
| Cs–Na | 11 | 3.461 | 0.0096 | 0.0059 | 0.0260 | 3.247 to 3.646 | 0.0164 to 0.0420 |

#### Pair distribution

Every pair within 13.5 Å adds a Gaussian of variance σ² at its distance. With ρᵢⱼ(r) the pairs of two elements per Å and per atom, each counted from both of its atoms, ρ the atoms per Å³ and w an element's weight, G(r) = Σ wᵢ·wⱼ·ρᵢⱼ(r)/(⟨w⟩²·r) − 4πr·ρ. Here ρ = 1/21.220. For X-rays w is taken as the atomic number, and for neutrons it is the natural element's scattering length in pymatgen's table. That length is negative for V, whose pairs with the other elements give negative peaks. At 300 K, in 1/Å²:

| r (Å) | X-rays | neutrons |
| --- | --- | --- |
| 1.20 | −0.71 | −0.71 |
| 1.30 | −0.77 | −0.77 |
| 1.40 | −0.83 | −0.83 |
| 1.50 | −0.79 | −0.34 |
| 1.60 | −0.82 | −0.35 |
| 1.70 | −0.19 | 0.13 |
| 1.80 | −0.51 | 0.20 |
| 1.90 | −0.71 | 0.06 |
| 2.00 | −1.18 | −1.16 |
| 2.10 | −1.22 | −1.12 |
| 2.20 | −1.23 | −0.93 |
| 2.30 | −1.26 | −0.83 |
| 2.40 | −1.34 | −0.93 |
| 2.50 | −1.38 | −0.61 |
| 2.60 | −1.42 | −0.89 |
| 2.70 | −1.26 | −0.31 |
| 2.80 | −0.84 | 1.02 |
| 2.90 | −0.46 | 1.25 |
| 3.00 | −0.23 | 1.59 |
| 3.10 | −0.26 | 1.25 |
| 3.20 | −0.45 | 0.54 |
| 3.30 | −0.62 | 0.11 |
| 3.40 | −0.60 | −0.16 |
| 3.50 | −0.03 | −0.23 |
| 3.60 | 1.32 | −0.03 |
| 3.70 | 2.90 | 0.28 |
| 3.80 | 3.59 | 0.41 |
| 3.90 | 3.28 | 0.27 |
| 4.00 | 2.55 | 0.01 |
| 4.10 | 1.76 | −0.29 |
| 4.20 | 1.12 | −0.53 |
| 4.30 | 0.72 | −0.64 |
| 4.40 | 0.54 | −0.61 |
| 4.50 | 0.38 | −0.50 |
| 4.60 | 0.18 | −0.32 |
| 4.70 | −0.09 | −0.10 |
| 4.80 | −0.46 | 0.12 |
| 4.90 | −0.88 | 0.28 |
| 5.00 | −1.23 | 0.33 |
| 5.10 | −1.48 | 0.22 |
| 5.20 | −1.65 | −0.01 |
| 5.30 | −1.71 | −0.22 |
| 5.40 | −1.68 | −0.31 |
| 5.50 | −1.61 | −0.30 |
| 5.60 | −1.53 | −0.27 |
| 5.70 | −1.43 | −0.26 |
| 5.80 | −1.21 | −0.24 |
| 5.90 | −0.83 | −0.17 |
| 6.00 | −0.34 | −0.04 |
| 6.10 | 0.10 | 0.11 |
| 6.20 | 0.39 | 0.27 |
| 6.30 | 0.53 | 0.40 |
| 6.40 | 0.56 | 0.47 |
| 6.50 | 0.50 | 0.43 |
| 6.60 | 0.38 | 0.30 |
| 6.70 | 0.31 | 0.21 |
| 6.80 | 0.37 | 0.18 |
| 6.90 | 0.55 | 0.18 |
| 7.00 | 0.86 | 0.18 |
| 7.10 | 1.31 | 0.22 |
| 7.20 | 1.88 | 0.32 |
| 7.30 | 2.48 | 0.48 |
| 7.40 | 2.90 | 0.63 |
| 7.50 | 2.86 | 0.67 |
| 7.60 | 2.24 | 0.51 |
| 7.70 | 1.19 | 0.21 |
| 7.80 | 0.05 | −0.11 |
| 7.90 | −0.92 | −0.34 |
| 8.00 | −1.60 | −0.50 |

#### Kinetic energies and isotopes

An atom's kinetic energy K is half of its share of every mode's energy, and its mean force constant is its mass times its mean square angular frequency. K exceeds the classical 3kT/2 by an amount that, when hot, goes as the force constant over the mass, so among one element's sites the stiffest draws the heavy isotopes most. Modes too soft to count elsewhere are given their classical energy here. For a nominal isotope one unit heavier than the element's mean mass m, whether or not it has one, ln β = (K/kT − 3/2)/(m + 1), to first order in the mass. For the first site below at 300 K that is (57.327/25.852 − 1.5)/(16.00 + 1) = 42.21×10⁻³. Between two phases at equilibrium the difference of their 1000 ln β is the vibrational part of the fractionation, per thousand. In the heaviest elements the nucleus's size matters more.

| Element | Atoms | Nearest neighbour (Å) | K at 20 K (meV) | K at 300 K | K at 600 K | Force constant (N/m) | 1000 ln β at 300 K | At 600 K |
| --- | --- | --- | --- | --- | --- | --- | --- | --- |
| O | 1 | 1.548 | 41.784 | 57.327 | 88.332 | 292 | 42.21 | 12.26 |
| O | 1 | 1.845 | 34.599 | 51.905 | 84.894 | 195 | 29.87 | 8.35 |
| O | 1 | 1.848 | 33.370 | 51.566 | 84.723 | 190 | 29.10 | 8.15 |
| O | 1 | 1.738 | 33.493 | 51.462 | 84.655 | 189 | 28.86 | 8.08 |
| O | 1 | 1.550 | 42.266 | 57.437 | 88.371 | 293 | 42.46 | 12.31 |
| O | 1 | 1.689 | 37.634 | 53.987 | 86.144 | 229 | 34.61 | 9.77 |
| O | 1 | 1.858 | 33.128 | 51.488 | 84.682 | 189 | 28.92 | 8.11 |
| O | 1 | 1.554 | 40.247 | 56.797 | 88.034 | 284 | 41.00 | 11.92 |
| O | 1 | 1.712 | 34.437 | 52.171 | 85.115 | 202 | 30.48 | 8.60 |
| O | 1 | 1.852 | 34.621 | 52.044 | 84.986 | 197 | 30.19 | 8.45 |
| O | 1 | 1.847 | 35.424 | 52.546 | 85.295 | 206 | 31.33 | 8.80 |
| O | 1 | 1.546 | 41.151 | 57.272 | 88.335 | 293 | 42.08 | 12.26 |
| O | 1 | 1.737 | 33.770 | 51.601 | 84.737 | 191 | 29.18 | 8.17 |
| O | 1 | 1.851 | 33.538 | 51.416 | 84.616 | 187 | 28.76 | 8.03 |
| O | 1 | 1.857 | 33.845 | 51.629 | 84.741 | 191 | 29.24 | 8.17 |
| O | 1 | 1.725 | 36.260 | 52.698 | 85.344 | 207 | 31.68 | 8.86 |
| O | 1 | 1.719 | 34.661 | 52.024 | 84.991 | 198 | 30.14 | 8.46 |
| O | 1 | 1.703 | 36.368 | 53.466 | 85.833 | 220 | 33.42 | 9.42 |
| O | 1 | 1.687 | 36.615 | 53.824 | 86.087 | 228 | 34.24 | 9.71 |
| O | 1 | 1.718 | 34.995 | 52.564 | 85.342 | 208 | 31.37 | 8.86 |
| O | 1 | 1.722 | 34.359 | 52.136 | 85.084 | 201 | 30.40 | 8.56 |
| O | 1 | 1.841 | 33.929 | 51.814 | 84.880 | 195 | 29.66 | 8.33 |
| O | 1 | 1.692 | 39.041 | 54.547 | 86.437 | 237 | 35.88 | 10.10 |
| O | 1 | 1.717 | 36.063 | 52.633 | 85.334 | 207 | 31.53 | 8.85 |
| Na | 1 | 2.269 | 18.641 | 41.917 | 79.151 | 58 | 5.06 | 1.29 |
| Na | 1 | 2.279 | 18.085 | 41.796 | 79.090 | 56 | 4.87 | 1.24 |
| Na | 1 | 2.255 | 19.332 | 42.156 | 79.275 | 63 | 5.45 | 1.39 |
| P | 1 | 1.546 | 58.215 | 69.582 | 96.026 | 983 | 37.27 | 11.17 |
| V | 1 | 1.712 | 38.111 | 55.060 | 86.823 | 789 | 12.13 | 3.45 |
| V | 1 | 1.717 | 38.143 | 55.030 | 86.796 | 786 | 12.10 | 3.44 |
| As | 1 | 1.687 | 30.254 | 50.410 | 84.108 | 817 | 5.93 | 1.67 |
| Nb | 1 | 1.845 | 25.456 | 47.712 | 82.527 | 764 | 3.68 | 1.02 |
| Nb | 1 | 1.841 | 25.627 | 47.779 | 82.573 | 772 | 3.71 | 1.03 |
| Cs | 1 | 3.043 | 5.893 | 39.094 | 77.715 | 34 | 0.09 | 0.02 |
| Cs | 1 | 2.795 | 7.604 | 39.367 | 77.853 | 63 | 0.17 | 0.04 |
| Cs | 1 | 2.941 | 6.418 | 39.169 | 77.753 | 41 | 0.11 | 0.03 |
| Cs | 1 | 2.843 | 6.822 | 39.224 | 77.780 | 47 | 0.13 | 0.03 |
| Cs | 1 | 2.999 | 6.672 | 39.195 | 77.766 | 44 | 0.12 | 0.03 |
| Cs | 1 | 2.994 | 6.605 | 39.193 | 77.765 | 44 | 0.12 | 0.03 |
| Cs | 1 | 2.866 | 7.382 | 39.343 | 77.840 | 60 | 0.16 | 0.04 |
| Cs | 1 | 3.051 | 5.193 | 39.031 | 77.683 | 27 | 0.07 | 0.02 |
| Cs | 1 | 2.910 | 5.986 | 39.120 | 77.728 | 36 | 0.10 | 0.02 |
| Cs | 1 | 3.068 | 5.884 | 39.093 | 77.714 | 33 | 0.09 | 0.02 |
| Cs | 1 | 2.991 | 5.955 | 39.106 | 77.721 | 35 | 0.09 | 0.02 |
| Cs | 1 | 2.896 | 6.328 | 39.150 | 77.743 | 40 | 0.11 | 0.03 |
| Cs | 1 | 2.874 | 6.679 | 39.202 | 77.769 | 45 | 0.12 | 0.03 |
| Cs | 1 | 3.009 | 6.607 | 39.188 | 77.762 | 44 | 0.12 | 0.03 |
| Cs | 1 | 2.999 | 7.026 | 39.243 | 77.790 | 49 | 0.13 | 0.03 |

### Ordering F3-92

The phonons are the learned potential's, from a supercell of 2016 atoms and a mesh of 8×8×6 wave vectors. Distances are those of its static structure, with no thermal expansion.

#### Near contacts

Each row is a set of contacts that symmetry makes equal, in the first shell of its two elements. Two elements are listed if their shortest distance is within 1.25 times the larger of their nearest-neighbour distances. A shell ends at the widest gap in their distances that begins within 1.35 times the shortest. σ² is in Å². The last column is the share of the two atoms' separate motion at 300 K that their moving together removes.

| Pair | Length (Å) | In the primitive cell | σ² at 20 K | σ² at 100 K | σ² at 200 K | σ² at 300 K | σ² at 450 K | σ² at 600 K | Correlation |
| --- | --- | --- | --- | --- | --- | --- | --- | --- | --- |
| Na–O | 2.250 | 1 | 0.0049 | 0.0055 | 0.0072 | 0.0095 | 0.0132 | 0.0170 | 64% |
| Na–O | 2.255 | 1 | 0.0056 | 0.0062 | 0.0082 | 0.0109 | 0.0153 | 0.0199 | 77% |
| Na–O | 2.268 | 1 | 0.0053 | 0.0061 | 0.0084 | 0.0113 | 0.0159 | 0.0207 | 63% |
| Na–O | 2.276 | 1 | 0.0055 | 0.0062 | 0.0085 | 0.0113 | 0.0159 | 0.0206 | 69% |
| Na–O | 2.278 | 1 | 0.0056 | 0.0063 | 0.0085 | 0.0113 | 0.0159 | 0.0207 | 68% |
| Na–O | 2.283 | 1 | 0.0055 | 0.0063 | 0.0086 | 0.0115 | 0.0162 | 0.0210 | 65% |
| Na–O | 2.288 | 1 | 0.0057 | 0.0064 | 0.0085 | 0.0113 | 0.0159 | 0.0207 | 67% |
| Na–O | 2.351 | 1 | 0.0065 | 0.0080 | 0.0118 | 0.0162 | 0.0233 | 0.0306 | 54% |
| Na–O | 2.355 | 1 | 0.0065 | 0.0081 | 0.0120 | 0.0166 | 0.0239 | 0.0313 | 52% |
| Na–O | 2.369 | 1 | 0.0067 | 0.0083 | 0.0125 | 0.0173 | 0.0249 | 0.0327 | 56% |
| Na–O | 2.385 | 1 | 0.0066 | 0.0085 | 0.0128 | 0.0177 | 0.0255 | 0.0335 | 48% |
| Na–O | 2.386 | 1 | 0.0077 | 0.0094 | 0.0139 | 0.0192 | 0.0277 | 0.0364 | 56% |
| Na–O | 2.571 | 1 | 0.0121 | 0.0198 | 0.0342 | 0.0497 | 0.0734 | 0.0973 | 28% |
| P–O | 1.546 | 1 | 0.0016 | 0.0016 | 0.0016 | 0.0017 | 0.0018 | 0.0020 | 93% |
| P–O | 1.552 | 1 | 0.0016 | 0.0016 | 0.0016 | 0.0017 | 0.0018 | 0.0020 | 94% |
| P–O | 1.552 | 1 | 0.0016 | 0.0016 | 0.0016 | 0.0017 | 0.0018 | 0.0020 | 94% |
| P–O | 1.556 | 1 | 0.0016 | 0.0016 | 0.0017 | 0.0017 | 0.0018 | 0.0020 | 92% |
| V–O | 1.710 | 1 | 0.0017 | 0.0017 | 0.0017 | 0.0018 | 0.0020 | 0.0024 | 93% |
| V–O | 1.715 | 1 | 0.0017 | 0.0017 | 0.0018 | 0.0018 | 0.0021 | 0.0024 | 92% |
| V–O | 1.717 | 1 | 0.0017 | 0.0017 | 0.0018 | 0.0018 | 0.0021 | 0.0024 | 93% |
| V–O | 1.717 | 1 | 0.0017 | 0.0017 | 0.0018 | 0.0018 | 0.0021 | 0.0024 | 93% |
| V–O | 1.719 | 1 | 0.0017 | 0.0018 | 0.0018 | 0.0019 | 0.0021 | 0.0024 | 92% |
| V–O | 1.724 | 1 | 0.0017 | 0.0017 | 0.0018 | 0.0019 | 0.0021 | 0.0024 | 93% |
| V–O | 1.734 | 1 | 0.0018 | 0.0018 | 0.0018 | 0.0019 | 0.0022 | 0.0025 | 92% |
| V–O | 1.737 | 1 | 0.0018 | 0.0018 | 0.0018 | 0.0019 | 0.0022 | 0.0026 | 91% |
| As–O | 1.688 | 1 | 0.0016 | 0.0016 | 0.0016 | 0.0016 | 0.0018 | 0.0021 | 94% |
| As–O | 1.690 | 1 | 0.0016 | 0.0016 | 0.0016 | 0.0016 | 0.0018 | 0.0021 | 94% |
| As–O | 1.691 | 1 | 0.0016 | 0.0016 | 0.0016 | 0.0017 | 0.0019 | 0.0021 | 93% |
| As–O | 1.702 | 1 | 0.0016 | 0.0016 | 0.0016 | 0.0017 | 0.0019 | 0.0022 | 94% |
| Nb–O | 1.842 | 1 | 0.0016 | 0.0016 | 0.0017 | 0.0018 | 0.0020 | 0.0024 | 92% |
| Nb–O | 1.843 | 1 | 0.0016 | 0.0017 | 0.0017 | 0.0018 | 0.0021 | 0.0024 | 94% |
| Nb–O | 1.845 | 1 | 0.0016 | 0.0016 | 0.0017 | 0.0018 | 0.0020 | 0.0023 | 93% |
| Nb–O | 1.850 | 1 | 0.0016 | 0.0016 | 0.0017 | 0.0018 | 0.0020 | 0.0024 | 93% |
| Nb–O | 1.851 | 1 | 0.0017 | 0.0017 | 0.0017 | 0.0018 | 0.0021 | 0.0024 | 93% |
| Nb–O | 1.855 | 1 | 0.0017 | 0.0017 | 0.0017 | 0.0018 | 0.0021 | 0.0025 | 93% |
| Nb–O | 1.858 | 1 | 0.0017 | 0.0017 | 0.0017 | 0.0018 | 0.0021 | 0.0025 | 93% |
| Nb–O | 1.859 | 1 | 0.0017 | 0.0017 | 0.0017 | 0.0018 | 0.0021 | 0.0025 | 92% |
| Cs–O | 2.818 | 1 | 0.0045 | 0.0057 | 0.0086 | 0.0120 | 0.0173 | 0.0227 | 77% |
| Cs–O | 2.820 | 1 | 0.0047 | 0.0061 | 0.0096 | 0.0134 | 0.0194 | 0.0255 | 73% |
| Cs–O | 2.856 | 1 | 0.0039 | 0.0060 | 0.0098 | 0.0139 | 0.0203 | 0.0267 | 59% |
| Cs–O | 2.869 | 1 | 0.0044 | 0.0071 | 0.0119 | 0.0170 | 0.0248 | 0.0327 | 57% |
| Cs–O | 2.876 | 1 | 0.0040 | 0.0068 | 0.0116 | 0.0167 | 0.0244 | 0.0321 | 55% |
| Cs–O | 2.888 | 1 | 0.0039 | 0.0063 | 0.0104 | 0.0148 | 0.0215 | 0.0283 | 54% |
| Cs–O | 2.891 | 1 | 0.0041 | 0.0063 | 0.0103 | 0.0146 | 0.0212 | 0.0279 | 56% |
| Cs–O | 2.907 | 1 | 0.0054 | 0.0074 | 0.0117 | 0.0166 | 0.0242 | 0.0319 | 79% |
| Cs–O | 2.908 | 1 | 0.0055 | 0.0070 | 0.0108 | 0.0151 | 0.0219 | 0.0288 | 67% |
| Cs–O | 2.927 | 1 | 0.0042 | 0.0068 | 0.0113 | 0.0162 | 0.0236 | 0.0311 | 48% |
| Cs–O | 2.931 | 1 | 0.0062 | 0.0087 | 0.0140 | 0.0199 | 0.0291 | 0.0384 | 68% |
| Cs–O | 2.937 | 1 | 0.0056 | 0.0075 | 0.0119 | 0.0168 | 0.0244 | 0.0322 | 68% |
| Cs–O | 2.939 | 1 | 0.0052 | 0.0084 | 0.0143 | 0.0205 | 0.0301 | 0.0398 | 60% |
| Cs–O | 2.949 | 1 | 0.0062 | 0.0099 | 0.0169 | 0.0243 | 0.0357 | 0.0473 | 72% |
| Cs–O | 2.957 | 1 | 0.0062 | 0.0084 | 0.0134 | 0.0190 | 0.0277 | 0.0366 | 60% |
| Cs–O | 2.969 | 1 | 0.0054 | 0.0090 | 0.0155 | 0.0224 | 0.0329 | 0.0435 | 47% |
| Cs–O | 2.970 | 1 | 0.0062 | 0.0083 | 0.0132 | 0.0187 | 0.0273 | 0.0361 | 57% |
| Cs–O | 2.980 | 1 | 0.0064 | 0.0087 | 0.0139 | 0.0197 | 0.0288 | 0.0381 | 54% |
| Cs–O | 2.981 | 1 | 0.0063 | 0.0086 | 0.0137 | 0.0195 | 0.0285 | 0.0376 | 54% |
| Cs–O | 2.983 | 1 | 0.0064 | 0.0091 | 0.0149 | 0.0214 | 0.0313 | 0.0414 | 63% |
| Cs–O | 2.996 | 1 | 0.0047 | 0.0089 | 0.0156 | 0.0225 | 0.0332 | 0.0439 | 42% |
| Cs–O | 3.008 | 1 | 0.0063 | 0.0096 | 0.0162 | 0.0233 | 0.0342 | 0.0452 | 55% |
| Cs–O | 3.014 | 1 | 0.0068 | 0.0096 | 0.0158 | 0.0226 | 0.0332 | 0.0439 | 53% |
| Cs–O | 3.019 | 1 | 0.0065 | 0.0091 | 0.0147 | 0.0210 | 0.0308 | 0.0407 | 52% |
| Cs–O | 3.022 | 1 | 0.0067 | 0.0094 | 0.0154 | 0.0220 | 0.0323 | 0.0427 | 46% |
| Cs–O | 3.026 | 1 | 0.0047 | 0.0086 | 0.0149 | 0.0215 | 0.0317 | 0.0419 | 32% |
| Cs–O | 3.034 | 1 | 0.0075 | 0.0117 | 0.0200 | 0.0289 | 0.0426 | 0.0565 | 49% |
| Cs–O | 3.041 | 1 | 0.0075 | 0.0115 | 0.0196 | 0.0283 | 0.0417 | 0.0552 | 46% |
| Cs–O | 3.042 | 1 | 0.0066 | 0.0093 | 0.0153 | 0.0219 | 0.0320 | 0.0424 | 46% |
| Cs–O | 3.043 | 1 | 0.0064 | 0.0128 | 0.0231 | 0.0337 | 0.0499 | 0.0662 | 42% |
| Cs–O | 3.045 | 1 | 0.0059 | 0.0099 | 0.0171 | 0.0247 | 0.0364 | 0.0482 | 38% |
| Cs–O | 3.046 | 1 | 0.0069 | 0.0098 | 0.0162 | 0.0232 | 0.0341 | 0.0451 | 45% |
| Cs–O | 3.048 | 1 | 0.0077 | 0.0125 | 0.0217 | 0.0314 | 0.0464 | 0.0615 | 61% |
| Cs–O | 3.054 | 1 | 0.0072 | 0.0111 | 0.0188 | 0.0272 | 0.0400 | 0.0530 | 44% |
| Cs–O | 3.068 | 1 | 0.0058 | 0.0134 | 0.0248 | 0.0363 | 0.0539 | 0.0715 | 28% |
| Cs–O | 3.070 | 1 | 0.0072 | 0.0108 | 0.0182 | 0.0262 | 0.0385 | 0.0510 | 53% |
| Cs–O | 3.073 | 1 | 0.0077 | 0.0128 | 0.0223 | 0.0323 | 0.0478 | 0.0633 | 35% |
| Cs–O | 3.078 | 1 | 0.0054 | 0.0100 | 0.0177 | 0.0256 | 0.0378 | 0.0500 | 32% |
| Cs–O | 3.099 | 1 | 0.0080 | 0.0127 | 0.0218 | 0.0316 | 0.0467 | 0.0619 | 40% |
| Cs–O | 3.099 | 1 | 0.0073 | 0.0108 | 0.0181 | 0.0261 | 0.0383 | 0.0508 | 44% |
| Cs–O | 3.103 | 1 | 0.0081 | 0.0126 | 0.0217 | 0.0314 | 0.0463 | 0.0614 | 37% |
| Cs–O | 3.104 | 1 | 0.0083 | 0.0129 | 0.0221 | 0.0321 | 0.0474 | 0.0628 | 43% |
| Cs–O | 3.107 | 1 | 0.0071 | 0.0112 | 0.0192 | 0.0277 | 0.0408 | 0.0541 | 45% |
| Cs–O | 3.116 | 1 | 0.0070 | 0.0103 | 0.0172 | 0.0247 | 0.0362 | 0.0480 | 43% |
| Cs–O | 3.126 | 1 | 0.0071 | 0.0126 | 0.0223 | 0.0324 | 0.0479 | 0.0635 | 38% |
| Cs–O | 3.140 | 1 | 0.0083 | 0.0138 | 0.0241 | 0.0350 | 0.0518 | 0.0687 | 49% |
| Cs–O | 3.145 | 1 | 0.0080 | 0.0131 | 0.0227 | 0.0330 | 0.0487 | 0.0646 | 42% |
| Cs–O | 3.146 | 1 | 0.0077 | 0.0117 | 0.0198 | 0.0286 | 0.0422 | 0.0559 | 40% |
| Cs–O | 3.150 | 1 | 0.0074 | 0.0120 | 0.0205 | 0.0297 | 0.0439 | 0.0581 | 34% |
| Cs–O | 3.158 | 1 | 0.0075 | 0.0117 | 0.0198 | 0.0286 | 0.0421 | 0.0558 | 39% |
| Cs–O | 3.159 | 1 | 0.0074 | 0.0129 | 0.0226 | 0.0328 | 0.0485 | 0.0643 | 42% |
| Cs–O | 3.163 | 1 | 0.0080 | 0.0131 | 0.0227 | 0.0330 | 0.0488 | 0.0646 | 33% |
| Cs–O | 3.180 | 1 | 0.0075 | 0.0118 | 0.0200 | 0.0289 | 0.0426 | 0.0565 | 35% |
| Cs–O | 3.182 | 1 | 0.0092 | 0.0169 | 0.0302 | 0.0442 | 0.0655 | 0.0870 | 23% |
| Cs–O | 3.183 | 1 | 0.0083 | 0.0142 | 0.0248 | 0.0361 | 0.0534 | 0.0708 | 42% |
| Cs–O | 3.183 | 1 | 0.0072 | 0.0113 | 0.0191 | 0.0275 | 0.0405 | 0.0536 | 37% |
| Cs–O | 3.193 | 1 | 0.0083 | 0.0138 | 0.0240 | 0.0349 | 0.0515 | 0.0683 | 25% |
| Cs–O | 3.196 | 1 | 0.0076 | 0.0128 | 0.0223 | 0.0324 | 0.0479 | 0.0636 | 32% |
| Cs–O | 3.196 | 1 | 0.0084 | 0.0145 | 0.0257 | 0.0374 | 0.0554 | 0.0735 | 39% |
| Cs–O | 3.204 | 1 | 0.0077 | 0.0126 | 0.0218 | 0.0316 | 0.0467 | 0.0619 | 27% |
| Cs–O | 3.204 | 1 | 0.0083 | 0.0146 | 0.0257 | 0.0375 | 0.0555 | 0.0737 | 36% |
| Cs–O | 3.207 | 1 | 0.0078 | 0.0136 | 0.0238 | 0.0346 | 0.0512 | 0.0679 | 35% |
| Cs–O | 3.210 | 1 | 0.0092 | 0.0169 | 0.0302 | 0.0442 | 0.0656 | 0.0871 | 26% |
| Cs–O | 3.210 | 1 | 0.0088 | 0.0160 | 0.0284 | 0.0416 | 0.0616 | 0.0818 | 24% |
| Cs–O | 3.215 | 1 | 0.0089 | 0.0155 | 0.0274 | 0.0399 | 0.0591 | 0.0785 | 21% |
| Cs–O | 3.217 | 1 | 0.0080 | 0.0138 | 0.0241 | 0.0351 | 0.0519 | 0.0688 | 20% |
| Cs–O | 3.218 | 1 | 0.0071 | 0.0140 | 0.0253 | 0.0370 | 0.0547 | 0.0726 | 23% |
| Cs–O | 3.223 | 1 | 0.0078 | 0.0158 | 0.0287 | 0.0420 | 0.0623 | 0.0827 | 16% |
| Cs–O | 3.226 | 1 | 0.0082 | 0.0139 | 0.0243 | 0.0354 | 0.0524 | 0.0694 | 32% |
| Cs–O | 3.227 | 1 | 0.0073 | 0.0110 | 0.0185 | 0.0266 | 0.0392 | 0.0519 | 35% |
| Cs–O | 3.232 | 1 | 0.0077 | 0.0135 | 0.0236 | 0.0343 | 0.0507 | 0.0672 | 34% |
| Cs–O | 3.242 | 1 | 0.0079 | 0.0141 | 0.0247 | 0.0359 | 0.0531 | 0.0704 | 24% |
| Cs–O | 3.248 | 1 | 0.0090 | 0.0174 | 0.0314 | 0.0460 | 0.0683 | 0.0907 | 17% |
| Cs–O | 3.249 | 1 | 0.0089 | 0.0151 | 0.0265 | 0.0386 | 0.0571 | 0.0758 | 24% |
| Cs–O | 3.250 | 1 | 0.0104 | 0.0232 | 0.0431 | 0.0636 | 0.0947 | 0.1259 | 26% |
| Cs–O | 3.253 | 1 | 0.0090 | 0.0158 | 0.0279 | 0.0408 | 0.0604 | 0.0801 | 22% |
| Cs–O | 3.263 | 1 | 0.0077 | 0.0126 | 0.0216 | 0.0313 | 0.0462 | 0.0613 | 26% |
| Cs–O | 3.267 | 1 | 0.0089 | 0.0160 | 0.0283 | 0.0414 | 0.0613 | 0.0814 | 15% |
| Cs–O | 3.275 | 1 | 0.0087 | 0.0153 | 0.0270 | 0.0394 | 0.0583 | 0.0774 | 22% |
| Cs–O | 3.279 | 1 | 0.0093 | 0.0172 | 0.0308 | 0.0451 | 0.0668 | 0.0887 | 10% |
| Cs–O | 3.309 | 1 | 0.0082 | 0.0144 | 0.0252 | 0.0367 | 0.0542 | 0.0719 | 21% |
| Cs–O | 3.320 | 1 | 0.0110 | 0.0233 | 0.0429 | 0.0632 | 0.0941 | 0.1251 | 4% |
| Cs–O | 3.322 | 1 | 0.0078 | 0.0135 | 0.0236 | 0.0342 | 0.0506 | 0.0671 | 26% |
| Cs–O | 3.342 | 1 | 0.0108 | 0.0213 | 0.0389 | 0.0572 | 0.0850 | 0.1129 | 16% |
| Cs–O | 3.345 | 1 | 0.0089 | 0.0162 | 0.0288 | 0.0421 | 0.0624 | 0.0828 | 17% |
| Cs–O | 3.348 | 1 | 0.0142 | 0.0422 | 0.0813 | 0.1209 | 0.1807 | 0.2405 | −3% |
| Cs–O | 3.361 | 1 | 0.0099 | 0.0201 | 0.0366 | 0.0538 | 0.0799 | 0.1062 | 14% |
| Cs–O | 3.382 | 1 | 0.0100 | 0.0225 | 0.0414 | 0.0610 | 0.0908 | 0.1207 | 9% |
| Cs–O | 3.387 | 1 | 0.0118 | 0.0271 | 0.0505 | 0.0747 | 0.1113 | 0.1480 | 13% |
| Cs–O | 3.451 | 1 | 0.0096 | 0.0182 | 0.0328 | 0.0480 | 0.0713 | 0.0947 | 7% |
| Cs–O | 3.463 | 1 | 0.0093 | 0.0184 | 0.0335 | 0.0492 | 0.0730 | 0.0970 | 13% |
| Cs–O | 3.464 | 1 | 0.0108 | 0.0309 | 0.0589 | 0.0874 | 0.1305 | 0.1736 | −3% |
| Cs–O | 3.476 | 1 | 0.0092 | 0.0177 | 0.0319 | 0.0467 | 0.0693 | 0.0920 | 11% |
| Cs–O | 3.478 | 1 | 0.0100 | 0.0209 | 0.0385 | 0.0566 | 0.0842 | 0.1119 | 2% |
| Cs–O | 3.486 | 1 | 0.0093 | 0.0190 | 0.0346 | 0.0508 | 0.0754 | 0.1002 | 11% |
| Cs–O | 3.495 | 1 | 0.0109 | 0.0238 | 0.0439 | 0.0647 | 0.0963 | 0.1280 | −1% |
| Cs–O | 3.513 | 1 | 0.0136 | 0.0359 | 0.0682 | 0.1012 | 0.1510 | 0.2010 | −17% |
| Cs–O | 3.529 | 1 | 0.0097 | 0.0214 | 0.0395 | 0.0583 | 0.0867 | 0.1152 | 4% |
| Cs–O | 3.538 | 1 | 0.0106 | 0.0226 | 0.0415 | 0.0611 | 0.0908 | 0.1207 | 2% |
| Cs–O | 3.569 | 1 | 0.0215 | 0.0716 | 0.1396 | 0.2082 | 0.3116 | 0.4151 | −33% |
| Cs–O | 3.570 | 1 | 0.0221 | 0.0725 | 0.1413 | 0.2108 | 0.3154 | 0.4201 | −41% |
| Cs–O | 3.575 | 1 | 0.0099 | 0.0219 | 0.0405 | 0.0597 | 0.0888 | 0.1180 | 2% |
| Cs–O | 3.597 | 1 | 0.0095 | 0.0194 | 0.0353 | 0.0519 | 0.0771 | 0.1025 | 13% |
| Cs–O | 3.623 | 1 | 0.0123 | 0.0297 | 0.0558 | 0.0826 | 0.1232 | 0.1639 | −17% |
| Cs–O | 3.632 | 1 | 0.0109 | 0.0220 | 0.0404 | 0.0595 | 0.0884 | 0.1175 | 7% |
| Cs–Na | 3.164 | 1 | 0.0047 | 0.0067 | 0.0107 | 0.0153 | 0.0224 | 0.0296 | 54% |
| Cs–Na | 3.300 | 1 | 0.0052 | 0.0077 | 0.0129 | 0.0185 | 0.0272 | 0.0360 | 51% |
| Cs–Na | 3.400 | 1 | 0.0053 | 0.0085 | 0.0143 | 0.0206 | 0.0304 | 0.0403 | 44% |
| Cs–Na | 3.405 | 1 | 0.0060 | 0.0104 | 0.0182 | 0.0264 | 0.0390 | 0.0518 | 56% |
| Cs–Na | 3.429 | 1 | 0.0055 | 0.0085 | 0.0143 | 0.0206 | 0.0303 | 0.0402 | 60% |
| Cs–Na | 3.449 | 1 | 0.0057 | 0.0092 | 0.0157 | 0.0228 | 0.0336 | 0.0445 | 46% |
| Cs–Na | 3.451 | 1 | 0.0057 | 0.0086 | 0.0145 | 0.0209 | 0.0308 | 0.0408 | 54% |
| Cs–Na | 3.510 | 1 | 0.0070 | 0.0151 | 0.0275 | 0.0404 | 0.0600 | 0.0798 | 43% |
| Cs–Na | 3.525 | 1 | 0.0071 | 0.0151 | 0.0274 | 0.0403 | 0.0599 | 0.0796 | 45% |
| Cs–Na | 3.553 | 1 | 0.0060 | 0.0103 | 0.0180 | 0.0261 | 0.0386 | 0.0512 | 45% |
| Cs–Na | 3.610 | 1 | 0.0071 | 0.0160 | 0.0293 | 0.0431 | 0.0640 | 0.0851 | 32% |

Where a shell is narrow, a measurement sees its thermal σ² and the static variance of its lengths added together. By kind, and split at any gap of over 0.2 Å, these are:

| Pair | Contacts in the primitive cell | Mean length (Å) | Static variance (Å²) | Thermal σ² at 20 K (Å²) | At 300 K | Range of lengths (Å) | Range of σ² at 300 K |
| --- | --- | --- | --- | --- | --- | --- | --- |
| Na–O | 13 | 2.332 | 0.0071 | 0.0065 | 0.0165 | 2.250 to 2.571 | 0.0095 to 0.0497 |
| P–O | 4 | 1.552 | 0.0000 | 0.0016 | 0.0017 | 1.546 to 1.556 | 0.0017 to 0.0017 |
| V–O | 8 | 1.722 | 0.0001 | 0.0017 | 0.0019 | 1.710 to 1.737 | 0.0018 to 0.0019 |
| As–O | 4 | 1.693 | 0.0000 | 0.0016 | 0.0017 | 1.688 to 1.702 | 0.0016 to 0.0017 |
| Nb–O | 8 | 1.850 | 0.0000 | 0.0017 | 0.0018 | 1.842 to 1.859 | 0.0018 to 0.0018 |
| Cs–O | 105 | 3.178 | 0.0396 | 0.0080 | 0.0396 | 2.818 to 3.632 | 0.0120 to 0.2108 |
| Cs–Na | 11 | 3.436 | 0.0139 | 0.0059 | 0.0268 | 3.164 to 3.610 | 0.0153 to 0.0431 |

#### Pair distribution

Every pair within 13.5 Å adds a Gaussian of variance σ² at its distance. With ρᵢⱼ(r) the pairs of two elements per Å and per atom, each counted from both of its atoms, ρ the atoms per Å³ and w an element's weight, G(r) = Σ wᵢ·wⱼ·ρᵢⱼ(r)/(⟨w⟩²·r) − 4πr·ρ. Here ρ = 1/21.273. For X-rays w is taken as the atomic number, and for neutrons it is the natural element's scattering length in pymatgen's table. That length is negative for V, whose pairs with the other elements give negative peaks. At 300 K, in 1/Å²:

| r (Å) | X-rays | neutrons |
| --- | --- | --- |
| 1.20 | −0.71 | −0.71 |
| 1.30 | −0.77 | −0.77 |
| 1.40 | −0.83 | −0.83 |
| 1.50 | −0.80 | −0.37 |
| 1.60 | −0.81 | −0.32 |
| 1.70 | −0.18 | 0.13 |
| 1.80 | −0.52 | 0.19 |
| 1.90 | −0.70 | 0.07 |
| 2.00 | −1.18 | −1.16 |
| 2.10 | −1.22 | −1.11 |
| 2.20 | −1.23 | −0.90 |
| 2.30 | −1.26 | −0.83 |
| 2.40 | −1.34 | −0.97 |
| 2.50 | −1.38 | −0.64 |
| 2.60 | −1.41 | −0.84 |
| 2.70 | −1.24 | −0.25 |
| 2.80 | −0.83 | 1.00 |
| 2.90 | −0.46 | 1.22 |
| 3.00 | −0.22 | 1.58 |
| 3.10 | −0.24 | 1.26 |
| 3.20 | −0.43 | 0.56 |
| 3.30 | −0.63 | 0.09 |
| 3.40 | −0.61 | −0.20 |
| 3.50 | −0.02 | −0.25 |
| 3.60 | 1.33 | −0.03 |
| 3.70 | 2.83 | 0.28 |
| 3.80 | 3.40 | 0.37 |
| 3.90 | 3.00 | 0.23 |
| 4.00 | 2.32 | 0.00 |
| 4.10 | 1.71 | −0.24 |
| 4.20 | 1.23 | −0.42 |
| 4.30 | 0.92 | −0.50 |
| 4.40 | 0.75 | −0.50 |
| 4.50 | 0.63 | −0.42 |
| 4.60 | 0.39 | −0.30 |
| 4.70 | −0.03 | −0.13 |
| 4.80 | −0.55 | 0.03 |
| 4.90 | −1.01 | 0.17 |
| 5.00 | −1.31 | 0.23 |
| 5.10 | −1.45 | 0.18 |
| 5.20 | −1.51 | 0.07 |
| 5.30 | −1.55 | −0.06 |
| 5.40 | −1.59 | −0.17 |
| 5.50 | −1.66 | −0.27 |
| 5.60 | −1.69 | −0.36 |
| 5.70 | −1.61 | −0.40 |
| 5.80 | −1.34 | −0.37 |
| 5.90 | −0.88 | −0.25 |
| 6.00 | −0.32 | −0.08 |
| 6.10 | 0.17 | 0.09 |
| 6.20 | 0.50 | 0.26 |
| 6.30 | 0.65 | 0.41 |
| 6.40 | 0.63 | 0.46 |
| 6.50 | 0.46 | 0.38 |
| 6.60 | 0.26 | 0.26 |
| 6.70 | 0.17 | 0.19 |
| 6.80 | 0.27 | 0.20 |
| 6.90 | 0.53 | 0.25 |
| 7.00 | 0.89 | 0.30 |
| 7.10 | 1.33 | 0.33 |
| 7.20 | 1.83 | 0.39 |
| 7.30 | 2.33 | 0.48 |
| 7.40 | 2.73 | 0.57 |
| 7.50 | 2.79 | 0.58 |
| 7.60 | 2.35 | 0.45 |
| 7.70 | 1.44 | 0.20 |
| 7.80 | 0.31 | −0.12 |
| 7.90 | −0.76 | −0.38 |
| 8.00 | −1.53 | −0.53 |

#### Kinetic energies and isotopes

An atom's kinetic energy K is half of its share of every mode's energy, and its mean force constant is its mass times its mean square angular frequency. K exceeds the classical 3kT/2 by an amount that, when hot, goes as the force constant over the mass, so among one element's sites the stiffest draws the heavy isotopes most. Modes too soft to count elsewhere are given their classical energy here. For a nominal isotope one unit heavier than the element's mean mass m, whether or not it has one, ln β = (K/kT − 3/2)/(m + 1), to first order in the mass. For the first site below at 300 K that is (52.623/25.852 − 1.5)/(16.00 + 1) = 31.50×10⁻³. Between two phases at equilibrium the difference of their 1000 ln β is the vibrational part of the fractionation, per thousand. In the heaviest elements the nucleus's size matters more.

| Element | Atoms | Nearest neighbour (Å) | K at 20 K (meV) | K at 300 K | K at 600 K | Force constant (N/m) | 1000 ln β at 300 K | At 600 K |
| --- | --- | --- | --- | --- | --- | --- | --- | --- |
| O | 1 | 1.710 | 35.231 | 52.623 | 85.383 | 209 | 31.50 | 8.91 |
| O | 1 | 1.843 | 34.405 | 51.901 | 84.901 | 195 | 29.86 | 8.36 |
| O | 1 | 1.851 | 33.572 | 51.511 | 84.673 | 189 | 28.97 | 8.10 |
| O | 1 | 1.737 | 33.722 | 51.566 | 84.715 | 190 | 29.10 | 8.14 |
| O | 1 | 1.717 | 35.676 | 52.600 | 85.338 | 207 | 31.45 | 8.85 |
| O | 1 | 1.691 | 37.569 | 53.906 | 86.089 | 227 | 34.43 | 9.71 |
| O | 1 | 1.859 | 32.230 | 51.261 | 84.563 | 186 | 28.41 | 7.97 |
| O | 1 | 1.734 | 33.917 | 51.872 | 84.918 | 196 | 29.79 | 8.38 |
| O | 1 | 1.546 | 40.861 | 56.908 | 88.096 | 286 | 41.25 | 11.99 |
| O | 1 | 1.850 | 35.200 | 52.270 | 85.109 | 201 | 30.70 | 8.59 |
| O | 1 | 1.845 | 35.724 | 52.680 | 85.372 | 208 | 31.63 | 8.89 |
| O | 1 | 1.717 | 34.932 | 52.399 | 85.238 | 205 | 31.00 | 8.74 |
| O | 1 | 1.556 | 40.530 | 56.721 | 87.955 | 281 | 40.83 | 11.83 |
| O | 1 | 1.855 | 33.657 | 51.354 | 84.566 | 186 | 28.62 | 7.98 |
| O | 1 | 1.858 | 34.022 | 51.698 | 84.779 | 192 | 29.40 | 8.22 |
| O | 1 | 1.552 | 42.209 | 57.555 | 88.449 | 295 | 42.73 | 12.39 |
| O | 1 | 1.719 | 34.712 | 52.039 | 85.001 | 198 | 30.18 | 8.47 |
| O | 1 | 1.702 | 36.095 | 53.451 | 85.838 | 221 | 33.39 | 9.42 |
| O | 1 | 1.688 | 36.914 | 53.840 | 86.079 | 227 | 34.27 | 9.70 |
| O | 1 | 1.552 | 41.539 | 57.341 | 88.338 | 292 | 42.24 | 12.27 |
| O | 1 | 1.724 | 34.282 | 52.081 | 85.050 | 200 | 30.27 | 8.53 |
| O | 1 | 1.842 | 33.790 | 51.771 | 84.856 | 194 | 29.57 | 8.31 |
| O | 1 | 1.690 | 38.728 | 54.496 | 86.424 | 236 | 35.77 | 10.09 |
| O | 1 | 1.715 | 35.832 | 52.592 | 85.321 | 207 | 31.43 | 8.84 |
| Na | 1 | 2.276 | 18.911 | 42.024 | 79.207 | 61 | 5.23 | 1.33 |
| Na | 1 | 2.255 | 19.040 | 42.096 | 79.245 | 62 | 5.35 | 1.36 |
| Na | 1 | 2.250 | 18.835 | 41.997 | 79.193 | 60 | 5.19 | 1.32 |
| P | 1 | 1.546 | 57.798 | 69.363 | 95.888 | 976 | 37.00 | 11.09 |
| V | 1 | 1.710 | 38.611 | 55.266 | 86.947 | 800 | 12.28 | 3.50 |
| V | 1 | 1.715 | 38.187 | 55.054 | 86.812 | 788 | 12.12 | 3.45 |
| As | 1 | 1.688 | 30.235 | 50.395 | 84.099 | 816 | 5.92 | 1.67 |
| Nb | 1 | 1.843 | 25.299 | 47.675 | 82.504 | 760 | 3.66 | 1.02 |
| Nb | 1 | 1.842 | 25.664 | 47.801 | 82.586 | 774 | 3.72 | 1.04 |
| Cs | 1 | 3.041 | 5.802 | 39.084 | 77.710 | 32 | 0.09 | 0.02 |
| Cs | 1 | 2.820 | 7.239 | 39.324 | 77.831 | 58 | 0.16 | 0.04 |
| Cs | 1 | 2.939 | 6.074 | 39.127 | 77.731 | 37 | 0.10 | 0.03 |
| Cs | 1 | 2.869 | 6.671 | 39.199 | 77.767 | 45 | 0.12 | 0.03 |
| Cs | 1 | 2.981 | 6.524 | 39.177 | 77.756 | 42 | 0.12 | 0.03 |
| Cs | 1 | 2.980 | 6.710 | 39.208 | 77.772 | 46 | 0.12 | 0.03 |
| Cs | 1 | 2.818 | 7.286 | 39.326 | 77.832 | 58 | 0.16 | 0.04 |
| Cs | 1 | 3.048 | 5.344 | 39.052 | 77.694 | 29 | 0.08 | 0.02 |
| Cs | 1 | 2.927 | 6.042 | 39.136 | 77.736 | 38 | 0.10 | 0.03 |
| Cs | 1 | 3.034 | 5.988 | 39.109 | 77.722 | 35 | 0.10 | 0.02 |
| Cs | 1 | 2.983 | 5.838 | 39.093 | 77.714 | 33 | 0.09 | 0.02 |
| Cs | 1 | 2.876 | 6.548 | 39.180 | 77.758 | 43 | 0.12 | 0.03 |
| Cs | 1 | 2.856 | 6.754 | 39.217 | 77.777 | 47 | 0.13 | 0.03 |
| Cs | 1 | 3.014 | 6.730 | 39.206 | 77.771 | 45 | 0.12 | 0.03 |
| Cs | 1 | 3.019 | 6.816 | 39.213 | 77.774 | 46 | 0.13 | 0.03 |

### Limits

As a test, six supercells were drawn from the harmonic phonons' own distribution of displacements, with zero-point motion. This is the rms force that the harmonic constants miss in them, as a share of the whole, at the first of 100, 300 and 600 K where it passes 40%. A large share need not shift an element's mean frequency much.

| T (K) | All atoms of ordering F3-5 | O | Na | P | V | As | Nb | Cs |
| --- | --- | --- | --- | --- | --- | --- | --- | --- |
| 300 | 38% | 45% | 41% | 20% | 23% | 37% | 25% | 46% |
| 600 | 59% | 68% | 53% | 32% | 31% | 42% | 26% | 72% |

| T (K) | All atoms of ordering F3-1 | O | Na | P | V | As | Nb | Cs |
| --- | --- | --- | --- | --- | --- | --- | --- | --- |
| 300 | 36% | 44% | 32% | 26% | 22% | 24% | 23% | 43% |
| 600 | 50% | 59% | 43% | 35% | 36% | 31% | 27% | 51% |

| T (K) | All atoms of ordering F3-36 | O | Na | P | V | As | Nb | Cs |
| --- | --- | --- | --- | --- | --- | --- | --- | --- |
| 300 | 38% | 45% | 38% | 27% | 22% | 27% | 24% | 42% |
| 600 | 54% | 62% | 55% | 39% | 27% | 38% | 29% | 63% |

| T (K) | All atoms of ordering F3-92 | O | Na | V | Nb | As | P | Cs |
| --- | --- | --- | --- | --- | --- | --- | --- | --- |
| 300 | 38% | 45% | 40% | 25% | 27% | 29% | 26% | 45% |
| 600 | 61% | 69% | 48% | 31% | 32% | 34% | 30% | 77% |

The motion is harmonic, so the peaks are symmetric. These values have no error bar of their own. With the force constants interpolated between the supercell's own wave vectors, ordering F3-1 has imaginary modes down to 0.26i THz, which are left out of any sum that meets them. At q = (−3/17, 1/17, 1/17) in the conventional cell's reciprocal axes, interpolation gives 0.26i THz, and a supercell that holds that wave vector gives 0.36 THz. So that mode is an artefact of the interpolation. For these phonons DFT's structure of ordering F3-92 was relaxed afresh in the learned potential, which changed it by 0.2% in volume and up to 0.38 Å in an atom's place. The phonons are those of the result, which can differ from the search's structure too. With the force constants interpolated between the supercell's own wave vectors, ordering F3-92 has imaginary modes down to 0.39i THz, which are left out of any sum that meets them. At q = (1/6, 1/6, 0) in the conventional cell's reciprocal axes, interpolation gives 0.39i THz, and a supercell that holds that wave vector gives 0.30 THz. So that mode is an artefact of the interpolation. False softness tends to overstate the atoms' thermal motion, and makes other values that hang on the lowest modes less sure. In ordering F3-5 59% of the rms force at 600 K isn't harmonic, so its values at that temperature and above are rough. For Cs in ordering F3-5 46% of the rms force isn't harmonic at 300 K, so that element's motion is rough from there. In ordering F3-1 50% of the rms force at 600 K isn't harmonic, so its values at that temperature and above are rough. For O in ordering F3-1 44% of the rms force isn't harmonic at 300 K, so that element's motion is rough from there. In ordering F3-36 54% of the rms force at 600 K isn't harmonic, so its values at that temperature and above are rough. For O in ordering F3-36 45% of the rms force isn't harmonic at 300 K, so that element's motion is rough from there. In ordering F3-92 61% of the rms force at 600 K isn't harmonic, so its values at that temperature and above are rough. For Cs in ordering F3-92 45% of the rms force isn't harmonic at 300 K, so that element's motion is rough from there. No separate long-range electric term is added to the phonons, so the splitting of longitudinal from transverse optical modes is missing at Γ and rough near it. The Cs–O shell has no clear end, as the next distance after 3.549 Å is 3.597 Å. The list of Cs–Na contacts stops at a gap after 3.576 Å. The next, at 3.798 Å, is still a close one, so the count doesn't give the coordination number.

## Carrier masses

The bands are VASP's, in r²SCAN, with a Hubbard U where the polymorph has one.

### Carrier masses of Cs15Na3Nb2V2AsPO24 (F3)

The values are means over the orderings F3-1 (28%), F3-5 (38%) and F3-36 (27%), by the shares that they stand for at 300 K. The other 6% of the polymorph is left out, and may differ. Each is treated as a perfect crystal, so the scattering by disorder among them is left out.

### Ordering F3-1

#### The bands

The cell, in Å, is the one relaxed in r²SCAN+rVV10, with 48 atoms. Tensors below are in its Cartesian frame, directions in square brackets are the nearest short multiples of its vectors, within 8°, and k-points are fractions of its reciprocal vectors.

```
    8.8753    -0.0026     0.0015
   -4.3823     9.6846     0.0053
   -0.0060    -3.3052    11.8878
```

The density was found in r²SCAN without spin–orbit coupling, in VASP, with plane waves to 500 eV on a 3×3×3 mesh. rVV10, which serves the forces, is left out.

VASP printed these iterations, with the energy, its change and the residuals:

```
       N       E                     dE             d eps       ncg     rms          rms(c)
DAV:   1    -0.773866075212E+03   -0.77387E+03   -0.11019E+01  9180   0.145E+01    0.237E+01
DAV:   2    -0.773713797178E+03    0.15228E+00   -0.19822E+00 11550   0.109E+01    0.878E+00
DAV:   3    -0.774092601209E+03   -0.37880E+00   -0.21778E+00 11610   0.142E+01    0.689E+00
DAV:   4    -0.773478083005E+03    0.61452E+00   -0.57933E-01 11415   0.622E+00    0.162E+00
DAV:   5    -0.773490744483E+03   -0.12661E-01   -0.14346E-01 11790   0.158E+00    0.183E+00
DAV:   6    -0.773487534659E+03    0.32098E-02   -0.15806E-02 11640   0.982E-01    0.941E-01
DAV:   7    -0.773485697985E+03    0.18367E-02   -0.55507E-03  9660   0.598E-01    0.484E-01
DAV:   8    -0.773485191356E+03    0.50663E-03   -0.10458E-03  9855   0.198E-01    0.137E-01
DAV:   9    -0.773485101336E+03    0.90020E-04   -0.14411E-04  6360   0.104E-01    0.676E-02
DAV:  10    -0.773485058200E+03    0.43136E-04   -0.83879E-05  5835   0.604E-02    0.158E-02
DAV:  11    -0.773485051372E+03    0.68275E-05   -0.47591E-05  5250   0.641E-02
   1 F= -.77348505E+03 E0= -.77348505E+03  d E =-.674797E-44
```

Transport needs the bands' slopes within a few kT of each edge, which a uniform mesh smooths over where a valley is narrow. So the levels were found on a 6×6×4 mesh. No band bends sharply enough near an edge to need a finer spacing there. The mesh has 76 distinct k-points. 26 valence and 10 conduction bands come within 1.2 eV of the edges, and BoltzTraP2 fitted each by a Fourier series that reaches 103 Å in real space. The density, the levels and the fit took 4339 s on 60 CPUs (AMD EPYC).

These are the levels in eV that VASP returned at those k-points, beginning with the nearest to either edge. V1 is the highest valence level and C1 the lowest conduction level.

| k | V3 | V2 | V1 | C1 | C2 | C3 |
| --- | --- | --- | --- | --- | --- | --- |
| (0, 0.5, 0) | 2.0065 | 2.0122 | 2.0325 | 6.1422 | 6.1910 | 6.3360 |
| (0.167, 0.167, 0) | 2.0008 | 2.0098 | 2.0325 | 6.1667 | 6.1902 | 6.3459 |
| (0.167, 0.333, 0) | 2.0041 | 2.0113 | 2.0322 | 6.1551 | 6.1921 | 6.3507 |
| (0, 0.333, 0) | 2.0036 | 2.0112 | 2.0320 | 6.1480 | 6.1907 | 6.3340 |
| (0.333, 0.167, 0) | 1.9973 | 2.0118 | 2.0317 | 6.1764 | 6.1992 | 6.3771 |
| (0.5, 0, 0) | 1.9942 | 2.0120 | 2.0317 | 6.1827 | 6.2073 | 6.3890 |
| (0, 0.167, 0) | 1.9967 | 2.0092 | 2.0315 | 6.1617 | 6.1884 | 6.3272 |
| (0, 0, 0) | 1.9929 | 2.0083 | 2.0314 | 6.1716 | 6.1841 | 6.3206 |
| (0.333, 0, 0) | 1.9947 | 2.0109 | 2.0304 | 6.1806 | 6.2016 | 6.3730 |
| (0.167, 0, 0) | 1.9941 | 2.0092 | 2.0302 | 6.1758 | 6.1896 | 6.3390 |
| (0, 0.5, 0.25) | 2.0058 | 2.0120 | 2.0300 | 6.1496 | 6.1935 | 6.3361 |
| (0.167, 0.333, −0.25) | 2.0025 | 2.0113 | 2.0300 | 6.1631 | 6.1930 | 6.3512 |
| (0.167, 0.167, −0.25) | 1.9992 | 2.0097 | 2.0298 | 6.1730 | 6.1911 | 6.3476 |
| (0.167, 0.167, 0.25) | 1.9993 | 2.0092 | 2.0296 | 6.1671 | 6.1913 | 6.3509 |
| (0.333, 0.167, −0.25) | 1.9951 | 2.0112 | 2.0296 | 6.1796 | 6.2008 | 6.3795 |
| (0.167, 0.333, 0.25) | 2.0024 | 2.0113 | 2.0294 | 6.1590 | 6.1944 | 6.3514 |
| (0.5, 0, 0.25) | 1.9917 | 2.0112 | 2.0294 | 6.1820 | 6.2081 | 6.3889 |
| (0, 0.333, 0.25) | 2.0024 | 2.0108 | 2.0293 | 6.1519 | 6.1923 | 6.3368 |
| (0.167, 0.5, 0) | 2.0009 | 2.0125 | 2.0292 | 6.1528 | 6.1932 | 6.3518 |
| (0, 0.333, −0.25) | 2.0028 | 2.0113 | 2.0291 | 6.1565 | 6.1930 | 6.3339 |
| (0.333, 0.167, 0.25) | 1.9951 | 2.0112 | 2.0291 | 6.1769 | 6.1994 | 6.3784 |
| (0, 0.167, 0.25) | 1.9958 | 2.0084 | 2.0285 | 6.1624 | 6.1894 | 6.3344 |
| (0, 0.167, −0.25) | 1.9960 | 2.0090 | 2.0284 | 6.1674 | 6.1897 | 6.3299 |
| (0, 0, 0.25) | 1.9923 | 2.0074 | 2.0283 | 6.1722 | 6.1861 | 6.3290 |
| (0.333, 0, 0.25) | 1.9929 | 2.0103 | 2.0279 | 6.1801 | 6.2009 | 6.3782 |
| (0, 0.5, 0.5) | 2.0045 | 2.0120 | 2.0278 | 6.1575 | 6.1957 | 6.3363 |
| (0.333, 0, −0.25) | 1.9925 | 2.0102 | 2.0278 | 6.1804 | 6.2031 | 6.3786 |
| (0.5, 0.167, 0) | 1.9919 | 2.0125 | 2.0277 | 6.1808 | 6.2082 | 6.3899 |
| (0.167, 0.333, 0.5) | 2.0005 | 2.0113 | 2.0275 | 6.1672 | 6.1953 | 6.3521 |
| (0.167, −0.167, 0) | 1.9906 | 2.0103 | 2.0274 | 6.1697 | 6.1939 | 6.3400 |
| (0.167, 0.5, −0.25) | 1.9996 | 2.0122 | 2.0273 | 6.1584 | 6.1937 | 6.3538 |
| (0.167, 0, 0.25) | 1.9932 | 2.0082 | 2.0272 | 6.1756 | 6.1895 | 6.3471 |
| (0.167, 0, −0.25) | 1.9929 | 2.0086 | 2.0272 | 6.1763 | 6.1917 | 6.3459 |
| (0.167, 0.167, 0.5) | 1.9976 | 2.0091 | 2.0272 | 6.1732 | 6.1923 | 6.3526 |
| (0.333, 0.167, 0.5) | 1.9927 | 2.0107 | 2.0271 | 6.1803 | 6.2007 | 6.3790 |
| (0.5, 0, 0.5) | 1.9892 | 2.0103 | 2.0271 | 6.1823 | 6.2079 | 6.3862 |
| (0.333, 0.333, 0) | 1.9951 | 2.0131 | 2.0270 | 6.1715 | 6.1993 | 6.3794 |
| (0, 0.333, 0.5) | 2.0014 | 2.0109 | 2.0267 | 6.1606 | 6.1944 | 6.3368 |
| (0.167, −0.333, 0) | 1.9942 | 2.0122 | 2.0267 | 6.1596 | 6.1942 | 6.3483 |
| (0.167, 0.5, 0.25) | 1.9998 | 2.0126 | 2.0263 | 6.1591 | 6.1961 | 6.3509 |
| (0, 0.167, 0.5) | 1.9949 | 2.0081 | 2.0256 | 6.1680 | 6.1907 | 6.3371 |
| (0.5, 0.167, −0.25) | 1.9901 | 2.0119 | 2.0256 | 6.1815 | 6.2093 | 6.3863 |
| (0.333, 0, 0.5) | 1.9906 | 2.0095 | 2.0255 | 6.1807 | 6.2017 | 6.3793 |
| (0, 0, 0.5) | 1.9915 | 2.0065 | 2.0253 | 6.1729 | 6.1878 | 6.3366 |
| (0.333, 0.333, −0.25) | 1.9933 | 2.0125 | 2.0253 | 6.1753 | 6.2004 | 6.3812 |
| (0.5, 0.167, 0.25) | 1.9897 | 2.0116 | 2.0250 | 6.1808 | 6.2077 | 6.3866 |
| (0.167, 0, 0.5) | 1.9919 | 2.0077 | 2.0245 | 6.1764 | 6.1913 | 6.3535 |
| (0.167, 0.5, 0.5) | 1.9981 | 2.0122 | 2.0245 | 6.1650 | 6.1965 | 6.3531 |
| (0.167, −0.167, −0.25) | 1.9897 | 2.0095 | 2.0245 | 6.1698 | 6.1937 | 6.3493 |
| (0.167, −0.333, −0.25) | 1.9930 | 2.0116 | 2.0244 | 6.1619 | 6.1937 | 6.3537 |
| (0.167, −0.167, 0.25) | 1.9899 | 2.0097 | 2.0243 | 6.1725 | 6.1941 | 6.3449 |
| (0.333, −0.167, 0) | 1.9891 | 2.0118 | 2.0242 | 6.1783 | 6.2053 | 6.3720 |
| (0.333, 0.333, 0.25) | 1.9933 | 2.0126 | 2.0240 | 6.1747 | 6.2002 | 6.3771 |
| (0.167, −0.333, 0.25) | 1.9934 | 2.0121 | 2.0235 | 6.1651 | 6.1965 | 6.3487 |
| (0.5, 0.167, 0.5) | 1.9878 | 2.0111 | 2.0231 | 6.1817 | 6.2086 | 6.3835 |
| (0.333, 0.333, 0.5) | 1.9914 | 2.0122 | 2.0226 | 6.1781 | 6.2019 | 6.3774 |
| (0.333, −0.167, 0.25) | 1.9881 | 2.0112 | 2.0218 | 6.1791 | 6.2050 | 6.3731 |
| (0.167, −0.167, 0.5) | 1.9889 | 2.0090 | 2.0217 | 6.1727 | 6.1938 | 6.3541 |
| (0.333, −0.167, −0.25) | 1.9876 | 2.0112 | 2.0216 | 6.1780 | 6.2042 | 6.3782 |
| (0.167, −0.333, 0.5) | 1.9921 | 2.0115 | 2.0214 | 6.1676 | 6.1959 | 6.3545 |
| (0.333, 0.5, 0) | 1.9894 | 2.0138 | 2.0212 | 6.1728 | 6.1997 | 6.3785 |
| (0.333, 0.5, −0.25) | 1.9882 | 2.0128 | 2.0200 | 6.1742 | 6.2004 | 6.3790 |
| (0.5, 0.333, 0) | 1.9869 | 2.0137 | 2.0200 | 6.1796 | 6.2078 | 6.3863 |
| (0.333, −0.333, 0) | 1.9861 | 2.0139 | 2.0193 | 6.1755 | 6.2032 | 6.3750 |
| (0.333, −0.167, 0.5) | 1.9865 | 2.0106 | 2.0193 | 6.1790 | 6.2037 | 6.3757 |
| (0.5, 0.333, −0.25) | 1.9858 | 2.0127 | 2.0187 | 6.1800 | 6.2099 | 6.3813 |
| (0.333, 0.5, 0.25) | 1.9883 | 2.0133 | 2.0183 | 6.1757 | 6.2022 | 6.3749 |
| (0.333, 0.5, 0.5) | 1.9870 | 2.0122 | 2.0176 | 6.1769 | 6.2032 | 6.3741 |
| (0.333, −0.333, −0.25) | 1.9850 | 2.0132 | 2.0173 | 6.1761 | 6.2017 | 6.3770 |
| (0.5, 0.333, 0.25) | 1.9855 | 2.0132 | 2.0172 | 6.1808 | 6.2072 | 6.3825 |
| (0.333, −0.333, 0.25) | 1.9853 | 2.0136 | 2.0165 | 6.1771 | 6.2054 | 6.3717 |
| (0.5, 0.333, 0.5) | 1.9843 | 2.0120 | 2.0163 | 6.1807 | 6.2099 | 6.3778 |
| (0.5, 0.5, 0) | 1.9839 | 2.0149 | 2.0159 | 6.1806 | 6.2062 | 6.3846 |
| (0.5, 0.5, 0.25) | 1.9831 | 2.0124 | 2.0157 | 6.1805 | 6.2083 | 6.3796 |
| (0.5, 0.5, 0.5) | 1.9821 | 2.0101 | 2.0155 | 6.1802 | 6.2105 | 6.3748 |
| (0.333, −0.333, 0.5) | 1.9841 | 2.0129 | 2.0147 | 6.1775 | 6.2041 | 6.3725 |

BoltzTraP2 returned 2.0328 eV for the valence band's top and 6.1422 eV for the conduction band's bottom. Their difference is a gap of 4.109 eV, against 4.108 eV in the run that relaxed the cell, which had rVV10 and other settings. A semilocal gap is too narrow, and a hybrid functional widens it by mixing in exact exchange. In separate runs in our DFT code, the dielectric-dependent hybrid of r²SCAN made this state's gap 3.121 eV wider than r²SCAN did, so for transport the two sides were moved that much further apart. That matters only for carriers that heat excites across it, and leaves the masses as they are.

A series can swing between its points, so 36 further k-points beside the edges were calculated and kept out of the fit:

| k | V1 calculated | V1 fitted | C1 calculated | C1 fitted |
| --- | --- | --- | --- | --- |
| (−0.012, −0.007, 0.007) | 2.0314 | 2.0314 | 6.1716 | 6.1716 |
| (−0.009, 0.019, −0.039) | 2.0313 | 2.0313 | 6.1715 | 6.1715 |
| (0.032, −0.047, −0.024) | 2.0312 | 2.0312 | 6.1706 | 6.1708 |
| (0.059, 0.038, −0.102) | 2.0308 | 2.0307 | 6.1724 | 6.1720 |
| (−0.012, 0.159, 0.007) | 2.0313 | 2.0313 | 6.1623 | 6.1624 |
| (−0.009, 0.185, −0.039) | 2.0313 | 2.0313 | 6.1608 | 6.1609 |
| (0.032, 0.12, −0.024) | 2.0317 | 2.0317 | 6.1661 | 6.1662 |
| (0.059, 0.205, −0.102) | 2.0316 | 2.0316 | 6.1612 | 6.1615 |
| (−0.012, 0.326, 0.007) | 2.0317 | 2.0318 | 6.1487 | 6.1486 |
| (−0.009, 0.352, −0.039) | 2.0318 | 2.0318 | 6.1476 | 6.1476 |
| (0.032, 0.286, −0.024) | 2.0322 | 2.0322 | 6.1518 | 6.1518 |
| (0.059, 0.371, −0.102) | 2.0322 | 2.0322 | 6.1487 | 6.1489 |
| (−0.012, 0.326, 0.257) | 2.0289 | 2.0289 | 6.1527 | 6.1527 |
| (−0.009, 0.352, 0.211) | 2.0300 | 2.0299 | 6.1499 | 6.1498 |
| (0.032, 0.286, 0.226) | 2.0299 | 2.0299 | 6.1535 | 6.1534 |
| (0.059, 0.371, 0.148) | 2.0315 | 2.0315 | 6.1476 | 6.1476 |
| (−0.012, 0.493, 0.007) | 2.0325 | 2.0325 | 6.1422 | 6.1423 |
| (−0.009, −0.481, −0.039) | 2.0325 | 2.0324 | 6.1424 | 6.1424 |
| (0.032, 0.453, −0.024) | 2.0326 | 2.0325 | 6.1431 | 6.1431 |
| (0.059, −0.462, −0.102) | 2.0314 | 2.0314 | 6.1451 | 6.1452 |
| (−0.012, 0.493, 0.257) | 2.0299 | 2.0299 | 6.1499 | 6.1499 |
| (−0.009, −0.481, 0.211) | 2.0307 | 2.0306 | 6.1481 | 6.1481 |
| (0.032, 0.453, 0.226) | 2.0304 | 2.0303 | 6.1485 | 6.1484 |
| (0.059, −0.462, 0.148) | 2.0306 | 2.0306 | 6.1475 | 6.1475 |
| (0.155, 0.159, 0.007) | 2.0324 | 2.0324 | 6.1665 | 6.1665 |
| (0.158, 0.185, −0.039) | 2.0325 | 2.0326 | 6.1655 | 6.1656 |
| (0.199, 0.12, −0.024) | 2.0320 | 2.0321 | 6.1725 | 6.1722 |
| (0.226, 0.205, −0.102) | 2.0321 | 2.0321 | 6.1701 | 6.1699 |
| (0.155, 0.326, 0.007) | 2.0324 | 2.0324 | 6.1543 | 6.1544 |
| (0.158, 0.352, −0.039) | 2.0321 | 2.0321 | 6.1541 | 6.1541 |
| (0.199, 0.286, −0.024) | 2.0322 | 2.0323 | 6.1607 | 6.1608 |
| (0.226, 0.371, −0.102) | 2.0298 | 2.0298 | 6.1615 | 6.1615 |
| (0.155, 0.493, 0.007) | 2.0297 | 2.0298 | 6.1513 | 6.1514 |
| (0.158, −0.481, −0.039) | 2.0292 | 2.0292 | 6.1522 | 6.1523 |
| (0.199, 0.453, −0.024) | 2.0290 | 2.0291 | 6.1560 | 6.1561 |
| (0.226, −0.462, −0.102) | 2.0256 | 2.0256 | 6.1614 | 6.1615 |

Over all the bands, weighted by how near each level is to its edge, the root mean square miss is 0.2 meV. The series doesn't overshoot the calculated edges.

#### Valleys and band edges

A valley is a minimum of a band's distance from the gap. Minima with a barrier of under 15 meV between them count as one valley, which is placed at a point of symmetry if it holds one, and its depth is that of its lowest point. These lie within 0.3 eV of their edge. Copies are those that symmetry makes, less any that are joined in that way, and more copies or bands hold more carriers at the same energy.

| Carriers | k | Depth (eV) | Copies | Bands |
| --- | --- | --- | --- | --- |
| holes | (0, 0.5, 0) | 0.000 | 1 | 1 |
| holes | (0.5, 0.5, 0) | 0.018 | 1 | 1 |
| holes | (0, 0.5, 0) | 0.026 | 1 | 1 |
| electrons | (0, 0.5, 0) | 0.000 | 1 | 1 |
| electrons | (0, 0, 0) | 0.042 | 1 | 1 |
| electrons | (0, 0, 0) | 0.178 | 1 | 1 |
| electrons | (0, 0, 0) | 0.221 | 1 | 1 |

The highest valence band is 0.02 eV wide among the calculated points, and the lowest conduction band 0.04 eV.

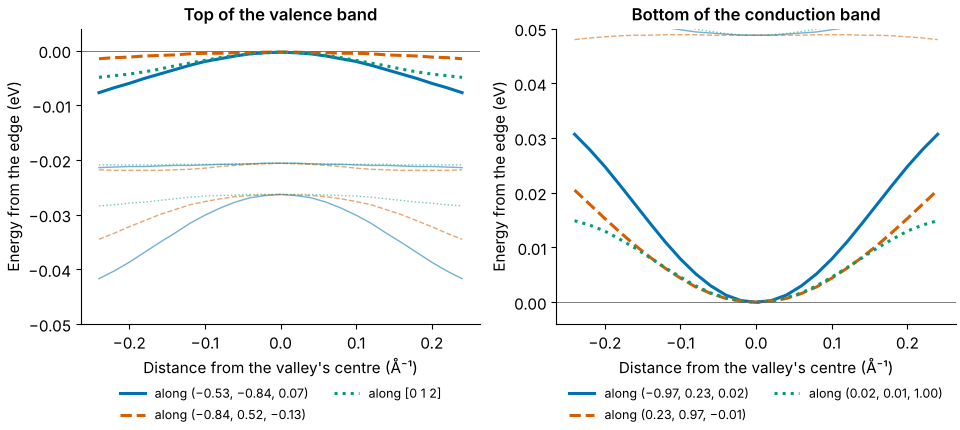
The interpolated bands of ordering F3-1 of Cs15Na3Nb2V2AsPO24 (F3) near each edge, in r²SCAN, along the three principal axes of that side's conductivity. Thick lines are the band at the edge, and thin ones any of the next three that come into view. The two panels have their own scales.

The band at the holes' edge, in eV from that edge, through k = (0, 0.5, 0):

| Distance (Å⁻¹) | Along (−0.53, −0.84, 0.07) | Along (−0.84, 0.52, −0.13) | Along [0 1 2] |
| --- | --- | --- | --- |
| −0.24 | −0.0077 | −0.0015 | −0.0049 |
| −0.22 | −0.0068 | −0.0013 | −0.0046 |
| −0.20 | −0.0060 | −0.0012 | −0.0043 |
| −0.18 | −0.0051 | −0.0010 | −0.0039 |
| −0.16 | −0.0043 | −0.0009 | −0.0034 |
| −0.14 | −0.0035 | −0.0008 | −0.0028 |
| −0.12 | −0.0027 | −0.0006 | −0.0023 |
| −0.10 | −0.0020 | −0.0005 | −0.0018 |
| −0.08 | −0.0015 | −0.0005 | −0.0013 |
| −0.06 | −0.0010 | −0.0004 | −0.0009 |
| −0.04 | −0.0006 | −0.0004 | −0.0006 |
| −0.02 | −0.0004 | −0.0003 | −0.0004 |
| 0.00 | −0.0003 | −0.0003 | −0.0003 |
| 0.02 | −0.0004 | −0.0003 | −0.0004 |
| 0.04 | −0.0006 | −0.0004 | −0.0006 |
| 0.06 | −0.0010 | −0.0004 | −0.0009 |
| 0.08 | −0.0015 | −0.0005 | −0.0013 |
| 0.10 | −0.0020 | −0.0005 | −0.0018 |
| 0.12 | −0.0027 | −0.0006 | −0.0023 |
| 0.14 | −0.0035 | −0.0008 | −0.0028 |
| 0.16 | −0.0043 | −0.0009 | −0.0034 |
| 0.18 | −0.0051 | −0.0010 | −0.0039 |
| 0.20 | −0.0060 | −0.0012 | −0.0043 |
| 0.22 | −0.0068 | −0.0013 | −0.0046 |
| 0.24 | −0.0077 | −0.0015 | −0.0049 |

Its rise is its mean move away from the gap at ±0.04 Å⁻¹, and a parabola has m/mₑ = 3.81 eV Å² × k² over that rise. These masses are the fitted series' at this one point, and the next section's average over all the warm carriers.

| Along | Rise (meV) | Mass (mₑ) |
| --- | --- | --- |
| (−0.53, −0.84, 0.07) | 0.30 | 20 |
| (−0.84, 0.52, −0.13) | 0.10 | flat |
| [0 1 2] | 0.30 | 20 |

The band at the electrons' edge, in eV from that edge, through k = (0, 0.5, 0):

| Distance (Å⁻¹) | Along (−0.97, 0.23, 0.02) | Along (0.23, 0.97, −0.01) | Along (0.02, 0.01, 1.00) |
| --- | --- | --- | --- |
| −0.24 | 0.0307 | 0.0205 | 0.0149 |
| −0.22 | 0.0279 | 0.0179 | 0.0141 |
| −0.20 | 0.0248 | 0.0153 | 0.0130 |
| −0.18 | 0.0214 | 0.0128 | 0.0115 |
| −0.16 | 0.0179 | 0.0104 | 0.0099 |
| −0.14 | 0.0144 | 0.0082 | 0.0081 |
| −0.12 | 0.0110 | 0.0062 | 0.0063 |
| −0.10 | 0.0079 | 0.0044 | 0.0046 |
| −0.08 | 0.0052 | 0.0028 | 0.0030 |
| −0.06 | 0.0030 | 0.0016 | 0.0017 |
| −0.04 | 0.0013 | 0.0007 | 0.0008 |
| −0.02 | 0.0003 | 0.0002 | 0.0002 |
| 0.00 | 0.0000 | 0.0000 | 0.0000 |
| 0.02 | 0.0003 | 0.0002 | 0.0002 |
| 0.04 | 0.0013 | 0.0007 | 0.0008 |
| 0.06 | 0.0030 | 0.0016 | 0.0017 |
| 0.08 | 0.0052 | 0.0028 | 0.0030 |
| 0.10 | 0.0079 | 0.0044 | 0.0046 |
| 0.12 | 0.0110 | 0.0062 | 0.0063 |
| 0.14 | 0.0144 | 0.0082 | 0.0081 |
| 0.16 | 0.0179 | 0.0104 | 0.0099 |
| 0.18 | 0.0214 | 0.0128 | 0.0115 |
| 0.20 | 0.0248 | 0.0153 | 0.0130 |
| 0.22 | 0.0279 | 0.0179 | 0.0141 |
| 0.24 | 0.0307 | 0.0205 | 0.0149 |

Its rises and masses are found in the same way.

| Along | Rise (meV) | Mass (mₑ) |
| --- | --- | --- |
| (−0.97, 0.23, 0.02) | 1.30 | 4.7 |
| (0.23, 0.97, −0.01) | 0.70 | 8.7 |
| (0.02, 0.01, 1.00) | 0.80 | 7.6 |

#### Effective masses

The mass that counts for conduction averages over every valley and band that the carriers occupy. With one time τ between collisions, σ = ne²τ/m, so the calculated σ/τ and n give the tensor 1/m without any knowledge of τ.

For holes at 300 K, BoltzTraP2 returned these densities and conductivities, with σ/τ in 10¹⁶ S/(m s):

| Fermi level into the band (eV) | Holes per cm³ | xx | xy | xz | yy | yz | zz |
| --- | --- | --- | --- | --- | --- | --- | --- |
| −0.320 | 1.17×10¹⁶ | 0.0001 | 0.0000 | 0.0000 | 0.0002 | 0.0000 | 0.0000 |
| −0.300 | 2.53×10¹⁶ | 0.0003 | 0.0001 | 0.0000 | 0.0003 | 0.0000 | 0.0001 |
| −0.280 | 5.48×10¹⁶ | 0.0006 | 0.0002 | 0.0000 | 0.0007 | −0.0001 | 0.0002 |
| −0.260 | 1.19×10¹⁷ | 0.0012 | 0.0004 | 0.0000 | 0.0016 | −0.0001 | 0.0005 |
| −0.240 | 2.57×10¹⁷ | 0.0026 | 0.0008 | 0.0000 | 0.0034 | −0.0002 | 0.0010 |
| −0.220 | 5.58×10¹⁷ | 0.0057 | 0.0017 | 0.0001 | 0.0073 | −0.0005 | 0.0022 |
| −0.200 | 1.21×10¹⁸ | 0.0123 | 0.0037 | 0.0001 | 0.0158 | −0.0012 | 0.0047 |
| −0.180 | 2.62×10¹⁸ | 0.0267 | 0.0080 | 0.0003 | 0.0343 | −0.0025 | 0.0101 |
| −0.160 | 5.67×10¹⁸ | 0.0579 | 0.0174 | 0.0006 | 0.0742 | −0.0055 | 0.0219 |
| −0.140 | 1.23×10¹⁹ | 0.1252 | 0.0376 | 0.0012 | 0.1603 | −0.0118 | 0.0474 |
| −0.120 | 2.65×10¹⁹ | 0.2700 | 0.0811 | 0.0026 | 0.3455 | −0.0254 | 0.1019 |
| −0.100 | 5.71×10¹⁹ | 0.5784 | 0.1739 | 0.0056 | 0.7394 | −0.0542 | 0.2173 |

Between those rows, the 1.0×10¹⁷ holes per cm³ of a net doping of 10¹⁷ have this σ/τ, in the same unit:

```
    0.001022     0.000307     0.000010
    0.000307     0.001309    -0.000097
    0.000010    -0.000097     0.000387
```

Dividing by ne²/mₑ = 0.2818, also in that unit, gives 1/m in 1/mₑ:

```
    0.00363     0.00109     0.00004
    0.00109     0.00464    -0.00034
    0.00004    -0.00034     0.00137
```

Its principal masses are over 30 along (0.53, 0.84, −0.07), over 30 along (0.84, −0.52, 0.13) and over 30 along [0 1 2]. The conductivity mass of grains side by side is their harmonic mean, 311 mₑ, which says only that the band is flat and its carriers are localised. The Fermi level lies 0.264 eV from the edge, inside the gap, where one parabolic band of free electrons would hold 9.06×10¹⁴ per cm³. The density-of-states mass is therefore (1.00×10¹⁷/9.06×10¹⁴)^(2/3) = 23.0 mₑ.

With four different tenths of the k-points left out of the fit, though never the two at the edges, the conductivity mass is 313.7, 311.6, 312.5 and 311.1. Its largest change, 2.6 mₑ, is taken as the error from the sampling.

For electrons at 300 K, BoltzTraP2 returned these densities and conductivities, with σ/τ in 10¹⁶ S/(m s):

| Fermi level into the band (eV) | Electrons per cm³ | xx | xy | xz | yy | yz | zz |
| --- | --- | --- | --- | --- | --- | --- | --- |
| −0.290 | 1.22×10¹⁶ | 0.0010 | −0.0001 | 0.0000 | 0.0004 | 0.0000 | 0.0002 |
| −0.270 | 2.65×10¹⁶ | 0.0022 | −0.0003 | 0.0000 | 0.0009 | 0.0000 | 0.0004 |
| −0.250 | 5.74×10¹⁶ | 0.0047 | −0.0007 | −0.0001 | 0.0020 | 0.0000 | 0.0009 |
| −0.230 | 1.24×10¹⁷ | 0.0102 | −0.0015 | −0.0002 | 0.0043 | 0.0000 | 0.0019 |
| −0.210 | 2.70×10¹⁷ | 0.0220 | −0.0032 | −0.0003 | 0.0093 | 0.0000 | 0.0040 |
| −0.190 | 5.84×10¹⁷ | 0.0477 | −0.0070 | −0.0007 | 0.0201 | 0.0001 | 0.0087 |
| −0.170 | 1.27×10¹⁸ | 0.1034 | −0.0152 | −0.0016 | 0.0436 | 0.0001 | 0.0188 |
| −0.150 | 2.74×10¹⁸ | 0.2238 | −0.0328 | −0.0034 | 0.0944 | 0.0003 | 0.0408 |
| −0.130 | 5.94×10¹⁸ | 0.4837 | −0.0709 | −0.0074 | 0.2041 | 0.0006 | 0.0881 |
| −0.110 | 1.28×10¹⁹ | 1.0422 | −0.1527 | −0.0159 | 0.4392 | 0.0014 | 0.1893 |
| −0.090 | 2.77×10¹⁹ | 2.2302 | −0.3266 | −0.0339 | 0.9379 | 0.0030 | 0.4032 |
| −0.070 | 5.93×10¹⁹ | 4.7032 | −0.6876 | −0.0706 | 1.9685 | 0.0065 | 0.8419 |

Between those rows, the 1.0×10¹⁷ electrons per cm³ of a net doping of 10¹⁷ have this σ/τ, in the same unit:

```
    0.008167    -0.001198    -0.000125
   -0.001198     0.003449     0.000011
   -0.000125     0.000011     0.001490
```

Dividing by ne²/mₑ = 0.2818, also in that unit, gives 1/m in 1/mₑ:

```
    0.02898    -0.00425    -0.00044
   -0.00425     0.01224     0.00004
   -0.00044     0.00004     0.00529
```

Its principal masses are over 30 along (0.97, −0.23, −0.02), over 30 along (0.23, 0.97, −0.01) and over 30 along (0.02, 0.01, 1.00). The conductivity mass of grains side by side is their harmonic mean, 64.5 mₑ, which says only that the band is flat and its carriers are localised. The Fermi level lies 0.236 eV from the edge, inside the gap, where one parabolic band of free electrons would hold 2.76×10¹⁵ per cm³. The density-of-states mass is therefore (1.00×10¹⁷/2.76×10¹⁵)^(2/3) = 10.9 mₑ.

With four different tenths of the k-points left out of the fit, though never the two at the edges, the conductivity mass is 64.57, 64.48, 65.16 and 65.16. Its largest change, 0.65 mₑ, is taken as the error from the sampling. BoltzTraP2's four fits and sums, for both carriers, took 12 s on 4 CPUs (AMD EPYC).

Hotter carriers reach further from the edge, where a band is no longer a parabola and other valleys begin:

| Carriers | T (K) | Lightest | Middle | Heaviest | Conductivity mass | Density-of-states mass |
| --- | --- | --- | --- | --- | --- | --- |
| holes | 300 | over 30 | over 30 | over 30 | over 30 | 23.0 |
| holes | 600 | over 30 | over 30 | over 30 | over 30 | 14.5 |
| holes | 900 | over 30 | over 30 | over 30 | over 30 | 10.6 |
| electrons | 300 | over 30 | over 30 | over 30 | over 30 | 10.9 |
| electrons | 600 | over 30 | over 30 | over 30 | over 30 | 8.78 |
| electrons | 900 | over 30 | over 30 | over 30 | over 30 | 7.19 |

#### The undoped crystal

A band holds carriers as N = 2(m kT/2πħ²)^(3/2) levels at its edge would, with m the density-of-states mass above. Heat then excites nᵢ = √(N_c N_v) exp(−E_g/2kT) of each kind. The gap is 4.109 + 3.121 = 7.230 eV, with the correction from the dielectric-dependent hybrid of r²SCAN, and is kept at its value for atoms at rest.

| T (K) | N_c (per cm³) | N_v (per cm³) | E_g/2kT | nᵢ (per cm³) | Fermi level above the valence top (eV) |
| --- | --- | --- | --- | --- | --- |
| 300 | 9.09×10²⁰ | 2.77×10²¹ | 139.84 | 2.94×10⁻⁴⁰ | 3.630 |
| 600 | 1.85×10²¹ | 3.90×10²¹ | 69.92 | 1.16×10⁻⁹ | 3.635 |
| 900 | 2.51×10²¹ | 4.48×10²¹ | 46.61 | 19.1 | 3.638 |

### Ordering F3-5

#### The bands

The cell, in Å, is the one relaxed in r²SCAN+rVV10, with 48 atoms. Tensors below are in its Cartesian frame, directions in square brackets are the nearest short multiples of its vectors, within 8°, and k-points are fractions of its reciprocal vectors.

```
    8.8413    -0.0009    -0.0003
    4.4021     9.7174    -0.0101
    0.0497     3.3410    11.8921
```

The density was found in r²SCAN without spin–orbit coupling, in VASP, with plane waves to 500 eV on a 3×3×3 mesh. rVV10, which serves the forces, is left out.

VASP printed these iterations, with the energy, its change and the residuals:

```
       N       E                     dE             d eps       ncg     rms          rms(c)
DAV:   1    -0.774052276407E+03   -0.77405E+03   -0.11266E+01  9840   0.166E+01    0.237E+01
DAV:   2    -0.773908179425E+03    0.14410E+00   -0.29560E+00 11445   0.142E+01    0.979E+00
DAV:   3    -0.774295308128E+03   -0.38713E+00   -0.35455E+00 11940   0.184E+01    0.800E+00
DAV:   4    -0.773450206953E+03    0.84510E+00   -0.72223E-01 11130   0.697E+00    0.176E+00
DAV:   5    -0.773464412722E+03   -0.14206E-01   -0.23289E-01 12390   0.232E+00    0.169E+00
DAV:   6    -0.773458017326E+03    0.63954E-02   -0.24350E-02 11310   0.117E+00    0.108E+00
DAV:   7    -0.773454261868E+03    0.37555E-02   -0.81833E-03  9705   0.662E-01    0.566E-01
DAV:   8    -0.773453726530E+03    0.53534E-03   -0.14504E-03 10725   0.214E-01    0.162E-01
DAV:   9    -0.773453600658E+03    0.12587E-03   -0.17522E-04  7020   0.996E-02    0.584E-02
DAV:  10    -0.773453542777E+03    0.57881E-04   -0.89599E-05  6150   0.662E-02    0.175E-02
DAV:  11    -0.773453532865E+03    0.99123E-05   -0.64547E-05  5565   0.539E-02    0.568E-03
DAV:  12    -0.773453532024E+03    0.84072E-06   -0.24578E-05  4710   0.389E-02
   1 F= -.77345353E+03 E0= -.77345353E+03  d E =-.116042E-35
```

Transport needs the bands' slopes within a few kT of each edge, which a uniform mesh smooths over where a valley is narrow. So the levels were found on a 6×6×4 mesh. No band bends sharply enough near an edge to need a finer spacing there. The mesh has 76 distinct k-points. 25 valence and 10 conduction bands come within 1.2 eV of the edges, and BoltzTraP2 fitted each by a Fourier series that reaches 104 Å in real space. The density, the levels and the fit took 3646 s on 60 CPUs (Intel Xeon).

These are the levels in eV that VASP returned at those k-points, beginning with the nearest to either edge. V1 is the highest valence level and C1 the lowest conduction level.

| k | V3 | V2 | V1 | C1 | C2 | C3 |
| --- | --- | --- | --- | --- | --- | --- |
| (0, 0.5, 0) | 1.9839 | 2.0256 | 2.0485 | 6.1464 | 6.1907 | 6.3452 |
| (0, 0.5, 0.5) | 1.9845 | 2.0283 | 2.0497 | 6.1629 | 6.1940 | 6.3454 |
| (0, 0.333, 0.5) | 1.9817 | 2.0255 | 2.0493 | 6.1655 | 6.1929 | 6.3463 |
| (0, 0.5, 0.25) | 1.9842 | 2.0270 | 2.0491 | 6.1544 | 6.1924 | 6.3453 |
| (0, 0.333, 0.25) | 1.9818 | 2.0253 | 2.0488 | 6.1608 | 6.1920 | 6.3433 |
| (0, 0.333, −0.25) | 1.9813 | 2.0238 | 2.0486 | 6.1563 | 6.1915 | 6.3466 |
| (0, 0.167, 0.5) | 1.9762 | 2.0200 | 2.0483 | 6.1721 | 6.1897 | 6.3471 |
| (0, 0.333, 0) | 1.9814 | 2.0237 | 2.0482 | 6.1519 | 6.1903 | 6.3437 |
| (0, 0.167, 0.25) | 1.9765 | 2.0206 | 2.0480 | 6.1706 | 6.1892 | 6.3396 |
| (0, 0, 0.5) | 1.9735 | 2.0173 | 2.0478 | 6.1770 | 6.1866 | 6.3469 |
| (0, 0.167, −0.25) | 1.9760 | 2.0192 | 2.0478 | 6.1660 | 6.1886 | 6.3448 |
| (0, 0.167, 0) | 1.9764 | 2.0200 | 2.0475 | 6.1643 | 6.1879 | 6.3374 |
| (0, 0, 0.25) | 1.9737 | 2.0177 | 2.0474 | 6.1754 | 6.1853 | 6.3393 |
| (0, 0, 0) | 1.9738 | 2.0181 | 2.0470 | 6.1732 | 6.1839 | 6.3312 |
| (0.167, 0.5, 0) | 1.9778 | 2.0263 | 2.0370 | 6.1575 | 6.1925 | 6.3624 |
| (0.167, 0.5, 0.5) | 1.9783 | 2.0273 | 2.0374 | 6.1707 | 6.1945 | 6.3633 |
| (0.167, 0.5, −0.25) | 1.9782 | 2.0267 | 2.0374 | 6.1639 | 6.1920 | 6.3638 |
| (0.167, 0.5, 0.25) | 1.9780 | 2.0269 | 2.0371 | 6.1640 | 6.1951 | 6.3618 |
| (0.167, −0.333, 0.5) | 1.9793 | 2.0273 | 2.0369 | 6.1734 | 6.1938 | 6.3620 |
| (0.167, −0.333, 0.25) | 1.9790 | 2.0266 | 2.0367 | 6.1646 | 6.1937 | 6.3619 |
| (0.167, −0.333, −0.25) | 1.9794 | 2.0266 | 2.0367 | 6.1694 | 6.1913 | 6.3608 |
| (0.167, 0.333, 0.5) | 1.9743 | 2.0237 | 2.0366 | 6.1719 | 6.1947 | 6.3652 |
| (0.167, 0.333, −0.25) | 1.9740 | 2.0234 | 2.0366 | 6.1659 | 6.1927 | 6.3648 |
| (0.167, −0.333, 0) | 1.9791 | 2.0260 | 2.0364 | 6.1608 | 6.1912 | 6.3608 |
| (0.167, 0.333, 0) | 1.9739 | 2.0233 | 2.0361 | 6.1628 | 6.1938 | 6.3598 |
| (0.167, 0.333, 0.25) | 1.9742 | 2.0236 | 2.0360 | 6.1685 | 6.1960 | 6.3599 |
| (0.167, −0.167, 0.5) | 1.9763 | 2.0232 | 2.0360 | 6.1790 | 6.1914 | 6.3628 |
| (0.167, −0.167, 0.25) | 1.9762 | 2.0224 | 2.0358 | 6.1728 | 6.1905 | 6.3614 |
| (0.167, 0.167, 0.5) | 1.9712 | 2.0198 | 2.0354 | 6.1756 | 6.1944 | 6.3647 |
| (0.167, −0.167, −0.25) | 1.9766 | 2.0230 | 2.0354 | 6.1790 | 6.1897 | 6.3577 |
| (0.167, 0, 0.5) | 1.9722 | 2.0194 | 2.0353 | 6.1803 | 6.1917 | 6.3638 |
| (0.167, −0.167, 0) | 1.9765 | 2.0221 | 2.0353 | 6.1727 | 6.1888 | 6.3563 |
| (0.167, 0.167, −0.25) | 1.9711 | 2.0200 | 2.0352 | 6.1727 | 6.1937 | 6.3605 |
| (0.167, 0, 0.25) | 1.9724 | 2.0189 | 2.0348 | 6.1795 | 6.1898 | 6.3577 |
| (0.167, 0.167, 0.25) | 1.9714 | 2.0197 | 2.0348 | 6.1743 | 6.1954 | 6.3557 |
| (0.167, 0, −0.25) | 1.9723 | 2.0196 | 2.0347 | 6.1800 | 6.1917 | 6.3563 |
| (0.167, 0.167, 0) | 1.9712 | 2.0198 | 2.0345 | 6.1716 | 6.1944 | 6.3514 |
| (0.167, 0, 0) | 1.9726 | 2.0191 | 2.0342 | 6.1793 | 6.1897 | 6.3499 |
| (0.333, 0.5, −0.25) | 1.9636 | 2.0162 | 2.0290 | 6.1801 | 6.1989 | 6.3963 |
| (0.333, −0.333, 0) | 1.9647 | 2.0171 | 2.0290 | 6.1786 | 6.1980 | 6.3925 |
| (0.333, −0.333, −0.25) | 1.9651 | 2.0170 | 2.0287 | 6.1815 | 6.1995 | 6.3944 |
| (0.333, 0.5, 0) | 1.9634 | 2.0156 | 2.0286 | 6.1785 | 6.1986 | 6.3935 |
| (0.333, −0.333, 0.25) | 1.9650 | 2.0164 | 2.0285 | 6.1814 | 6.1992 | 6.3916 |
| (0.333, 0.5, 0.5) | 1.9639 | 2.0156 | 2.0283 | 6.1822 | 6.2021 | 6.3936 |
| (0.5, 0.5, 0.5) | 1.9554 | 2.0082 | 2.0283 | 6.1844 | 6.2107 | 6.3956 |
| (0.333, −0.333, 0.5) | 1.9654 | 2.0163 | 2.0282 | 6.1841 | 6.2011 | 6.3933 |
| (0.333, 0.5, 0.25) | 1.9636 | 2.0148 | 2.0278 | 6.1811 | 6.2011 | 6.3930 |
| (0.5, 0.5, 0.25) | 1.9551 | 2.0084 | 2.0277 | 6.1853 | 6.2080 | 6.4004 |
| (0.5, 0.333, 0.25) | 1.9554 | 2.0087 | 2.0274 | 6.1842 | 6.2108 | 6.4021 |
| (0.5, 0.333, 0.5) | 1.9557 | 2.0087 | 2.0273 | 6.1847 | 6.2108 | 6.3980 |
| (0.5, 0.5, 0) | 1.9548 | 2.0085 | 2.0273 | 6.1860 | 6.2058 | 6.4045 |
| (0.5, 0.333, 0) | 1.9551 | 2.0087 | 2.0268 | 6.1847 | 6.2082 | 6.4050 |
| (0.5, 0.333, −0.25) | 1.9554 | 2.0087 | 2.0268 | 6.1857 | 6.2078 | 6.4019 |
| (0.333, 0.333, −0.25) | 1.9623 | 2.0152 | 2.0261 | 6.1802 | 6.2018 | 6.3957 |
| (0.333, −0.167, 0.25) | 1.9650 | 2.0172 | 2.0261 | 6.1837 | 6.1991 | 6.3914 |
| (0.333, −0.167, 0) | 1.9650 | 2.0172 | 2.0259 | 6.1829 | 6.1990 | 6.3893 |
| (0.5, 0.167, 0.25) | 1.9560 | 2.0096 | 2.0259 | 6.1853 | 6.2117 | 6.4062 |
| (0.333, 0.333, 0.5) | 1.9625 | 2.0151 | 2.0258 | 6.1811 | 6.2046 | 6.3923 |
| (0.333, −0.167, 0.5) | 1.9654 | 2.0166 | 2.0258 | 6.1858 | 6.2015 | 6.3929 |
| (0.5, 0.167, 0) | 1.9557 | 2.0095 | 2.0257 | 6.1852 | 6.2102 | 6.4044 |
| (0.5, 0.167, 0.5) | 1.9562 | 2.0095 | 2.0256 | 6.1858 | 6.2107 | 6.4028 |
| (0.333, −0.167, −0.25) | 1.9653 | 2.0165 | 2.0255 | 6.1846 | 6.2017 | 6.3912 |
| (0.5, 0.167, −0.25) | 1.9560 | 2.0094 | 2.0255 | 6.1857 | 6.2095 | 6.4047 |
| (0.333, 0.333, 0) | 1.9621 | 2.0141 | 2.0251 | 6.1794 | 6.2034 | 6.3905 |
| (0.5, 0, 0) | 1.9560 | 2.0100 | 2.0250 | 6.1866 | 6.2102 | 6.4025 |
| (0.5, 0, 0.25) | 1.9563 | 2.0100 | 2.0250 | 6.1865 | 6.2105 | 6.4067 |
| (0.5, 0, 0.5) | 1.9565 | 2.0098 | 2.0249 | 6.1867 | 6.2103 | 6.4049 |
| (0.333, 0.333, 0.25) | 1.9624 | 2.0141 | 2.0248 | 6.1805 | 6.2059 | 6.3909 |
| (0.333, 0, 0.5) | 1.9641 | 2.0159 | 2.0235 | 6.1848 | 6.2038 | 6.3942 |
| (0.333, 0.167, 0.5) | 1.9626 | 2.0151 | 2.0235 | 6.1820 | 6.2058 | 6.3937 |
| (0.333, 0, 0.25) | 1.9639 | 2.0160 | 2.0234 | 6.1846 | 6.2026 | 6.3908 |
| (0.333, 0.167, −0.25) | 1.9625 | 2.0145 | 2.0230 | 6.1814 | 6.2059 | 6.3932 |
| (0.333, 0, −0.25) | 1.9641 | 2.0151 | 2.0228 | 6.1842 | 6.2054 | 6.3906 |
| (0.333, 0, 0) | 1.9640 | 2.0152 | 2.0227 | 6.1843 | 6.2039 | 6.3853 |
| (0.333, 0.167, 0.25) | 1.9625 | 2.0144 | 2.0227 | 6.1818 | 6.2073 | 6.3886 |
| (0.333, 0.167, 0) | 1.9625 | 2.0137 | 2.0222 | 6.1813 | 6.2073 | 6.3852 |

BoltzTraP2 returned 2.0497 eV for the valence band's top and 6.1464 eV for the conduction band's bottom. Their difference is a gap of 4.097 eV, against 4.093 eV in the run that relaxed the cell, which had rVV10 and other settings. A semilocal gap is too narrow, and a hybrid functional widens it by mixing in exact exchange. In separate runs in our DFT code, the dielectric-dependent hybrid of r²SCAN made this state's gap 3.110 eV wider than r²SCAN did, so for transport the two sides were moved that much further apart. That matters only for carriers that heat excites across it, and leaves the masses as they are.

A series can swing between its points, so 36 further k-points beside the edges were calculated and kept out of the fit:

| k | V1 calculated | V1 fitted | C1 calculated | C1 fitted |
| --- | --- | --- | --- | --- |
| (−0.012, 0.159, −0.493) | 2.0482 | 2.0482 | 6.1725 | 6.1724 |
| (−0.009, 0.185, 0.461) | 2.0484 | 2.0484 | 6.1720 | 6.1719 |
| (0.032, 0.12, 0.476) | 2.0475 | 2.0473 | 6.1742 | 6.1743 |
| (0.059, 0.205, 0.398) | 2.0465 | 2.0462 | 6.1712 | 6.1712 |
| (−0.012, 0.326, 0.007) | 2.0481 | 2.0481 | 6.1524 | 6.1525 |
| (−0.009, 0.352, −0.039) | 2.0482 | 2.0482 | 6.1505 | 6.1505 |
| (0.032, 0.286, −0.024) | 2.0475 | 2.0473 | 6.1553 | 6.1552 |
| (0.059, 0.371, −0.102) | 2.0467 | 2.0463 | 6.1519 | 6.1518 |
| (−0.012, 0.326, 0.257) | 2.0488 | 2.0487 | 6.1617 | 6.1617 |
| (−0.009, 0.352, 0.211) | 2.0487 | 2.0487 | 6.1581 | 6.1581 |
| (0.032, 0.286, 0.226) | 2.0480 | 2.0478 | 6.1627 | 6.1626 |
| (0.059, 0.371, 0.148) | 2.0468 | 2.0465 | 6.1555 | 6.1553 |
| (−0.012, 0.326, −0.493) | 2.0491 | 2.0492 | 6.1657 | 6.1657 |
| (−0.009, 0.352, 0.461) | 2.0493 | 2.0493 | 6.1654 | 6.1653 |
| (0.032, 0.286, 0.476) | 2.0484 | 2.0483 | 6.1676 | 6.1675 |
| (0.059, 0.371, 0.398) | 2.0475 | 2.0471 | 6.1650 | 6.1648 |
| (−0.012, 0.326, −0.243) | 2.0485 | 2.0485 | 6.1563 | 6.1563 |
| (−0.009, 0.352, −0.289) | 2.0488 | 2.0488 | 6.1574 | 6.1574 |
| (0.032, 0.286, −0.274) | 2.0480 | 2.0478 | 6.1599 | 6.1598 |
| (0.059, 0.371, −0.352) | 2.0474 | 2.0470 | 6.1611 | 6.1610 |
| (−0.012, 0.493, 0.007) | 2.0484 | 2.0484 | 6.1465 | 6.1465 |
| (−0.009, −0.481, −0.039) | 2.0484 | 2.0484 | 6.1468 | 6.1468 |
| (0.032, 0.453, −0.024) | 2.0480 | 2.0478 | 6.1474 | 6.1473 |
| (0.059, −0.462, −0.102) | 2.0469 | 2.0466 | 6.1500 | 6.1500 |
| (−0.012, 0.493, 0.257) | 2.0491 | 2.0490 | 6.1550 | 6.1550 |
| (−0.009, −0.481, 0.211) | 2.0489 | 2.0489 | 6.1522 | 6.1522 |
| (0.032, 0.453, 0.226) | 2.0485 | 2.0483 | 6.1547 | 6.1546 |
| (0.059, −0.462, 0.148) | 2.0470 | 2.0466 | 6.1506 | 6.1505 |
| (−0.012, 0.493, −0.493) | 2.0496 | 2.0496 | 6.1630 | 6.1629 |
| (−0.009, −0.481, 0.461) | 2.0496 | 2.0496 | 6.1626 | 6.1626 |
| (0.032, 0.453, 0.476) | 2.0491 | 2.0490 | 6.1634 | 6.1633 |
| (0.059, −0.462, 0.398) | 2.0477 | 2.0474 | 6.1620 | 6.1620 |
| (0.155, 0.493, 0.007) | 2.0383 | 2.0381 | 6.1562 | 6.1562 |
| (0.158, −0.481, −0.039) | 2.0380 | 2.0378 | 6.1566 | 6.1566 |
| (0.199, 0.453, −0.024) | 2.0336 | 2.0343 | 6.1623 | 6.1625 |
| (0.226, −0.462, −0.102) | 2.0315 | 2.0329 | 6.1661 | 6.1662 |

Over all the bands, weighted by how near each level is to its edge, the root mean square miss is 0.2 meV. The series doesn't overshoot the calculated edges.

#### Valleys and band edges

A valley is a minimum of a band's distance from the gap. Minima with a barrier of under 15 meV between them count as one valley, which is placed at a point of symmetry if it holds one, and its depth is that of its lowest point. These lie within 0.3 eV of their edge. Copies are those that symmetry makes, less any that are joined in that way, and more copies or bands hold more carriers at the same energy.

| Carriers | k | Depth (eV) | Copies | Bands |
| --- | --- | --- | --- | --- |
| holes | (0, 0.5, 0.5) | 0.000 | 1 | 1 |
| holes | (0, 0.5, 0.5) | 0.021 | 1 | 1 |
| holes | (0, 0.5, 0.5) | 0.065 | 1 | 1 |
| electrons | (0, 0.5, 0) | 0.000 | 1 | 1 |
| electrons | (0, 0, 0) | 0.038 | 1 | 1 |
| electrons | (0, 0, 0) | 0.185 | 1 | 1 |
| electrons | (0, 0, 0) | 0.234 | 1 | 1 |

The highest valence band is 0.03 eV wide among the calculated points, and the lowest conduction band 0.04 eV.

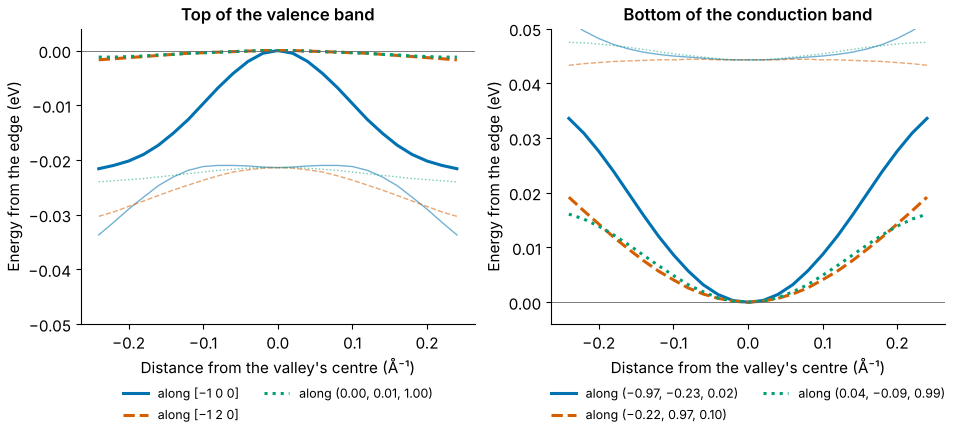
The interpolated bands of ordering F3-5 of Cs15Na3Nb2V2AsPO24 (F3) near each edge, in r²SCAN, along the three principal axes of that side's conductivity. Thick lines are the band at the edge, and thin ones any of the next three that come into view. The two panels have their own scales.

The band at the holes' edge, in eV from that edge, through k = (0, 0.5, 0.5):

| Distance (Å⁻¹) | Along [−1 0 0] | Along [−1 2 0] | Along (0.00, 0.01, 1.00) |
| --- | --- | --- | --- |
| −0.24 | −0.0216 | −0.0017 | −0.0012 |
| −0.22 | −0.0210 | −0.0015 | −0.0012 |
| −0.20 | −0.0202 | −0.0013 | −0.0011 |
| −0.18 | −0.0190 | −0.0011 | −0.0010 |
| −0.16 | −0.0173 | −0.0009 | −0.0008 |
| −0.14 | −0.0151 | −0.0007 | −0.0007 |
| −0.12 | −0.0126 | −0.0005 | −0.0005 |
| −0.10 | −0.0097 | −0.0004 | −0.0004 |
| −0.08 | −0.0068 | −0.0003 | −0.0003 |
| −0.06 | −0.0042 | −0.0002 | −0.0002 |
| −0.04 | −0.0020 | −0.0001 | −0.0001 |
| −0.02 | −0.0005 | 0.0000 | 0.0000 |
| 0.00 | 0.0000 | 0.0000 | 0.0000 |
| 0.02 | −0.0005 | 0.0000 | 0.0000 |
| 0.04 | −0.0020 | −0.0001 | −0.0001 |
| 0.06 | −0.0042 | −0.0002 | −0.0002 |
| 0.08 | −0.0068 | −0.0003 | −0.0003 |
| 0.10 | −0.0097 | −0.0004 | −0.0004 |
| 0.12 | −0.0126 | −0.0005 | −0.0005 |
| 0.14 | −0.0151 | −0.0007 | −0.0007 |
| 0.16 | −0.0173 | −0.0009 | −0.0008 |
| 0.18 | −0.0190 | −0.0011 | −0.0010 |
| 0.20 | −0.0202 | −0.0013 | −0.0011 |
| 0.22 | −0.0210 | −0.0015 | −0.0012 |
| 0.24 | −0.0216 | −0.0017 | −0.0012 |

Its rise is its mean move away from the gap at ±0.04 Å⁻¹, and a parabola has m/mₑ = 3.81 eV Å² × k² over that rise. These masses are the fitted series' at this one point, and the next section's average over all the warm carriers.

| Along | Rise (meV) | Mass (mₑ) |
| --- | --- | --- |
| [−1 0 0] | 2.00 | 3.0 |
| [−1 2 0] | 0.10 | flat |
| (0.00, 0.01, 1.00) | 0.10 | flat |

The band at the electrons' edge, in eV from that edge, through k = (0, 0.5, 0):

| Distance (Å⁻¹) | Along (−0.97, −0.23, 0.02) | Along (−0.22, 0.97, 0.10) | Along (0.04, −0.09, 0.99) |
| --- | --- | --- | --- |
| −0.24 | 0.0336 | 0.0192 | 0.0161 |
| −0.22 | 0.0309 | 0.0167 | 0.0152 |
| −0.20 | 0.0276 | 0.0143 | 0.0139 |
| −0.18 | 0.0239 | 0.0119 | 0.0123 |
| −0.16 | 0.0199 | 0.0097 | 0.0105 |
| −0.14 | 0.0159 | 0.0076 | 0.0086 |
| −0.12 | 0.0121 | 0.0057 | 0.0067 |
| −0.10 | 0.0087 | 0.0041 | 0.0049 |
| −0.08 | 0.0057 | 0.0026 | 0.0032 |
| −0.06 | 0.0032 | 0.0015 | 0.0019 |
| −0.04 | 0.0014 | 0.0007 | 0.0008 |
| −0.02 | 0.0003 | 0.0002 | 0.0002 |
| 0.00 | 0.0000 | 0.0000 | 0.0000 |
| 0.02 | 0.0003 | 0.0002 | 0.0002 |
| 0.04 | 0.0014 | 0.0007 | 0.0008 |
| 0.06 | 0.0032 | 0.0015 | 0.0019 |
| 0.08 | 0.0057 | 0.0026 | 0.0032 |
| 0.10 | 0.0087 | 0.0041 | 0.0049 |
| 0.12 | 0.0121 | 0.0057 | 0.0067 |
| 0.14 | 0.0159 | 0.0076 | 0.0086 |
| 0.16 | 0.0199 | 0.0097 | 0.0105 |
| 0.18 | 0.0239 | 0.0119 | 0.0123 |
| 0.20 | 0.0276 | 0.0143 | 0.0139 |
| 0.22 | 0.0309 | 0.0167 | 0.0152 |
| 0.24 | 0.0336 | 0.0192 | 0.0161 |

Its rises and masses are found in the same way.

| Along | Rise (meV) | Mass (mₑ) |
| --- | --- | --- |
| (−0.97, −0.23, 0.02) | 1.40 | 4.4 |
| (−0.22, 0.97, 0.10) | 0.70 | 8.7 |
| (0.04, −0.09, 0.99) | 0.80 | 7.6 |

#### Effective masses

The mass that counts for conduction averages over every valley and band that the carriers occupy. With one time τ between collisions, σ = ne²τ/m, so the calculated σ/τ and n give the tensor 1/m without any knowledge of τ.

For holes at 300 K, BoltzTraP2 returned these densities and conductivities, with σ/τ in 10¹⁶ S/(m s):

| Fermi level into the band (eV) | Holes per cm³ | xx | xy | xz | yy | yz | zz |
| --- | --- | --- | --- | --- | --- | --- | --- |
| −0.310 | 1.09×10¹⁶ | 0.0010 | 0.0000 | 0.0000 | 0.0000 | 0.0000 | 0.0000 |
| −0.290 | 2.37×10¹⁶ | 0.0022 | 0.0000 | 0.0000 | 0.0001 | 0.0000 | 0.0000 |
| −0.270 | 5.14×10¹⁶ | 0.0047 | 0.0000 | 0.0000 | 0.0002 | 0.0000 | 0.0000 |
| −0.250 | 1.11×10¹⁷ | 0.0102 | 0.0000 | 0.0000 | 0.0005 | 0.0000 | 0.0000 |
| −0.230 | 2.41×10¹⁷ | 0.0221 | 0.0000 | 0.0000 | 0.0011 | 0.0000 | 0.0001 |
| −0.210 | 5.23×10¹⁷ | 0.0480 | 0.0001 | 0.0000 | 0.0024 | 0.0000 | 0.0001 |
| −0.190 | 1.13×10¹⁸ | 0.1040 | 0.0002 | 0.0000 | 0.0052 | −0.0001 | 0.0003 |
| −0.170 | 2.46×10¹⁸ | 0.2252 | 0.0005 | 0.0001 | 0.0112 | −0.0001 | 0.0007 |
| −0.150 | 5.32×10¹⁸ | 0.4873 | 0.0010 | 0.0002 | 0.0243 | −0.0003 | 0.0014 |
| −0.130 | 1.15×10¹⁹ | 1.0520 | 0.0021 | 0.0004 | 0.0525 | −0.0006 | 0.0031 |
| −0.110 | 2.49×10¹⁹ | 2.2603 | 0.0046 | 0.0008 | 0.1133 | −0.0013 | 0.0066 |
| −0.090 | 5.35×10¹⁹ | 4.8077 | 0.0097 | 0.0018 | 0.2427 | −0.0028 | 0.0141 |

Between those rows, the 1.0×10¹⁷ holes per cm³ of a net doping of 10¹⁷ have this σ/τ, in the same unit:

```
    0.009175     0.000019     0.000003
    0.000019     0.000457    -0.000005
    0.000003    -0.000005     0.000027
```

Dividing by ne²/mₑ = 0.2818, also in that unit, gives 1/m in 1/mₑ:

```
    0.03256     0.00007     0.00001
    0.00007     0.00162    -0.00002
    0.00001    -0.00002     0.00009
```

Its principal masses are over 30 along [1 0 0], over 30 along [−1 2 0] and over 30 along (0.00, 0.01, 1.00). The conductivity mass of grains side by side is their harmonic mean, 87.5 mₑ, which says only that the band is flat and its carriers are localised. The Fermi level lies 0.253 eV from the edge, inside the gap, where one parabolic band of free electrons would hold 1.42×10¹⁵ per cm³. The density-of-states mass is therefore (1.00×10¹⁷/1.42×10¹⁵)^(2/3) = 17.0 mₑ.

With four different tenths of the k-points left out of the fit, though never the two at the edges, the conductivity mass is 88.19, 87.97, 88.35 and 87.87. Its largest change, 0.83 mₑ, is taken as the error from the sampling.

For electrons at 300 K, BoltzTraP2 returned these densities and conductivities, with σ/τ in 10¹⁶ S/(m s):

| Fermi level into the band (eV) | Electrons per cm³ | xx | xy | xz | yy | yz | zz |
| --- | --- | --- | --- | --- | --- | --- | --- |
| −0.290 | 1.27×10¹⁶ | 0.0012 | 0.0002 | 0.0000 | 0.0004 | 0.0000 | 0.0002 |
| −0.270 | 2.75×10¹⁶ | 0.0025 | 0.0004 | 0.0000 | 0.0008 | 0.0000 | 0.0004 |
| −0.250 | 5.96×10¹⁶ | 0.0055 | 0.0009 | −0.0001 | 0.0018 | 0.0000 | 0.0009 |
| −0.230 | 1.29×10¹⁷ | 0.0120 | 0.0020 | −0.0002 | 0.0038 | 0.0001 | 0.0020 |
| −0.210 | 2.80×10¹⁷ | 0.0260 | 0.0044 | −0.0005 | 0.0082 | 0.0002 | 0.0044 |
| −0.190 | 6.07×10¹⁷ | 0.0563 | 0.0094 | −0.0010 | 0.0179 | 0.0004 | 0.0096 |
| −0.170 | 1.31×10¹⁸ | 0.1219 | 0.0204 | −0.0022 | 0.0387 | 0.0009 | 0.0208 |
| −0.150 | 2.85×10¹⁸ | 0.2639 | 0.0442 | −0.0049 | 0.0837 | 0.0019 | 0.0450 |
| −0.130 | 6.17×10¹⁸ | 0.5704 | 0.0956 | −0.0105 | 0.1809 | 0.0040 | 0.0972 |
| −0.110 | 1.33×10¹⁹ | 1.2294 | 0.2060 | −0.0225 | 0.3893 | 0.0087 | 0.2090 |
| −0.090 | 2.88×10¹⁹ | 2.6319 | 0.4405 | −0.0479 | 0.8314 | 0.0184 | 0.4453 |
| −0.070 | 6.16×10¹⁹ | 5.5559 | 0.9277 | −0.0998 | 1.7457 | 0.0385 | 0.9300 |

Between those rows, the 1.0×10¹⁷ electrons per cm³ of a net doping of 10¹⁷ have this σ/τ, in the same unit:

```
    0.009273     0.001556    -0.000171
    0.001556     0.002944     0.000066
   -0.000171     0.000066     0.001584
```

Dividing by ne²/mₑ = 0.2818, also in that unit, gives 1/m in 1/mₑ:

```
    0.03291     0.00552    -0.00061
    0.00552     0.01045     0.00023
   -0.00061     0.00023     0.00562
```

Its principal masses are 29 along (0.97, 0.23, −0.02), over 30 along (−0.22, 0.97, 0.10) and over 30 along (0.04, −0.09, 0.99). The conductivity mass of grains side by side is their harmonic mean, 61.3 mₑ, which says only that the band is flat and its carriers are localised. The Fermi level lies 0.237 eV from the edge, inside the gap, where one parabolic band of free electrons would hold 2.66×10¹⁵ per cm³. The density-of-states mass is therefore (1.00×10¹⁷/2.66×10¹⁵)^(2/3) = 11.2 mₑ.

With four different tenths of the k-points left out of the fit, though never the two at the edges, the conductivity mass is 61.53, 61.48, 61.21 and 62.00. Its largest change, 0.74 mₑ, is taken as the error from the sampling. BoltzTraP2's four fits and sums, for both carriers, took 22 s on 4 CPUs (Intel Xeon @ 2.80GHz).

Hotter carriers reach further from the edge, where a band is no longer a parabola and other valleys begin:

| Carriers | T (K) | Lightest | Middle | Heaviest | Conductivity mass | Density-of-states mass |
| --- | --- | --- | --- | --- | --- | --- |
| holes | 300 | over 30 | over 30 | over 30 | over 30 | 17.0 |
| holes | 600 | over 30 | over 30 | over 30 | over 30 | 11.9 |
| holes | 900 | over 30 | over 30 | over 30 | over 30 | 9.19 |
| electrons | 300 | 29.2 | over 30 | over 30 | over 30 | 11.2 |
| electrons | 600 | over 30 | over 30 | over 30 | over 30 | 8.92 |
| electrons | 900 | over 30 | over 30 | over 30 | over 30 | 7.24 |

#### The undoped crystal

A band holds carriers as N = 2(m kT/2πħ²)^(3/2) levels at its edge would, with m the density-of-states mass above. Heat then excites nᵢ = √(N_c N_v) exp(−E_g/2kT) of each kind. The gap is 4.097 + 3.110 = 7.207 eV, with the correction from the dielectric-dependent hybrid of r²SCAN, and is kept at its value for atoms at rest.

| T (K) | N_c (per cm³) | N_v (per cm³) | E_g/2kT | nᵢ (per cm³) | Fermi level above the valence top (eV) |
| --- | --- | --- | --- | --- | --- |
| 300 | 9.44×10²⁰ | 1.76×10²¹ | 139.38 | 3.78×10⁻⁴⁰ | 3.611 |
| 600 | 1.89×10²¹ | 2.92×10²¹ | 69.69 | 1.27×10⁻⁹ | 3.615 |
| 900 | 2.54×10²¹ | 3.63×10²¹ | 46.46 | 20.2 | 3.617 |

### Ordering F3-36

#### The bands

The cell, in Å, is the one relaxed in r²SCAN+rVV10, with 48 atoms. Tensors below are in its Cartesian frame, directions in square brackets are the nearest short multiples of its vectors, within 8°, and k-points are fractions of its reciprocal vectors.

```
    8.9778    -0.0045     0.0095
   -4.3596     9.6210     0.0016
   -0.2432    -3.1965    11.7810
```

The density was found in r²SCAN without spin–orbit coupling, in VASP, with plane waves to 500 eV on a 3×3×3 mesh. rVV10, which serves the forces, is left out.

VASP printed these iterations, with the energy, its change and the residuals:

```
       N       E                     dE             d eps       ncg     rms          rms(c)
DAV:   1    -0.774506984615E+03   -0.77451E+03   -0.12220E+01 10500   0.199E+01    0.249E+01
DAV:   2    -0.774309410426E+03    0.19757E+00   -0.56020E+00 11655   0.205E+01    0.114E+01
DAV:   3    -0.774297417476E+03    0.11993E-01   -0.53009E+00 11760   0.224E+01    0.922E+00
DAV:   4    -0.773363450522E+03    0.93397E+00   -0.87966E-01 11535   0.792E+00    0.209E+00
DAV:   5    -0.773371209073E+03   -0.77586E-02   -0.25627E-01 12465   0.257E+00    0.191E+00
DAV:   6    -0.773367538338E+03    0.36707E-02   -0.23062E-02 11595   0.113E+00    0.103E+00
DAV:   7    -0.773364408687E+03    0.31297E-02   -0.57134E-03  9660   0.664E-01    0.593E-01
DAV:   8    -0.773363690283E+03    0.71840E-03   -0.21444E-03 10185   0.263E-01    0.216E-01
DAV:   9    -0.773363548291E+03    0.14199E-03   -0.41788E-04  8160   0.158E-01    0.791E-02
DAV:  10    -0.773363526533E+03    0.21757E-04   -0.80066E-05  5970   0.613E-02    0.282E-02
DAV:  11    -0.773363513059E+03    0.13474E-04   -0.44867E-05  5160   0.676E-02    0.683E-03
DAV:  12    -0.773363513772E+03   -0.71378E-06   -0.27192E-05  4635   0.380E-02
   1 F= -.77336351E+03 E0= -.77336351E+03  d E =-.187719E-42
```

Transport needs the bands' slopes within a few kT of each edge, which a uniform mesh smooths over where a valley is narrow. So the levels were found on a 6×6×4 mesh. No band bends sharply enough near an edge to need a finer spacing there. The mesh has 76 distinct k-points. 25 valence and 10 conduction bands come within 1.2 eV of the edges, and BoltzTraP2 fitted each by a Fourier series that reaches 103 Å in real space. The density, the levels and the fit took 2760 s on 60 CPUs (Intel Xeon).

These are the levels in eV that VASP returned at those k-points, beginning with the nearest to either edge. V1 is the highest valence level and C1 the lowest conduction level.

| k | V3 | V2 | V1 | C1 | C2 | C3 |
| --- | --- | --- | --- | --- | --- | --- |
| (0, 0.5, 0) | 2.0342 | 2.0713 | 2.0987 | 6.1838 | 6.2593 | 6.2997 |
| (0, 0, 0) | 2.0222 | 2.0692 | 2.1007 | 6.2018 | 6.2571 | 6.3066 |
| (0, 0.167, 0) | 2.0252 | 2.0695 | 2.1002 | 6.1977 | 6.2588 | 6.3047 |
| (0, 0.333, 0) | 2.0313 | 2.0706 | 2.0992 | 6.1885 | 6.2598 | 6.3010 |
| (0, 0, 0.25) | 2.0222 | 2.0683 | 2.0986 | 6.2089 | 6.2632 | 6.3055 |
| (0, 0.167, −0.25) | 2.0259 | 2.0692 | 2.0982 | 6.2022 | 6.2620 | 6.3042 |
| (0, 0.167, 0.25) | 2.0251 | 2.0688 | 2.0979 | 6.2052 | 6.2668 | 6.3016 |
| (0, 0.333, −0.25) | 2.0324 | 2.0711 | 2.0971 | 6.1922 | 6.2627 | 6.2992 |
| (0, 0.333, 0.25) | 2.0316 | 2.0705 | 2.0968 | 6.1948 | 6.2667 | 6.2969 |
| (0, 0, 0.5) | 2.0222 | 2.0674 | 2.0965 | 6.2156 | 6.2699 | 6.3038 |
| (0, 0.5, 0.25) | 2.0351 | 2.0718 | 2.0962 | 6.1885 | 6.2640 | 6.2958 |
| (0, 0.167, 0.5) | 2.0258 | 2.0684 | 2.0959 | 6.2097 | 6.2700 | 6.3005 |
| (0, 0.333, 0.5) | 2.0328 | 2.0708 | 2.0946 | 6.1986 | 6.2695 | 6.2946 |
| (0, 0.5, 0.5) | 2.0361 | 2.0722 | 2.0938 | 6.1933 | 6.2690 | 6.2919 |
| (0.167, 0, 0) | 2.0223 | 2.0705 | 2.0898 | 6.2151 | 6.2677 | 6.3183 |
| (0.167, 0.167, 0) | 2.0264 | 2.0724 | 2.0896 | 6.2088 | 6.2673 | 6.3169 |
| (0.167, −0.167, 0) | 2.0227 | 2.0690 | 2.0893 | 6.2132 | 6.2718 | 6.3125 |
| (0.167, 0.333, 0) | 2.0306 | 2.0731 | 2.0886 | 6.2004 | 6.2689 | 6.3115 |
| (0.167, −0.333, 0) | 2.0273 | 2.0694 | 2.0886 | 6.2049 | 6.2770 | 6.3038 |
| (0.167, 0, 0.25) | 2.0226 | 2.0696 | 2.0884 | 6.2193 | 6.2722 | 6.3180 |
| (0.167, 0.5, 0) | 2.0311 | 2.0716 | 2.0881 | 6.1985 | 6.2739 | 6.3047 |
| (0.167, 0, −0.25) | 2.0225 | 2.0698 | 2.0880 | 6.2212 | 6.2723 | 6.3149 |
| (0.167, 0.167, 0.25) | 2.0266 | 2.0719 | 2.0878 | 6.2134 | 6.2737 | 6.3132 |
| (0.167, −0.167, 0.25) | 2.0234 | 2.0681 | 2.0878 | 6.2154 | 6.2742 | 6.3145 |
| (0.167, 0.167, −0.25) | 2.0271 | 2.0718 | 2.0876 | 6.2132 | 6.2698 | 6.3143 |
| (0.167, −0.167, −0.25) | 2.0228 | 2.0685 | 2.0874 | 6.2200 | 6.2795 | 6.3063 |
| (0.167, −0.333, 0.25) | 2.0283 | 2.0689 | 2.0866 | 6.2060 | 6.2791 | 6.3057 |
| (0.167, 0, 0.5) | 2.0228 | 2.0690 | 2.0865 | 6.2253 | 6.2773 | 6.3134 |
| (0.167, 0.333, 0.25) | 2.0311 | 2.0731 | 2.0864 | 6.2043 | 6.2770 | 6.3045 |
| (0.167, −0.333, −0.25) | 2.0277 | 2.0690 | 2.0862 | 6.2107 | 6.2837 | 6.2988 |
| (0.167, 0.333, −0.25) | 2.0316 | 2.0730 | 2.0861 | 6.2043 | 6.2704 | 6.3099 |
| (0.167, 0.167, 0.5) | 2.0272 | 2.0712 | 2.0859 | 6.2183 | 6.2758 | 6.3104 |
| (0.167, −0.167, 0.5) | 2.0235 | 2.0675 | 2.0859 | 6.2222 | 6.2816 | 6.3086 |
| (0.167, 0.5, 0.25) | 2.0320 | 2.0717 | 2.0858 | 6.2007 | 6.2807 | 6.2997 |
| (0.167, 0.5, −0.25) | 2.0319 | 2.0715 | 2.0853 | 6.2029 | 6.2755 | 6.3043 |
| (0.167, −0.333, 0.5) | 2.0287 | 2.0684 | 2.0843 | 6.2117 | 6.2858 | 6.3003 |
| (0.167, 0.333, 0.5) | 2.0321 | 2.0727 | 2.0841 | 6.2085 | 6.2774 | 6.3040 |
| (0.167, 0.5, 0.5) | 2.0329 | 2.0715 | 2.0832 | 6.2051 | 6.2826 | 6.2991 |
| (0.5, 0, 0) | 2.0212 | 2.0607 | 2.0777 | 6.2725 | 6.2906 | 6.3140 |
| (0.5, 0, 0.25) | 2.0217 | 2.0582 | 2.0775 | 6.2730 | 6.2934 | 6.3092 |
| (0.5, 0, 0.5) | 2.0220 | 2.0556 | 2.0773 | 6.2736 | 6.2974 | 6.3032 |
| (0.333, 0.167, 0) | 2.0242 | 2.0687 | 2.0772 | 6.2401 | 6.2868 | 6.3258 |
| (0.333, 0.167, 0.25) | 2.0245 | 2.0667 | 2.0771 | 6.2412 | 6.2926 | 6.3182 |
| (0.333, 0.167, −0.25) | 2.0247 | 2.0654 | 2.0771 | 6.2424 | 6.2897 | 6.3205 |
| (0.333, 0.167, 0.5) | 2.0251 | 2.0633 | 2.0769 | 6.2441 | 6.2944 | 6.3144 |
| (0.333, 0, 0.25) | 2.0226 | 2.0665 | 2.0763 | 6.2467 | 6.2898 | 6.3211 |
| (0.333, 0, 0.5) | 2.0229 | 2.0637 | 2.0762 | 6.2502 | 6.2939 | 6.3146 |
| (0.333, 0, 0) | 2.0222 | 2.0682 | 2.0761 | 6.2459 | 6.2881 | 6.3245 |
| (0.333, 0, −0.25) | 2.0224 | 2.0655 | 2.0761 | 6.2495 | 6.2912 | 6.3196 |
| (0.5, 0.167, 0) | 2.0208 | 2.0603 | 2.0760 | 6.2722 | 6.2887 | 6.3155 |
| (0.5, 0.167, −0.25) | 2.0215 | 2.0582 | 2.0759 | 6.2698 | 6.2931 | 6.3099 |
| (0.5, 0.167, 0.25) | 2.0210 | 2.0580 | 2.0756 | 6.2725 | 6.2904 | 6.3136 |
| (0.5, 0.167, 0.5) | 2.0218 | 2.0557 | 2.0755 | 6.2704 | 6.2952 | 6.3066 |
| (0.333, 0.333, 0) | 2.0249 | 2.0689 | 2.0748 | 6.2345 | 6.2899 | 6.3219 |
| (0.333, 0.333, −0.25) | 2.0258 | 2.0658 | 2.0747 | 6.2362 | 6.2903 | 6.3213 |
| (0.333, 0.333, 0.25) | 2.0254 | 2.0664 | 2.0743 | 6.2347 | 6.2995 | 6.3121 |
| (0.333, 0.333, 0.5) | 2.0264 | 2.0632 | 2.0743 | 6.2365 | 6.2987 | 6.3126 |
| (0.333, −0.167, 0.25) | 2.0217 | 2.0654 | 2.0735 | 6.2456 | 6.2923 | 6.3199 |
| (0.333, −0.167, 0.5) | 2.0220 | 2.0637 | 2.0732 | 6.2492 | 6.2970 | 6.3126 |
| (0.333, −0.167, 0) | 2.0209 | 2.0675 | 2.0729 | 6.2465 | 6.2920 | 6.3219 |
| (0.333, −0.167, −0.25) | 2.0210 | 2.0658 | 2.0727 | 6.2503 | 6.2952 | 6.3166 |
| (0.5, 0.333, 0) | 2.0200 | 2.0595 | 2.0722 | 6.2693 | 6.2857 | 6.3213 |
| (0.5, 0.333, −0.25) | 2.0210 | 2.0577 | 2.0722 | 6.2656 | 6.2900 | 6.3156 |
| (0.5, 0.333, 0.25) | 2.0205 | 2.0576 | 2.0717 | 6.2673 | 6.2882 | 6.3203 |
| (0.5, 0.333, 0.5) | 2.0216 | 2.0558 | 2.0716 | 6.2641 | 6.2926 | 6.3132 |
| (0.333, 0.5, 0) | 2.0239 | 2.0682 | 2.0712 | 6.2345 | 6.2956 | 6.3166 |
| (0.333, 0.5, 0.25) | 2.0247 | 2.0655 | 2.0709 | 6.2331 | 6.3021 | 6.3141 |
| (0.333, 0.5, −0.25) | 2.0249 | 2.0662 | 2.0709 | 6.2364 | 6.2949 | 6.3177 |
| (0.333, −0.333, 0.25) | 2.0229 | 2.0645 | 2.0709 | 6.2385 | 6.2983 | 6.3188 |
| (0.333, −0.333, 0) | 2.0218 | 2.0669 | 2.0708 | 6.2404 | 6.2965 | 6.3181 |
| (0.333, 0.5, 0.5) | 2.0257 | 2.0634 | 2.0707 | 6.2349 | 6.3026 | 6.3133 |
| (0.333, −0.333, 0.5) | 2.0235 | 2.0634 | 2.0704 | 6.2414 | 6.3009 | 6.3136 |
| (0.333, −0.333, −0.25) | 2.0224 | 2.0661 | 2.0701 | 6.2434 | 6.3002 | 6.3116 |
| (0.5, 0.5, 0) | 2.0197 | 2.0592 | 2.0701 | 6.2670 | 6.2843 | 6.3278 |
| (0.5, 0.5, 0.25) | 2.0206 | 2.0574 | 2.0699 | 6.2638 | 6.2878 | 6.3228 |
| (0.5, 0.5, 0.5) | 2.0216 | 2.0557 | 2.0696 | 6.2611 | 6.2914 | 6.3179 |

BoltzTraP2 returned 2.1007 eV for the valence band's top and 6.1838 eV for the conduction band's bottom. Their difference is a gap of 4.083 eV, against 4.079 eV in the run that relaxed the cell, which had rVV10 and other settings. A semilocal gap is too narrow, and a hybrid functional widens it by mixing in exact exchange. In separate runs in our DFT code, the dielectric-dependent hybrid of r²SCAN made this state's gap 3.095 eV wider than r²SCAN did, so for transport the two sides were moved that much further apart. That matters only for carriers that heat excites across it, and leaves the masses as they are.

A series can swing between its points, so 36 further k-points beside the edges were calculated and kept out of the fit:

| k | V1 calculated | V1 fitted | C1 calculated | C1 fitted |
| --- | --- | --- | --- | --- |
| (−0.012, −0.007, 0.007) | 2.1007 | 2.1006 | 6.2019 | 6.2019 |
| (−0.009, 0.019, −0.039) | 2.1006 | 2.1006 | 6.2020 | 6.2020 |
| (0.032, −0.047, −0.024) | 2.1002 | 2.1002 | 6.2023 | 6.2024 |
| (0.059, 0.038, −0.102) | 2.0987 | 2.0986 | 6.2045 | 6.2047 |
| (−0.012, −0.007, 0.257) | 2.0984 | 2.0984 | 6.2093 | 6.2092 |
| (−0.009, 0.019, 0.211) | 2.0990 | 2.0991 | 6.2075 | 6.2075 |
| (0.032, −0.047, 0.226) | 2.0985 | 2.0985 | 6.2073 | 6.2074 |
| (0.059, 0.038, 0.148) | 2.0984 | 2.0983 | 6.2061 | 6.2062 |
| (−0.012, 0.159, 0.007) | 2.1002 | 2.1002 | 6.1983 | 6.1984 |
| (−0.009, 0.185, −0.039) | 2.1001 | 2.1001 | 6.1967 | 6.1967 |
| (0.032, 0.12, −0.024) | 2.1000 | 2.0999 | 6.1998 | 6.1999 |
| (0.059, 0.205, −0.102) | 2.0981 | 2.0978 | 6.1970 | 6.1972 |
| (−0.012, 0.159, −0.243) | 2.0983 | 2.0983 | 6.2025 | 6.2025 |
| (−0.009, 0.185, −0.289) | 2.0976 | 2.0976 | 6.2026 | 6.2026 |
| (0.032, 0.12, −0.274) | 2.0976 | 2.0975 | 6.2062 | 6.2062 |
| (0.059, 0.205, −0.352) | 2.0951 | 2.0948 | 6.2046 | 6.2048 |
| (−0.012, 0.326, 0.007) | 2.0992 | 2.0992 | 6.1892 | 6.1892 |
| (−0.009, 0.352, −0.039) | 2.0991 | 2.0991 | 6.1876 | 6.1876 |
| (0.032, 0.286, −0.024) | 2.0991 | 2.0989 | 6.1910 | 6.1910 |
| (0.059, 0.371, −0.102) | 2.0970 | 2.0967 | 6.1885 | 6.1886 |
| (−0.012, 0.326, −0.243) | 2.0972 | 2.0973 | 6.1924 | 6.1925 |
| (−0.009, 0.352, −0.289) | 2.0963 | 2.0964 | 6.1926 | 6.1927 |
| (0.032, 0.286, −0.274) | 2.0966 | 2.0964 | 6.1958 | 6.1959 |
| (0.059, 0.371, −0.352) | 2.0937 | 2.0934 | 6.1951 | 6.1952 |
| (−0.012, 0.493, 0.007) | 2.0986 | 2.0986 | 6.1839 | 6.1839 |
| (−0.009, −0.481, −0.039) | 2.0986 | 2.0986 | 6.1841 | 6.1841 |
| (0.032, 0.453, −0.024) | 2.0982 | 2.0982 | 6.1846 | 6.1847 |
| (0.059, −0.462, −0.102) | 2.0967 | 2.0967 | 6.1876 | 6.1878 |
| (−0.012, 0.493, 0.257) | 2.0960 | 2.0960 | 6.1890 | 6.1889 |
| (−0.009, −0.481, 0.211) | 2.0968 | 2.0968 | 6.1873 | 6.1874 |
| (0.032, 0.453, 0.226) | 2.0962 | 2.0962 | 6.1887 | 6.1889 |
| (0.059, −0.462, 0.148) | 2.0964 | 2.0964 | 6.1874 | 6.1877 |
| (−0.012, 0.493, −0.493) | 2.0937 | 2.0937 | 6.1933 | 6.1934 |
| (−0.009, −0.481, 0.461) | 2.0939 | 2.0938 | 6.1932 | 6.1932 |
| (0.032, 0.453, 0.476) | 2.0935 | 2.0933 | 6.1941 | 6.1941 |
| (0.059, −0.462, 0.398) | 2.0930 | 2.0928 | 6.1939 | 6.1941 |

Over all the bands, weighted by how near each level is to its edge, the root mean square miss is 0.2 meV. The series doesn't overshoot the calculated edges.

#### Valleys and band edges

A valley is a minimum of a band's distance from the gap. Minima with a barrier of under 15 meV between them count as one valley, which is placed at a point of symmetry if it holds one, and its depth is that of its lowest point. These lie within 0.3 eV of their edge. Copies are those that symmetry makes, less any that are joined in that way, and more copies or bands hold more carriers at the same energy.

| Carriers | k | Depth (eV) | Copies | Bands |
| --- | --- | --- | --- | --- |
| holes | (0, 0, 0) | 0.000 | 1 | 1 |
| holes | (0, 0.5, 0.5) | 0.027 | 1 | 1 |
| holes | (0, 0.5, 0.5) | 0.065 | 1 | 1 |
| electrons | (0, 0.5, 0) | 0.000 | 1 | 1 |
| electrons | (0, 0, 0) | 0.073 | 1 | 1 |
| electrons | (0, 0.5, 0.5) | 0.108 | 1 | 1 |
| electrons | (0.5, 0.5, 0) | 0.149 | 1 | 1 |

The highest valence band is 0.03 eV wide among the calculated points, and the lowest conduction band 0.09 eV.

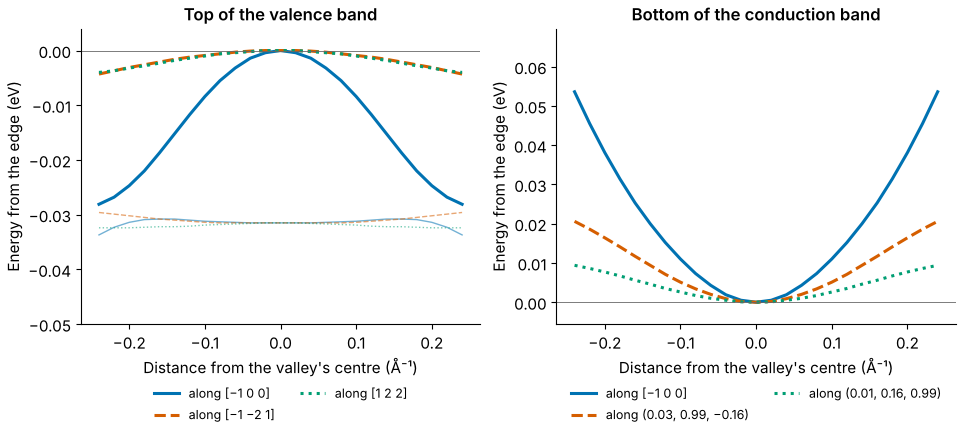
The interpolated bands of ordering F3-36 of Cs15Na3Nb2V2AsPO24 (F3) near each edge, in r²SCAN, along the three principal axes of that side's conductivity. Thick lines are the band at the edge, and thin ones any of the next three that come into view. The two panels have their own scales.

The band at the holes' edge, in eV from that edge, through k = (0, 0, 0):

| Distance (Å⁻¹) | Along [−1 0 0] | Along [−1 −2 1] | Along [1 2 2] |
| --- | --- | --- | --- |
| −0.24 | −0.0281 | −0.0043 | −0.0040 |
| −0.22 | −0.0268 | −0.0037 | −0.0037 |
| −0.20 | −0.0247 | −0.0031 | −0.0032 |
| −0.18 | −0.0220 | −0.0026 | −0.0028 |
| −0.16 | −0.0187 | −0.0021 | −0.0023 |
| −0.14 | −0.0152 | −0.0016 | −0.0018 |
| −0.12 | −0.0117 | −0.0012 | −0.0014 |
| −0.10 | −0.0084 | −0.0009 | −0.0010 |
| −0.08 | −0.0055 | −0.0006 | −0.0006 |
| −0.06 | −0.0032 | −0.0003 | −0.0004 |
| −0.04 | −0.0014 | −0.0001 | −0.0002 |
| −0.02 | −0.0004 | 0.0000 | 0.0000 |
| 0.00 | 0.0000 | 0.0000 | 0.0000 |
| 0.02 | −0.0004 | 0.0000 | 0.0000 |
| 0.04 | −0.0014 | −0.0001 | −0.0002 |
| 0.06 | −0.0032 | −0.0003 | −0.0004 |
| 0.08 | −0.0055 | −0.0006 | −0.0006 |
| 0.10 | −0.0084 | −0.0009 | −0.0010 |
| 0.12 | −0.0117 | −0.0012 | −0.0014 |
| 0.14 | −0.0152 | −0.0016 | −0.0018 |
| 0.16 | −0.0187 | −0.0021 | −0.0023 |
| 0.18 | −0.0220 | −0.0026 | −0.0028 |
| 0.20 | −0.0247 | −0.0031 | −0.0032 |
| 0.22 | −0.0268 | −0.0037 | −0.0037 |
| 0.24 | −0.0281 | −0.0043 | −0.0040 |

Its rise is its mean move away from the gap at ±0.04 Å⁻¹, and a parabola has m/mₑ = 3.81 eV Å² × k² over that rise. These masses are the fitted series' at this one point, and the next section's average over all the warm carriers.

| Along | Rise (meV) | Mass (mₑ) |
| --- | --- | --- |
| [−1 0 0] | 1.40 | 4.4 |
| [−1 −2 1] | 0.10 | flat |
| [1 2 2] | 0.20 | flat |

The band at the electrons' edge, in eV from that edge, through k = (0, 0.5, 0):

| Distance (Å⁻¹) | Along [−1 0 0] | Along (0.03, 0.99, −0.16) | Along (0.01, 0.16, 0.99) |
| --- | --- | --- | --- |
| −0.24 | 0.0536 | 0.0206 | 0.0094 |
| −0.22 | 0.0455 | 0.0186 | 0.0086 |
| −0.20 | 0.0381 | 0.0164 | 0.0077 |
| −0.18 | 0.0314 | 0.0141 | 0.0067 |
| −0.16 | 0.0253 | 0.0117 | 0.0056 |
| −0.14 | 0.0200 | 0.0094 | 0.0046 |
| −0.12 | 0.0152 | 0.0071 | 0.0035 |
| −0.10 | 0.0110 | 0.0051 | 0.0026 |
| −0.08 | 0.0073 | 0.0034 | 0.0017 |
| −0.06 | 0.0043 | 0.0020 | 0.0010 |
| −0.04 | 0.0019 | 0.0009 | 0.0005 |
| −0.02 | 0.0005 | 0.0002 | 0.0001 |
| 0.00 | 0.0000 | 0.0000 | 0.0000 |
| 0.02 | 0.0005 | 0.0002 | 0.0001 |
| 0.04 | 0.0019 | 0.0009 | 0.0005 |
| 0.06 | 0.0043 | 0.0020 | 0.0010 |
| 0.08 | 0.0073 | 0.0034 | 0.0017 |
| 0.10 | 0.0110 | 0.0051 | 0.0026 |
| 0.12 | 0.0152 | 0.0071 | 0.0035 |
| 0.14 | 0.0200 | 0.0094 | 0.0046 |
| 0.16 | 0.0253 | 0.0117 | 0.0056 |
| 0.18 | 0.0314 | 0.0141 | 0.0067 |
| 0.20 | 0.0381 | 0.0164 | 0.0077 |
| 0.22 | 0.0455 | 0.0186 | 0.0086 |
| 0.24 | 0.0536 | 0.0206 | 0.0094 |

Its rises and masses are found in the same way.

| Along | Rise (meV) | Mass (mₑ) |
| --- | --- | --- |
| [−1 0 0] | 1.90 | 3.2 |
| (0.03, 0.99, −0.16) | 0.90 | 6.8 |
| (0.01, 0.16, 0.99) | 0.50 | 12 |

#### Effective masses

The mass that counts for conduction averages over every valley and band that the carriers occupy. With one time τ between collisions, σ = ne²τ/m, so the calculated σ/τ and n give the tensor 1/m without any knowledge of τ.

For holes at 300 K, BoltzTraP2 returned these densities and conductivities, with σ/τ in 10¹⁶ S/(m s):

| Fermi level into the band (eV) | Holes per cm³ | xx | xy | xz | yy | yz | zz |
| --- | --- | --- | --- | --- | --- | --- | --- |
| −0.310 | 1.03×10¹⁶ | 0.0009 | 0.0000 | 0.0000 | 0.0000 | 0.0000 | 0.0000 |
| −0.290 | 2.24×10¹⁶ | 0.0020 | 0.0000 | 0.0000 | 0.0001 | 0.0000 | 0.0001 |
| −0.270 | 4.86×10¹⁶ | 0.0044 | 0.0000 | 0.0000 | 0.0002 | 0.0000 | 0.0001 |
| −0.250 | 1.05×10¹⁷ | 0.0096 | 0.0000 | 0.0000 | 0.0004 | −0.0001 | 0.0003 |
| −0.230 | 2.28×10¹⁷ | 0.0208 | 0.0000 | 0.0000 | 0.0009 | −0.0002 | 0.0006 |
| −0.210 | 4.95×10¹⁷ | 0.0451 | −0.0001 | 0.0000 | 0.0019 | −0.0003 | 0.0013 |
| −0.190 | 1.07×10¹⁸ | 0.0976 | −0.0001 | −0.0001 | 0.0041 | −0.0007 | 0.0028 |
| −0.170 | 2.32×10¹⁸ | 0.2114 | −0.0003 | −0.0001 | 0.0089 | −0.0016 | 0.0061 |
| −0.150 | 5.03×10¹⁸ | 0.4575 | −0.0007 | −0.0003 | 0.0193 | −0.0034 | 0.0131 |
| −0.130 | 1.09×10¹⁹ | 0.9878 | −0.0015 | −0.0006 | 0.0417 | −0.0074 | 0.0283 |
| −0.110 | 2.35×10¹⁹ | 2.1233 | −0.0032 | −0.0013 | 0.0899 | −0.0158 | 0.0609 |
| −0.090 | 5.06×10¹⁹ | 4.5205 | −0.0068 | −0.0026 | 0.1928 | −0.0337 | 0.1295 |

Between those rows, the 1.0×10¹⁷ holes per cm³ of a net doping of 10¹⁷ have this σ/τ, in the same unit:

```
    0.009109    -0.000014    -0.000005
   -0.000014     0.000383    -0.000068
   -0.000005    -0.000068     0.000261
```

Dividing by ne²/mₑ = 0.2818, also in that unit, gives 1/m in 1/mₑ:

```
    0.03232    -0.00005    -0.00002
   -0.00005     0.00136    -0.00024
   -0.00002    -0.00024     0.00093
```

Its principal masses are over 30 along [1 0 0], over 30 along [1 2 −1] and over 30 along [1 2 2]. The conductivity mass of grains side by side is their harmonic mean, 86.7 mₑ, which says only that the band is flat and its carriers are localised. The Fermi level lies 0.251 eV from the edge, inside the gap, where one parabolic band of free electrons would hold 1.50×10¹⁵ per cm³. The density-of-states mass is therefore (1.00×10¹⁷/1.50×10¹⁵)^(2/3) = 16.4 mₑ.

With four different tenths of the k-points left out of the fit, though never the two at the edges, the conductivity mass is 87.71, 87.48, 87.87 and 87.31. Its largest change, 1.2 mₑ, is taken as the error from the sampling.

For electrons at 300 K, BoltzTraP2 returned these densities and conductivities, with σ/τ in 10¹⁶ S/(m s):

| Fermi level into the band (eV) | Electrons per cm³ | xx | xy | xz | yy | yz | zz |
| --- | --- | --- | --- | --- | --- | --- | --- |
| −0.280 | 1.16×10¹⁶ | 0.0052 | −0.0001 | 0.0000 | 0.0006 | −0.0001 | 0.0002 |
| −0.260 | 2.50×10¹⁶ | 0.0112 | −0.0003 | −0.0001 | 0.0014 | −0.0001 | 0.0005 |
| −0.240 | 5.43×10¹⁶ | 0.0242 | −0.0007 | −0.0002 | 0.0029 | −0.0003 | 0.0011 |
| −0.220 | 1.18×10¹⁷ | 0.0525 | −0.0014 | −0.0005 | 0.0064 | −0.0006 | 0.0024 |
| −0.200 | 2.55×10¹⁷ | 0.1137 | −0.0031 | −0.0010 | 0.0138 | −0.0014 | 0.0053 |
| −0.180 | 5.53×10¹⁷ | 0.2464 | −0.0068 | −0.0022 | 0.0299 | −0.0029 | 0.0114 |
| −0.160 | 1.20×10¹⁸ | 0.5339 | −0.0147 | −0.0048 | 0.0649 | −0.0063 | 0.0248 |
| −0.140 | 2.59×10¹⁸ | 1.1558 | −0.0318 | −0.0103 | 0.1403 | −0.0137 | 0.0536 |
| −0.120 | 5.61×10¹⁸ | 2.4983 | −0.0686 | −0.0223 | 0.3028 | −0.0296 | 0.1156 |
| −0.100 | 1.21×10¹⁹ | 5.3827 | −0.1474 | −0.0480 | 0.6500 | −0.0634 | 0.2483 |
| −0.080 | 2.60×10¹⁹ | 11.5178 | −0.3136 | −0.1020 | 1.3802 | −0.1341 | 0.5275 |
| −0.060 | 5.53×10¹⁹ | 24.2922 | −0.6537 | −0.2122 | 2.8645 | −0.2759 | 1.0958 |

Between those rows, the 1.0×10¹⁷ electrons per cm³ of a net doping of 10¹⁷ have this σ/τ, in the same unit:

```
    0.044594    -0.001227    -0.000400
   -0.001227     0.005421    -0.000531
   -0.000400    -0.000531     0.002070
```

Dividing by ne²/mₑ = 0.2818, also in that unit, gives 1/m in 1/mₑ:

```
    0.15825    -0.00435    -0.00142
   -0.00435     0.01924    -0.00188
   -0.00142    -0.00188     0.00735
```

Its principal masses are 6.3 along [1 0 0], over 30 along (0.03, 0.99, −0.16) and over 30 along (0.01, 0.16, 0.99). The conductivity mass of grains side by side is their harmonic mean, 16.2 mₑ. The Fermi level lies 0.224 eV from the edge, inside the gap, where one parabolic band of free electrons would hold 4.30×10¹⁵ per cm³. The density-of-states mass is therefore (1.00×10¹⁷/4.30×10¹⁵)^(2/3) = 8.15 mₑ.

With four different tenths of the k-points left out of the fit, though never the two at the edges, the conductivity mass is 16.18, 16.22, 16.25 and 16.23. Its largest change, 0.053 mₑ, is taken as the error from the sampling. BoltzTraP2's four fits and sums, for both carriers, took 13 s on 4 CPUs (AMD EPYC).

Hotter carriers reach further from the edge, where a band is no longer a parabola and other valleys begin:

| Carriers | T (K) | Lightest | Middle | Heaviest | Conductivity mass | Density-of-states mass |
| --- | --- | --- | --- | --- | --- | --- |
| holes | 300 | over 30 | over 30 | over 30 | over 30 | 16.4 |
| holes | 600 | over 30 | over 30 | over 30 | over 30 | 11.8 |
| holes | 900 | over 30 | over 30 | over 30 | over 30 | 9.12 |
| electrons | 300 | 6.31 | over 30 | over 30 | 16.2 | 8.15 |
| electrons | 600 | 12.8 | over 30 | over 30 | over 30 | 7.56 |
| electrons | 900 | 21.1 | over 30 | over 30 | over 30 | 6.87 |

#### The undoped crystal

A band holds carriers as N = 2(m kT/2πħ²)^(3/2) levels at its edge would, with m the density-of-states mass above. Heat then excites nᵢ = √(N_c N_v) exp(−E_g/2kT) of each kind. The gap is 4.083 + 3.095 = 7.178 eV, with the correction from the dielectric-dependent hybrid of r²SCAN, and is kept at its value for atoms at rest.

| T (K) | N_c (per cm³) | N_v (per cm³) | E_g/2kT | nᵢ (per cm³) | Fermi level above the valence top (eV) |
| --- | --- | --- | --- | --- | --- |
| 300 | 5.84×10²⁰ | 1.67×10²¹ | 138.83 | 5.02×10⁻⁴⁰ | 3.603 |
| 600 | 1.48×10²¹ | 2.88×10²¹ | 69.42 | 1.47×10⁻⁹ | 3.606 |
| 900 | 2.35×10²¹ | 3.59×10²¹ | 46.28 | 23.2 | 3.606 |

### The polymorph's means

Each ordering counts by the share that it stands for at 300 K, among those that have the value.

| Ordering | Share | Holes' mass | Electrons' mass |
| --- | --- | --- | --- |
| F3-1 | 0.281 | 311 | 64.5 |
| F3-5 | 0.382 | 87.5 | 61.3 |
| F3-36 | 0.273 | 86.7 | 16.2 |
| Mean | 0.935 | none | none |

#### Limits

A mass's error bar is its largest change when a tenth of the k-points is left out of the fit. That covers the sampling alone, and not the functional or the model. No Boltzmann mobility of F3-1 is given for holes. The holes' conductivity mass is over 3 electron masses, so they would go only about an atomic spacing between collisions, and band transport doesn't describe them. No Boltzmann mobility of F3-1 is given for electrons. The electrons' conductivity mass is over 3 electron masses, so they would go only about an atomic spacing between collisions, and band transport doesn't describe them. Whether the crystal can be doped is a question for its defects.

## Thermoelectric transport

The bands are VASP's, in r²SCAN, with a Hubbard U where the polymorph has one.

### Thermoelectric transport in Cs15Na3Nb2V2AsPO24 (F3)

The values are means over the orderings F3-1 (28%), F3-5 (38%) and F3-36 (27%), by the shares that they stand for at 300 K. The other 6% of the polymorph is left out, and may differ. Each is treated as a perfect crystal, so the scattering by disorder among them is left out. The bands, and any rates of scattering, are those of the calculation of the carriers.

### Ordering F3-1

#### From the bands alone

The Seebeck coefficient S is the mean entropy that a carrier takes with it, over its charge. It depends on how the time between collisions changes with energy, and not on its size, so with few carriers, all of one kind, the bands nearly settle it. Rigid bands are filled to each doping. Two simple models show how much it hangs on the scattering: one time for all carriers, and a rate in proportion to the density of states, as sound waves give. σ/τ is the conductivity for each second of that one time. A mean S is tr(σS)/tr σ, in which each direction counts by its conductivity, so off-diagonal terms can put it outside the three entries shown. The second model's rate can turn the sign of S, which is that model's doing and no prediction. Where heat excites about as many carriers as the doping gives, electrons and holes cancel in S, which then hangs on the gap and on the ratio of their times.

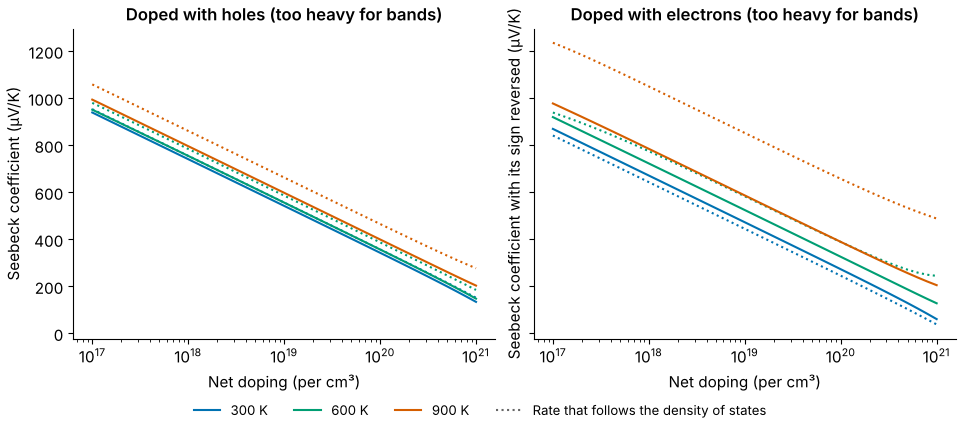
The Seebeck coefficient of ordering F3-1 of Cs15Na3Nb2V2AsPO24 (F3) from its bands alone, for grains side by side. Solid lines give every carrier the same time between collisions, and dotted ones a rate of scattering in proportion to the density of states. Where the carriers are too heavy for bands, the values are only formal.

With holes, which are too heavy for band transport, so that these are formal values, BoltzTraP2's sums give the following, with S in μV/K:

| T (K) | Net doping per cm³ | Fermi level into the band (eV) | S xx | S yy | S zz | Mean S | Mean S in the second model | σ/τ (S/(m s)) |
| --- | --- | --- | --- | --- | --- | --- | --- | --- |
| 300 | 10¹⁷ | −0.264 | +949 | +938 | +914 | +939 | +953 | 9.06×10¹² |
| 300 | 3×10¹⁷ | −0.236 | +855 | +844 | +819 | +845 | +859 | 2.72×10¹³ |
| 300 | 10¹⁸ | −0.205 | +751 | +740 | +715 | +741 | +755 | 9.06×10¹³ |
| 300 | 3×10¹⁸ | −0.176 | +656 | +645 | +621 | +646 | +660 | 2.72×10¹⁴ |
| 300 | 10¹⁹ | −0.145 | +552 | +541 | +517 | +542 | +557 | 9.04×10¹⁴ |
| 300 | 3×10¹⁹ | −0.117 | +457 | +446 | +422 | +448 | +462 | 2.70×10¹⁵ |
| 300 | 10²⁰ | −0.085 | +353 | +342 | +317 | +343 | +357 | 8.87×10¹⁵ |
| 300 | 3×10²⁰ | −0.056 | +256 | +245 | +220 | +246 | +261 | 2.55×10¹⁶ |
| 300 | 10²¹ | −0.020 | +144 | +132 | +106 | +134 | +152 | 7.33×10¹⁶ |
| 600 | 10¹⁷ | −0.547 | +963 | +946 | +934 | +951 | +980 | 4.70×10¹² |
| 600 | 3×10¹⁷ | −0.490 | +870 | +852 | +841 | +858 | +887 | 1.41×10¹³ |
| 600 | 10¹⁸ | −0.428 | +768 | +748 | +739 | +755 | +784 | 4.71×10¹³ |
| 600 | 3×10¹⁸ | −0.371 | +674 | +653 | +644 | +660 | +690 | 1.41×10¹⁴ |
| 600 | 10¹⁹ | −0.308 | +570 | +549 | +540 | +556 | +586 | 4.71×10¹⁴ |
| 600 | 3×10¹⁹ | −0.251 | +475 | +454 | +445 | +461 | +491 | 1.41×10¹⁵ |
| 600 | 10²⁰ | −0.189 | +371 | +350 | +341 | +357 | +387 | 4.64×10¹⁵ |
| 600 | 3×10²⁰ | −0.130 | +274 | +252 | +244 | +260 | +292 | 1.34×10¹⁶ |
| 600 | 10²¹ | −0.060 | +165 | +138 | +131 | +148 | +185 | 3.94×10¹⁶ |
| 900 | 10¹⁷ | −0.831 | +1041 | +955 | +985 | +994 | +1059 | 3.50×10¹² |
| 900 | 3×10¹⁷ | −0.746 | +947 | +861 | +891 | +900 | +964 | 1.05×10¹³ |
| 900 | 10¹⁸ | −0.652 | +843 | +757 | +787 | +796 | +861 | 3.50×10¹³ |
| 900 | 3×10¹⁸ | −0.567 | +749 | +663 | +693 | +702 | +767 | 1.05×10¹⁴ |
| 900 | 10¹⁹ | −0.473 | +645 | +559 | +589 | +598 | +663 | 3.50×10¹⁴ |
| 900 | 3×10¹⁹ | −0.388 | +551 | +464 | +495 | +503 | +569 | 1.05×10¹⁵ |
| 900 | 10²⁰ | −0.294 | +448 | +359 | +391 | +400 | +465 | 3.46×10¹⁵ |
| 900 | 3×10²⁰ | −0.206 | +355 | +262 | +297 | +305 | +373 | 1.01×10¹⁶ |
| 900 | 10²¹ | −0.102 | +261 | +150 | +198 | +203 | +277 | 3.06×10¹⁶ |

With four different tenths of the k-points left out of the fit, the mean S at 300 K and 10¹⁹ holes per cm³ is +542.4, +542.4, +542.4 and +542.5.

With electrons, which are too heavy for band transport, so that these are formal values, BoltzTraP2's sums give the following, with S in μV/K:

| T (K) | Net doping per cm³ | Fermi level into the band (eV) | S xx | S yy | S zz | Mean S | Mean S in the second model | σ/τ (S/(m s)) |
| --- | --- | --- | --- | --- | --- | --- | --- | --- |
| 300 | 10¹⁷ | −0.236 | −880 | −857 | −845 | −870 | −842 | 4.37×10¹³ |
| 300 | 3×10¹⁷ | −0.207 | −785 | −763 | −751 | −775 | −747 | 1.31×10¹⁴ |
| 300 | 10¹⁸ | −0.176 | −681 | −659 | −647 | −671 | −643 | 4.37×10¹⁴ |
| 300 | 3×10¹⁸ | −0.148 | −587 | −564 | −552 | −577 | −549 | 1.31×10¹⁵ |
| 300 | 10¹⁹ | −0.116 | −483 | −460 | −448 | −473 | −445 | 4.34×10¹⁵ |
| 300 | 3×10¹⁹ | −0.088 | −388 | −365 | −353 | −378 | −350 | 1.29×10¹⁶ |
| 300 | 10²⁰ | −0.056 | −283 | −260 | −248 | −273 | −245 | 4.12×10¹⁶ |
| 300 | 3×10²⁰ | −0.026 | −186 | −161 | −150 | −176 | −149 | 1.10×10¹⁷ |
| 300 | 10²¹ | +0.013 | −73 | −40 | −31 | −61 | −38 | 2.47×10¹⁷ |
| 600 | 10¹⁷ | −0.508 | −934 | −892 | −894 | −920 | −939 | 1.96×10¹³ |
| 600 | 3×10¹⁷ | −0.451 | −840 | −799 | −802 | −826 | −866 | 5.88×10¹³ |
| 600 | 10¹⁸ | −0.389 | −737 | −696 | −701 | −723 | −775 | 1.96×10¹⁴ |
| 600 | 3×10¹⁸ | −0.332 | −642 | −602 | −607 | −628 | −685 | 5.88×10¹⁴ |
| 600 | 10¹⁹ | −0.270 | −539 | −498 | −504 | −525 | −583 | 1.95×10¹⁵ |
| 600 | 3×10¹⁹ | −0.213 | −444 | −403 | −410 | −430 | −490 | 5.83×10¹⁵ |
| 600 | 10²⁰ | −0.149 | −340 | −298 | −306 | −326 | −389 | 1.90×10¹⁶ |
| 600 | 3×10²⁰ | −0.090 | −246 | −201 | −210 | −231 | −304 | 5.33×10¹⁶ |
| 600 | 10²¹ | −0.016 | −145 | −88 | −108 | −128 | −245 | 1.41×10¹⁷ |
| 900 | 10¹⁷ | −0.786 | −981 | −955 | −1024 | −978 | −1236 | 1.45×10¹³ |
| 900 | 3×10¹⁷ | −0.701 | −888 | −867 | −943 | −887 | −1152 | 4.36×10¹³ |
| 900 | 10¹⁸ | −0.607 | −785 | −765 | −844 | −785 | −1050 | 1.46×10¹⁴ |
| 900 | 3×10¹⁸ | −0.522 | −691 | −671 | −751 | −690 | −956 | 4.37×10¹⁴ |
| 900 | 10¹⁹ | −0.429 | −587 | −568 | −647 | −587 | −852 | 1.45×10¹⁵ |
| 900 | 3×10¹⁹ | −0.343 | −493 | −473 | −553 | −492 | −758 | 4.35×10¹⁵ |
| 900 | 10²⁰ | −0.248 | −389 | −370 | −453 | −389 | −657 | 1.43×10¹⁶ |
| 900 | 3×10²⁰ | −0.160 | −296 | −279 | −367 | −297 | −570 | 4.14×10¹⁶ |
| 900 | 10²¹ | −0.052 | −199 | −192 | −302 | −205 | −488 | 1.23×10¹⁷ |

With four different tenths of the k-points left out of the fit, the mean S at 300 K and 10¹⁹ electrons per cm³ is −472.7, −472.8, −472.8 and −472.4.

### Ordering F3-5

#### From the bands alone

The Seebeck coefficient S is the mean entropy that a carrier takes with it, over its charge. It depends on how the time between collisions changes with energy, and not on its size, so with few carriers, all of one kind, the bands nearly settle it. Rigid bands are filled to each doping. Two simple models show how much it hangs on the scattering: one time for all carriers, and a rate in proportion to the density of states, as sound waves give. σ/τ is the conductivity for each second of that one time. A mean S is tr(σS)/tr σ, in which each direction counts by its conductivity, so off-diagonal terms can put it outside the three entries shown. The second model's rate can turn the sign of S, which is that model's doing and no prediction. Where heat excites about as many carriers as the doping gives, electrons and holes cancel in S, which then hangs on the gap and on the ratio of their times.

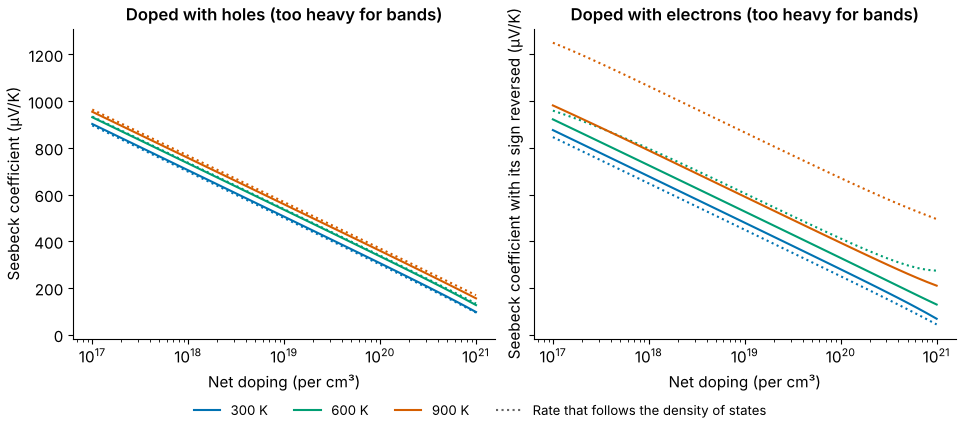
The Seebeck coefficient of ordering F3-5 of Cs15Na3Nb2V2AsPO24 (F3) from its bands alone, for grains side by side. Solid lines give every carrier the same time between collisions, and dotted ones a rate of scattering in proportion to the density of states. Where the carriers are too heavy for bands, the values are only formal.

With holes, which are too heavy for band transport, so that these are formal values, BoltzTraP2's sums give the following, with S in μV/K:

| T (K) | Net doping per cm³ | Fermi level into the band (eV) | S xx | S yy | S zz | Mean S | Mean S in the second model | σ/τ (S/(m s)) |
| --- | --- | --- | --- | --- | --- | --- | --- | --- |
| 300 | 10¹⁷ | −0.253 | +900 | +942 | +913 | +902 | +896 | 3.22×10¹³ |
| 300 | 3×10¹⁷ | −0.224 | +806 | +848 | +819 | +808 | +801 | 9.66×10¹³ |
| 300 | 10¹⁸ | −0.193 | +702 | +744 | +715 | +704 | +698 | 3.22×10¹⁴ |
| 300 | 3×10¹⁸ | −0.165 | +607 | +649 | +620 | +609 | +603 | 9.65×10¹⁴ |
| 300 | 10¹⁹ | −0.134 | +503 | +545 | +516 | +505 | +499 | 3.21×10¹⁵ |
| 300 | 3×10¹⁹ | −0.105 | +408 | +450 | +422 | +410 | +404 | 9.55×10¹⁵ |
| 300 | 10²⁰ | −0.073 | +304 | +345 | +317 | +306 | +300 | 3.10×10¹⁶ |
| 300 | 3×10²⁰ | −0.044 | +207 | +247 | +219 | +209 | +203 | 8.62×10¹⁶ |
| 300 | 10²¹ | −0.007 | +95 | +132 | +102 | +97 | +94 | 2.20×10¹⁷ |
| 600 | 10¹⁷ | −0.532 | +930 | +951 | +952 | +931 | +934 | 1.47×10¹³ |
| 600 | 3×10¹⁷ | −0.475 | +835 | +859 | +866 | +837 | +840 | 4.42×10¹³ |
| 600 | 10¹⁸ | −0.413 | +732 | +755 | +768 | +733 | +736 | 1.47×10¹⁴ |
| 600 | 3×10¹⁸ | −0.356 | +637 | +661 | +674 | +638 | +641 | 4.42×10¹⁴ |
| 600 | 10¹⁹ | −0.293 | +533 | +557 | +571 | +535 | +538 | 1.47×10¹⁵ |
| 600 | 3×10¹⁹ | −0.236 | +438 | +462 | +476 | +440 | +443 | 4.39×10¹⁵ |
| 600 | 10²⁰ | −0.173 | +334 | +358 | +372 | +335 | +339 | 1.44×10¹⁶ |
| 600 | 3×10²⁰ | −0.114 | +237 | +261 | +278 | +238 | +242 | 4.11×10¹⁶ |
| 600 | 10²¹ | −0.044 | +125 | +149 | +179 | +127 | +133 | 1.14×10¹⁷ |
| 900 | 10¹⁷ | −0.814 | +951 | +996 | +1140 | +955 | +964 | 9.81×10¹² |
| 900 | 3×10¹⁷ | −0.729 | +856 | +902 | +1050 | +860 | +870 | 2.94×10¹³ |
| 900 | 10¹⁸ | −0.636 | +752 | +798 | +947 | +756 | +766 | 9.81×10¹³ |
| 900 | 3×10¹⁸ | −0.551 | +658 | +704 | +853 | +662 | +671 | 2.94×10¹⁴ |
| 900 | 10¹⁹ | −0.457 | +554 | +600 | +750 | +558 | +568 | 9.79×10¹⁴ |
| 900 | 3×10¹⁹ | −0.372 | +459 | +506 | +656 | +463 | +473 | 2.93×10¹⁵ |
| 900 | 10²⁰ | −0.277 | +355 | +402 | +554 | +359 | +369 | 9.62×10¹⁵ |
| 900 | 3×10²⁰ | −0.189 | +259 | +308 | +466 | +263 | +274 | 2.78×10¹⁶ |
| 900 | 10²¹ | −0.085 | +150 | +206 | +385 | +155 | +169 | 8.02×10¹⁶ |

With four different tenths of the k-points left out of the fit, the mean S at 300 K and 10¹⁹ holes per cm³ is +505.4, +505.3, +505.6 and +505.4.

With electrons, which are too heavy for band transport, so that these are formal values, BoltzTraP2's sums give the following, with S in μV/K:

| T (K) | Net doping per cm³ | Fermi level into the band (eV) | S xx | S yy | S zz | Mean S | Mean S in the second model | σ/τ (S/(m s)) |
| --- | --- | --- | --- | --- | --- | --- | --- | --- |
| 300 | 10¹⁷ | −0.237 | −886 | −862 | −849 | −876 | −846 | 4.60×10¹³ |
| 300 | 3×10¹⁷ | −0.208 | −792 | −768 | −754 | −782 | −751 | 1.38×10¹⁴ |
| 300 | 10¹⁸ | −0.177 | −688 | −664 | −650 | −678 | −648 | 4.60×10¹⁴ |
| 300 | 3×10¹⁸ | −0.149 | −593 | −569 | −555 | −583 | −553 | 1.38×10¹⁵ |
| 300 | 10¹⁹ | −0.117 | −490 | −465 | −452 | −479 | −449 | 4.58×10¹⁵ |
| 300 | 3×10¹⁹ | −0.089 | −395 | −370 | −357 | −384 | −354 | 1.36×10¹⁶ |
| 300 | 10²⁰ | −0.057 | −290 | −265 | −252 | −280 | −250 | 4.36×10¹⁶ |
| 300 | 3×10²⁰ | −0.027 | −193 | −167 | −153 | −183 | −154 | 1.18×10¹⁷ |
| 300 | 10²¹ | +0.011 | −79 | −47 | −35 | −68 | −44 | 2.74×10¹⁷ |
| 600 | 10¹⁷ | −0.509 | −936 | −896 | −894 | −922 | −959 | 2.12×10¹³ |
| 600 | 3×10¹⁷ | −0.452 | −841 | −803 | −803 | −828 | −888 | 6.36×10¹³ |
| 600 | 10¹⁸ | −0.390 | −738 | −701 | −702 | −725 | −797 | 2.12×10¹⁴ |
| 600 | 3×10¹⁸ | −0.333 | −643 | −606 | −608 | −631 | −706 | 6.36×10¹⁴ |
| 600 | 10¹⁹ | −0.271 | −540 | −503 | −505 | −527 | −605 | 2.12×10¹⁵ |
| 600 | 3×10¹⁹ | −0.214 | −445 | −408 | −411 | −432 | −512 | 6.31×10¹⁵ |
| 600 | 10²⁰ | −0.151 | −341 | −303 | −307 | −328 | −412 | 2.06×10¹⁶ |
| 600 | 3×10²⁰ | −0.091 | −246 | −206 | −211 | −233 | −328 | 5.81×10¹⁶ |
| 600 | 10²¹ | −0.018 | −144 | −94 | −108 | −129 | −274 | 1.55×10¹⁷ |
| 900 | 10¹⁷ | −0.787 | −982 | −975 | −1032 | −982 | −1250 | 1.60×10¹³ |
| 900 | 3×10¹⁷ | −0.701 | −889 | −888 | −950 | −891 | −1165 | 4.82×10¹³ |
| 900 | 10¹⁸ | −0.608 | −786 | −788 | −851 | −789 | −1064 | 1.61×10¹⁴ |
| 900 | 3×10¹⁸ | −0.523 | −692 | −694 | −757 | −694 | −969 | 4.83×10¹⁴ |
| 900 | 10¹⁹ | −0.429 | −588 | −590 | −653 | −591 | −866 | 1.61×10¹⁵ |
| 900 | 3×10¹⁹ | −0.344 | −494 | −496 | −559 | −496 | −772 | 4.81×10¹⁵ |
| 900 | 10²⁰ | −0.249 | −390 | −394 | −459 | −393 | −670 | 1.58×10¹⁶ |
| 900 | 3×10²⁰ | −0.160 | −297 | −304 | −374 | −301 | −582 | 4.59×10¹⁶ |
| 900 | 10²¹ | −0.053 | −200 | −223 | −310 | −210 | −495 | 1.37×10¹⁷ |

With four different tenths of the k-points left out of the fit, the mean S at 300 K and 10¹⁹ electrons per cm³ is −479.2, −479.3, −479.3 and −479.0.

### Ordering F3-36

#### From the bands alone

The Seebeck coefficient S is the mean entropy that a carrier takes with it, over its charge. It depends on how the time between collisions changes with energy, and not on its size, so with few carriers, all of one kind, the bands nearly settle it. Rigid bands are filled to each doping. Two simple models show how much it hangs on the scattering: one time for all carriers, and a rate in proportion to the density of states, as sound waves give. σ/τ is the conductivity for each second of that one time. A mean S is tr(σS)/tr σ, in which each direction counts by its conductivity, so off-diagonal terms can put it outside the three entries shown. The second model's rate can turn the sign of S, which is that model's doing and no prediction. Where heat excites about as many carriers as the doping gives, electrons and holes cancel in S, which then hangs on the gap and on the ratio of their times.

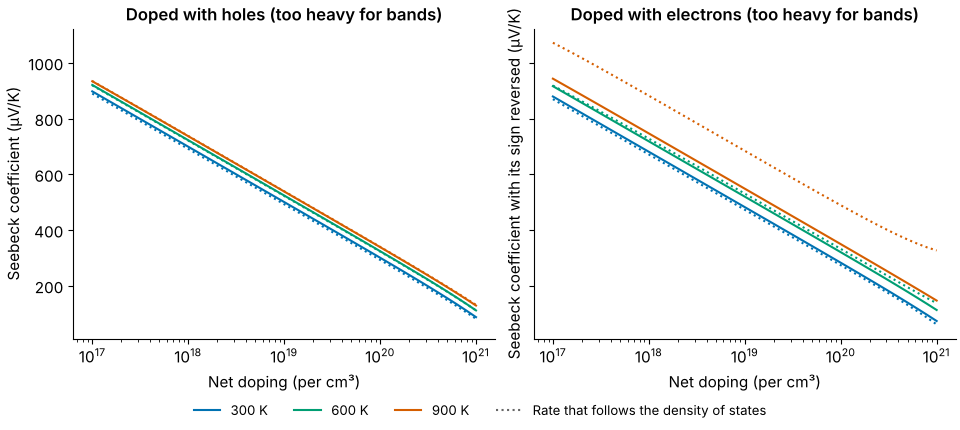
The Seebeck coefficient of ordering F3-36 of Cs15Na3Nb2V2AsPO24 (F3) from its bands alone, for grains side by side. Solid lines give every carrier the same time between collisions, and dotted ones a rate of scattering in proportion to the density of states. Where the carriers are too heavy for bands, the values are only formal.

With holes, which are too heavy for band transport, so that these are formal values, BoltzTraP2's sums give the following, with S in μV/K:

| T (K) | Net doping per cm³ | Fermi level into the band (eV) | S xx | S yy | S zz | Mean S | Mean S in the second model | σ/τ (S/(m s)) |
| --- | --- | --- | --- | --- | --- | --- | --- | --- |
| 300 | 10¹⁷ | −0.251 | +895 | +956 | +896 | +897 | +890 | 3.25×10¹³ |
| 300 | 3×10¹⁷ | −0.223 | +800 | +861 | +802 | +803 | +795 | 9.75×10¹³ |
| 300 | 10¹⁸ | −0.192 | +697 | +758 | +698 | +699 | +691 | 3.25×10¹⁴ |
| 300 | 3×10¹⁸ | −0.163 | +602 | +663 | +603 | +604 | +596 | 9.74×10¹⁴ |
| 300 | 10¹⁹ | −0.132 | +498 | +559 | +499 | +500 | +493 | 3.24×10¹⁵ |
| 300 | 3×10¹⁹ | −0.104 | +403 | +464 | +405 | +405 | +398 | 9.64×10¹⁵ |
| 300 | 10²⁰ | −0.072 | +298 | +360 | +300 | +301 | +293 | 3.13×10¹⁶ |
| 300 | 3×10²⁰ | −0.042 | +200 | +263 | +204 | +203 | +195 | 8.68×10¹⁶ |
| 300 | 10²¹ | −0.006 | +84 | +152 | +92 | +87 | +81 | 2.18×10¹⁷ |
| 600 | 10¹⁷ | −0.531 | +918 | +960 | +922 | +921 | +919 | 1.38×10¹³ |
| 600 | 3×10¹⁷ | −0.474 | +823 | +866 | +829 | +826 | +824 | 4.13×10¹³ |
| 600 | 10¹⁸ | −0.412 | +720 | +763 | +726 | +722 | +721 | 1.38×10¹⁴ |
| 600 | 3×10¹⁸ | −0.355 | +625 | +668 | +631 | +628 | +626 | 4.13×10¹⁴ |
| 600 | 10¹⁹ | −0.293 | +521 | +564 | +528 | +524 | +522 | 1.37×10¹⁵ |
| 600 | 3×10¹⁹ | −0.236 | +426 | +469 | +433 | +429 | +427 | 4.09×10¹⁵ |
| 600 | 10²⁰ | −0.173 | +322 | +365 | +328 | +324 | +323 | 1.34×10¹⁶ |
| 600 | 3×10²⁰ | −0.114 | +224 | +268 | +231 | +226 | +225 | 3.80×10¹⁶ |
| 600 | 10²¹ | −0.043 | +108 | +155 | +118 | +111 | +111 | 1.03×10¹⁷ |
| 900 | 10¹⁷ | −0.813 | +930 | +970 | +959 | +934 | +935 | 8.55×10¹² |
| 900 | 3×10¹⁷ | −0.728 | +837 | +876 | +868 | +840 | +841 | 2.57×10¹³ |
| 900 | 10¹⁸ | −0.635 | +733 | +773 | +766 | +737 | +738 | 8.56×10¹³ |
| 900 | 3×10¹⁸ | −0.550 | +638 | +679 | +672 | +642 | +643 | 2.57×10¹⁴ |
| 900 | 10¹⁹ | −0.456 | +535 | +575 | +568 | +538 | +539 | 8.54×10¹⁴ |
| 900 | 3×10¹⁹ | −0.371 | +440 | +480 | +474 | +443 | +444 | 2.55×10¹⁵ |
| 900 | 10²⁰ | −0.276 | +335 | +376 | +370 | +339 | +340 | 8.36×10¹⁵ |
| 900 | 3×10²⁰ | −0.188 | +238 | +279 | +275 | +242 | +243 | 2.39×10¹⁶ |
| 900 | 10²¹ | −0.084 | +124 | +169 | +173 | +129 | +131 | 6.67×10¹⁶ |

With four different tenths of the k-points left out of the fit, the mean S at 300 K and 10¹⁹ holes per cm³ is +500.4, +500.2, +500.3 and +500.4.

With electrons, which are too heavy for band transport, so that these are formal values, BoltzTraP2's sums give the following, with S in μV/K:

| T (K) | Net doping per cm³ | Fermi level into the band (eV) | S xx | S yy | S zz | Mean S | Mean S in the second model | σ/τ (S/(m s)) |
| --- | --- | --- | --- | --- | --- | --- | --- | --- |
| 300 | 10¹⁷ | −0.224 | −886 | −838 | −849 | −879 | −870 | 1.74×10¹⁴ |
| 300 | 3×10¹⁷ | −0.196 | −791 | −743 | −755 | −784 | −775 | 5.21×10¹⁴ |
| 300 | 10¹⁸ | −0.165 | −687 | −639 | −651 | −681 | −671 | 1.74×10¹⁵ |
| 300 | 3×10¹⁸ | −0.136 | −593 | −545 | −556 | −586 | −576 | 5.20×10¹⁵ |
| 300 | 10¹⁹ | −0.105 | −489 | −441 | −453 | −482 | −473 | 1.73×10¹⁶ |
| 300 | 3×10¹⁹ | −0.076 | −394 | −346 | −358 | −387 | −378 | 5.16×10¹⁶ |
| 300 | 10²⁰ | −0.044 | −289 | −241 | −255 | −283 | −274 | 1.68×10¹⁷ |
| 300 | 3×10²⁰ | −0.012 | −191 | −144 | −163 | −186 | −177 | 4.69×10¹⁷ |
| 300 | 10²¹ | +0.032 | −76 | −44 | −81 | −73 | −61 | 1.18×10¹⁸ |
| 600 | 10¹⁷ | −0.496 | −917 | −905 | −923 | −916 | −918 | 8.32×10¹³ |
| 600 | 3×10¹⁷ | −0.440 | −823 | −811 | −831 | −822 | −829 | 2.50×10¹⁴ |
| 600 | 10¹⁸ | −0.377 | −719 | −708 | −729 | −718 | −728 | 8.32×10¹⁴ |
| 600 | 3×10¹⁸ | −0.320 | −624 | −613 | −635 | −624 | −634 | 2.50×10¹⁵ |
| 600 | 10¹⁹ | −0.258 | −520 | −510 | −532 | −520 | −531 | 8.30×10¹⁵ |
| 600 | 3×10¹⁹ | −0.201 | −425 | −415 | −437 | −425 | −436 | 2.48×10¹⁶ |
| 600 | 10²⁰ | −0.138 | −321 | −312 | −334 | −320 | −332 | 8.08×10¹⁶ |
| 600 | 3×10²⁰ | −0.078 | −224 | −217 | −241 | −224 | −238 | 2.29×10¹⁷ |
| 600 | 10²¹ | −0.006 | −112 | −117 | −143 | −113 | −137 | 6.13×10¹⁷ |
| 900 | 10¹⁷ | −0.780 | −937 | −968 | −1025 | −943 | −1072 | 5.12×10¹³ |
| 900 | 3×10¹⁷ | −0.695 | −843 | −878 | −939 | −850 | −984 | 1.54×10¹⁴ |
| 900 | 10¹⁸ | −0.602 | −739 | −776 | −838 | −747 | −882 | 5.13×10¹⁴ |
| 900 | 3×10¹⁸ | −0.517 | −645 | −681 | −744 | −652 | −788 | 1.54×10¹⁵ |
| 900 | 10¹⁹ | −0.423 | −541 | −578 | −641 | −548 | −684 | 5.12×10¹⁵ |
| 900 | 3×10¹⁹ | −0.338 | −446 | −483 | −547 | −454 | −590 | 1.53×10¹⁶ |
| 900 | 10²⁰ | −0.243 | −342 | −381 | −445 | −349 | −489 | 5.01×10¹⁶ |
| 900 | 3×10²⁰ | −0.155 | −245 | −289 | −355 | −254 | −402 | 1.43×10¹⁷ |
| 900 | 10²¹ | −0.051 | −135 | −197 | −271 | −147 | −327 | 4.03×10¹⁷ |

With four different tenths of the k-points left out of the fit, the mean S at 300 K and 10¹⁹ electrons per cm³ is −481.5, −481.6, −482.1 and −481.6.

#### Limits

The error bar on a Seebeck coefficient from the bands alone is its largest change when a tenth of the k-points is left out of the fit. That covers the sampling alone, and not the functional or the model. No power factor of F3-1 is given for holes. The holes' conductivity mass is over 3 electron masses, so they would go only about an atomic spacing between collisions, and band transport doesn't describe them. No power factor of F3-1 is given for electrons. The electrons' conductivity mass is over 3 electron masses, so they would go only about an atomic spacing between collisions, and band transport doesn't describe them. The holes are so heavy that they may hop, and the Seebeck coefficient of a band then doesn't apply. The electrons are so heavy that they may hop, and the Seebeck coefficient of a band then doesn't apply. The bands are taken as rigid, and as they are at 0 K. Whether the crystal can be doped so far, or survives these temperatures, isn't decided here.
